# Simulated properties of BaSrHgPbO4, polymorph F1 (part 2 of 2)

The nominal charges in BaSrHgPbO4 are Ba +2, Sr +2, Hg +2, Pb +2 and O -2. A structure search gave the polymorphs and their orderings their names. “The learned potential” is the interatomic potential of that search. PET-MAD and PET-OMat are open learned potentials, and are named wherever they're used. These logs supplement a report on the compound, whose other calculations supply the inputs that aren't derived here.

F1-1, one ordering of polymorph F1, as relaxed in r²SCAN+rVV10 with no U, in fractional coordinates:
Cm; a 13.810, b 3.810, c 6.268, α 90.0, β 111.0, γ 90.0
Ba 2a 0.362 0.000 0.051
Sr 2a 0.127 0.000 0.226
Hg 2a 0.127 0.500 0.713
Pb 2a 0.382 0.500 0.567
O 2a 0.052 0.500 0.378
O 2a 0.206 0.500 0.050
O 2a 0.455 0.500 0.929
O 2a 0.288 0.000 0.584
Ba has 6 O at 2.56–2.87 Å; Sr has 6 O at 2.43–2.63 Å; Hg has 2 O at 1.98–2.00 Å; Pb has 3 O at 2.13–2.33 Å.
By those neighbours, the Ba polyhedra share edges with one another and form chains; the Sr polyhedra share edges with one another and form chains; no two Hg share an anion; the Pb polyhedra share corners with one another and form chains. All the bonds between cations and anions together form a three-dimensional network.

A calculation below may use another cell or other axes, or relax the structure again.

## Native point defects in polymorph F1 of BaSrHgPbO₄

### The set-up

The host is state F1-1, which belongs to polymorph F1. Its space group is Cm, with 8 atoms in its smallest cell.

Each defect is put in a supercell of 56 atoms, whose edges are 9.87, 11.03 and 12.10 Å and whose angles are 68.0°, 114.0° and 111.7°. A defect lies 9.87 Å from its nearest image. The supercell's vectors are the rows (2, −1, 0), (0, 1, −1) and (1, 2, 1) in the small cell's. The cell is held at the perfect crystal's size and shape, as suits a dilute defect, and all the atoms move, with no symmetry imposed.

The energies are from VASP in r²SCAN+rVV10, with plane waves to 420 eV and lighter PAW datasets than the crystal's own relaxation had, as is usual for supercells. The supercell has one k-point, (0.230, −0.230, 0.458), chosen so that the waves of the shortest lattice vectors are small there, which is meant to average a defect level's dispersion. A second point, (0.313, −0.230, −0.125), is used to measure the error of that choice. VASP's output for the small cell, with these settings, ended as follows.

```
       N       E                     dE             d eps       ncg     rms          rms(c)
DAV:   1    -0.184564369064E+03   -0.18456E+03   -0.15618E+00  4728   0.871E+00    0.332E+00
DAV:   2    -0.184555030795E+03    0.93383E-02   -0.13012E-01  6448   0.238E+00    0.163E+00
DAV:   3    -0.184554918950E+03    0.11184E-03   -0.19486E-02  5624   0.847E-01    0.640E-01
DAV:   4    -0.184555354035E+03   -0.43508E-03   -0.45792E-03  6560   0.394E-01    0.160E-01
DAV:   5    -0.184555214870E+03    0.13916E-03   -0.12600E-03  7000   0.237E-01    0.564E-02
DAV:   6    -0.184555222484E+03   -0.76139E-05   -0.18482E-04  5664   0.781E-02    0.275E-02
DAV:   7    -0.184555221649E+03    0.83530E-06   -0.89004E-05  6720   0.492E-02    0.110E-02
DAV:   8    -0.184555220015E+03    0.16336E-05   -0.51432E-06  3424   0.148E-02
   1 F= -.18455522E+03 E0= -.18455522E+03  d E =-.876151E-13

  free  energy   TOTEN  =      -184.55522002 eV
  energy  without entropy=     -184.55522002  energy(sigma->0) =     -184.55522002
```

The perfect supercell's runs took 7 min of wall time on 16 CPU cores. VASP's last iterations for it, and its energy in eV, were these.

```
       N       E                     dE             d eps       ncg     rms          rms(c)
...
DAV:   3    -0.129181622895E+04    0.36738E-01   -0.18130E-01   608   0.125E+00    0.379E-01
DAV:   4    -0.129181949881E+04   -0.32699E-02   -0.36646E-02   680   0.492E-01    0.297E-01
DAV:   5    -0.129181977264E+04   -0.27383E-03   -0.14408E-02   680   0.319E-01    0.195E-01
DAV:   6    -0.129181958303E+04    0.18961E-03   -0.22637E-03   552   0.143E-01    0.146E-01
DAV:   7    -0.129181937159E+04    0.21144E-03   -0.23732E-03   408   0.120E-01    0.358E-02
DAV:   8    -0.129181938117E+04   -0.95765E-05   -0.38372E-04   416   0.540E-02
   1 F= -.12918194E+04 E0= -.12918194E+04  d E =-.505299E-12

  free  energy   TOTEN  =     -1291.81938117 eV
  energy  without entropy=    -1291.81938117  energy(sigma->0) =    -1291.81938117
```

With the second sampling of k, which measures the error of the first, it gave this.

```
   1 F= -.12920116E+04 E0= -.12920116E+04  d E =-.224589E-22
```

Its levels round the gap, in eV, were these.

```
 k-point     1 :       0.2300   -0.2300    0.4580
  band No.  band energies     occupation
    240       1.7410      2.00000
    241       1.7472      2.00000
    242       1.7936      2.00000
    243       1.8492      2.00000
    244       1.8639      2.00000
    245       1.9160      2.00000
    246       4.7139      0.00000
    247       4.7448      0.00000
    248       5.0168      0.00000
    249       5.0260      0.00000
    250       5.0862      0.00000
    251       5.2090      0.00000
```

It printed this electrostatic potential at each atom, as an electron's energy in eV. Its atoms are O 1 to 28, Sr 29 to 35, Ba 36 to 42, Hg 43 to 49 and Pb 50 to 56.

```
       1 -75.2510       2 -75.4081       3 -74.6302       4 -74.8455       5 -75.2511
       6 -75.4083       7 -74.6310       8 -74.8452       9 -75.2501      10 -75.4097
      11 -74.6301      12 -74.8463      13 -75.2503      14 -75.4085      15 -74.6310
      16 -74.8449      17 -75.2510      18 -75.4099      19 -74.6299      20 -74.8468
      21 -75.2512      22 -75.4088      23 -74.6310      24 -74.8469      25 -75.2508
      26 -75.4088      27 -74.6318      28 -74.8424      29 -40.6329      30 -40.6315
      31 -40.6310      32 -40.6332      33 -40.6312      34 -40.6314      35 -40.6332
      36 -40.5044      37 -40.5033      38 -40.5048      39 -40.5051      40 -40.5051
      41 -40.5066      42 -40.5059      43 -46.1088      44 -46.1085      45 -46.1071
      46 -46.1085      47 -46.1084      48 -46.1094      49 -46.1089      50 -99.6662
      51 -99.6672      52 -99.6688      53 -99.6690      54 -99.6671      55 -99.6693
      56 -99.6703
```

With these settings the largest force in the small cell was 0.332 eV/Å, so its atoms were relaxed again, which left 0.017 eV/Å on a 6×4×4 mesh. All the work on the small cell took 3 min of wall time on 16 CPU cores. The perfect supercell's energy is −1291.8194 eV, or −23.0682 eV per atom, against −184.5552/8 = −23.0694 from the small cell on that mesh. Defects are compared with the perfect supercell, and the second sampling shows how much of that difference cancels.

A defect's formation energy is

E_f = E_defect − E_perfect + E_corr − Σ n_i μ_i + q (E_v + E_F),

where n_i atoms of element i are added from a reservoir at the chemical potential μ_i, q is the defect's charge, E_v is the top of the valence band, E_F is the Fermi level above it, and E_corr removes what the charge owes to the cell's finite size. The sections that follow find each term.

### The band edges and the screening

These are the small cell's levels, in eV, at the k-points that hold the valence band's top and the conduction band's bottom.

```
 k-point     1 :       0.1273   -0.5000   -0.0637
  band No.  band energies     occupation
     32       0.8438      2.00000
     33       1.1887      2.00000
     34       1.2641      2.00000
     35       1.9562      2.00000
     36       4.8798      0.00000
     37       5.8600      0.00000
     38       6.9610      0.00000

 k-point    38 :       0.0000    0.0000    0.5000
  band No.  band energies     occupation
     33       0.7710      2.00000
     34       1.0892      2.00000
     35       1.7694      2.00000
     36       4.4889      0.00000
     37       6.3203      0.00000
     38       6.6575      0.00000
     39       7.2396      0.00000
```

In the small cell the valence band's top is at 1.956 eV and the conduction band's bottom at 4.489 eV, from the cell's mean electrostatic potential. That is a gap of 2.53 eV, against 2.64 eV with the fuller PAW datasets and cutoff of the crystal's own relaxation.

A semilocal gap is too narrow, and it's mostly the edges that are wrong, while a localised level stays nearly put against the mean potential. So the edges were also calculated in HSE06, at the same geometry, and both functionals were given the same 4×3×3 mesh. Together the two took 4 min of wall time on 60 CPU cores.

r²SCAN+rVV10 gave these levels at the two edges.

```
 k-point     4 :       0.0000    0.3333    0.0000
  band No.  band energies     occupation
     32       0.8940      2.00000
     33       1.1363      2.00000
     34       1.2580      2.00000
     35       1.9081      2.00000
     36       4.7408      0.00000
     37       5.5261      0.00000
     38       6.8283      0.00000

 k-point     8 :       0.0000    0.0000    0.3333
  band No.  band energies     occupation
     33       0.9069      2.00000
     34       1.0935      2.00000
     35       1.7427      2.00000
     36       4.5716      0.00000
     37       6.0802      0.00000
     38       6.7265      0.00000
     39       7.1964      0.00000
```

HSE06 gave these levels at the two edges.

```
 k-point     4 :       0.0000    0.3333    0.0000
  band No.  band energies     occupation
     32       0.1640      2.00000
     33       0.3846      2.00000
     34       0.5062      2.00000
     35       1.4469      2.00000
     36       5.0028      0.00000
     37       5.8701      0.00000
     38       7.1782      0.00000

 k-point     8 :       0.0000    0.0000    0.3333
  band No.  band energies     occupation
     33       0.1652      2.00000
     34       0.3595      2.00000
     35       1.2277      2.00000
     36       4.8690      0.00000
     37       6.4133      0.00000
     38       7.0887      0.00000
     39       7.5552      0.00000
```

| Edge on that mesh | r²SCAN+rVV10 (eV) | HSE06 (eV) | Shift (eV) |
|---|---|---|---|
| Valence top | 1.908 | 1.447 | −0.461 |
| Conduction bottom | 4.572 | 4.869 | +0.297 |

With those shifts E_v = 1.956 + (−0.461) = 1.495 eV, and the gap is 4.489 + (0.297) − (1.495) = 3.29 eV. All Fermi levels and transition levels below are measured from this E_v. The defects' own energies stay those of r²SCAN+rVV10. Spin–orbit coupling is left out.

A charged defect is screened by both the electrons and the relaxed ions, so its correction needs the static permittivity.

The tensor is the one that DFT gave for this polymorph's dielectric response, and its principal values are 9.1, 10.9 and 14.1.

| Static permittivity | x | y | z |
|---|---|---|---|
| x | 9.11 | 0.00 | −0.06 |
| y | 0.00 | 14.09 | 0.00 |
| z | −0.06 | 0.00 | 10.92 |

### The chemical potentials

The potentials must add up to the crystal's energy, and mustn't be so high that another phase would grow instead. From the competing phases that the structure search had relaxed in its learned potential, those that bound this region were picked, with the pure elements, and calculated with the supercells' settings. Each takes the form that that potential puts lowest at 0 K, or a nearly equal one, so molecular elements are solids or lone molecules with no thermal energy. A phase whose cell had already been relaxed in DFT, for the crystal's stability, keeps that cell, and only its atoms move.

VASP's last line for each phase is this, with the cell that it's for.

```
Ba1             1 F= -.26196286E+02 E0= -.26193293E+02  d E =-.598479E-02
Hg1             1 F= -.49057056E+02 E0= -.49056457E+02  d E =-.119924E-02
O4Pb4           1 F= -.25677097E+03 E0= -.25677097E+03  d E =-.139565E-21
Sr1O1           1 F= -.26671684E+02 E0= -.26671684E+02  d E =-.159330E-17
Ba1Hg1O2        1 F= -.93656107E+02 E0= -.93656107E+02  d E =-.357675E-25
O4Ba2Pb1        1 F= -.14700694E+03 E0= -.14700694E+03  d E =-.379183E-22
Ba2Pb2O6        1 F= -.21827530E+03 E0= -.21827530E+03  d E =-.216994E-07
Sr1Hg1O2        1 F= -.82776336E+02 E0= -.82776336E+02  d E =-.421104E-32
O8Sr4Pb2        1 F= -.24981795E+03 E0= -.24981795E+03  d E =-.130742E-19
Pb1             1 F= -.55903210E+02 E0= -.55900029E+02  d E =-.636284E-02
Sr1             1 F= -.14837438E+02 E0= -.14833116E+02  d E =-.864406E-02
O8Ba2Pb6        1 F= -.46103814E+03 E0= -.46103814E+03  d E =-.404543E-31
Ba6Pb4O14       1 F= -.51233733E+03 E0= -.51233733E+03  d E =-.956481E-46
Ba4Pb4O8        1 F= -.40766331E+03 E0= -.40766331E+03  d E =-.341279E-44
O2              1 F= -.11352063E+02 E0= -.11352063E+02  d E =-.307837E-23  mag=     2.0000
```

A phase's energy is its E0 over its atoms, and its formation energy is that less the pure elements' in the same proportions. For the crystal that is −23.0694 − (0.1250 × (−26.1933) + 0.1250 × (−14.8331) + 0.1250 × (−49.0565) + 0.1250 × (−55.9000) + 0.5000 × (−5.6760)) = −1.984 eV per atom.

| Phase | Space group | Energy (eV/atom) | Formation energy (eV/atom) | In the learned potential | Source | Wall time |
|---|---|---|---|---|---|---|
| Ba | Im-3m | −26.1933 | 0.000 | 0.000 | DFT | 1 min on 16 CPU cores, with the cell's relaxation |
| Hg | R-3m | −49.0565 | 0.000 | −0.010 | DFT | 42 s on 16 CPU cores, with the cell held |
| PbO | P4/nmm | −32.0964 | −1.308 | −1.102 | DFT | 2 min on 16 CPU cores, with the cell held |
| SrO | Fm-3m | −13.3358 | −3.081 | −3.050 | DFT | 45 s on 16 CPU cores, with the cell's relaxation |
| BaHgO₂ | R-3m | −23.4140 | −1.764 | −1.817 | DFT | 4 min on 16 CPU cores, with the cell's relaxation |
| Ba₂PbO₄ | I4/mmm | −21.0010 | −2.288 | −2.247 | DFT | 2 min on 16 CPU cores, with the cell held |
| BaPbO₃ | I4/mcm | −21.8275 | −2.003 | −1.917 | DFT | 3 min on 16 CPU cores, with the cell's relaxation |
| SrHgO₂ | R-3m | −20.6941 | −1.884 | −1.887 | DFT | 3 min on 16 CPU cores, with the cell's relaxation |
| Sr₂PbO₄ | Pbam | −17.8441 | −2.377 | −2.287 | DFT | 3 min on 16 CPU cores, with the cell held |
| Pb | Fm-3m | −55.9000 | 0.000 | 0.000 | DFT | 1 min on 16 CPU cores, with the cell's relaxation |
| Sr | Fm-3m | −14.8331 | 0.000 | 0.000 | DFT | 1 min on 16 CPU cores, with the cell's relaxation |
| BaPb₃O₄ | P-62c | −28.8149 | −1.740 | −1.605 | DFT | 3 min on 60 CPU cores, with the cell held |
| Ba₃Pb₂O₇ | Cmcm | −21.3474 | −2.171 | −2.112 | DFT | 6 min on 60 CPU cores, with the cell's relaxation |
| BaPbO₂ | P2_1/c | −25.4790 | −2.118 | −2.046 | DFT | 6 min on 60 CPU cores, with the cell's relaxation |
| O | a lone molecule | −5.6760 | 0.000 | 0.000 | DFT | 9 min on 16 CPU cores, with the cell held |
| BaSrHgPbO₄ | Cm | −23.0694 | −1.984 |  | DFT |  |

With these settings the crystal lies 57 meV per atom above a mixture of Hg, Ba₂PbO₄ and Sr₂PbO₄, so no chemical potentials make it stable. A choice has to be made, and the one made here is to raise every other phase by those 57 meV per atom. The crystal then just touches that mixture, and the potentials can move only as far as the mixture's own can. This describes a metastable crystal that is kept from splitting, and a potential can exceed its pure element's by that much.

Writing Δμ for a potential less the pure element's, the crystal requires 0.1250 Δμ(Ba) + 0.1250 Δμ(Sr) + 0.1250 Δμ(Hg) + 0.1250 Δμ(Pb) + 0.5000 Δμ(O) = −1.984 eV. The region's corners are these, in eV.

| Δμ(Ba) | Δμ(Sr) | Δμ(Hg) | Δμ(Pb) | Δμ(O) | Phases that it touches |
|---|---|---|---|---|---|
| −4.67 | −4.98 | 0.06 | −1.51 | −1.19 | Hg, Ba₂PbO₄, SrHgO₂, Sr₂PbO₄, Ba₃Pb₂O₇ |
| −4.17 | −4.48 | 0.06 | −1.01 | −1.57 | Hg, SrO, Ba₂PbO₄, Sr₂PbO₄, BaPb₃O₄ |
| −4.42 | −4.73 | 0.06 | −1.51 | −1.31 | Hg, SrO, Ba₂PbO₄, SrHgO₂, Sr₂PbO₄ |
| −4.50 | −4.82 | 0.06 | −1.18 | −1.36 | Hg, Ba₂PbO₄, Sr₂PbO₄, BaPb₃O₄, Ba₃Pb₂O₇ |

Two conditions are followed in full, each the mean of the corners at one extreme. O-rich, where the crystal touches Hg, Ba₂PbO₄, SrHgO₂, Sr₂PbO₄ and Ba₃Pb₂O₇, has Δμ = −4.67 eV for Ba, −4.98 eV for Sr, 0.06 eV for Hg, −1.51 eV for Pb and −1.19 eV for O. O-poor, where the crystal touches Hg, SrO, Ba₂PbO₄, Sr₂PbO₄ and BaPb₃O₄, has Δμ = −4.17 eV for Ba, −4.48 eV for Sr, 0.06 eV for Hg, −1.01 eV for Pb and −1.57 eV for O.

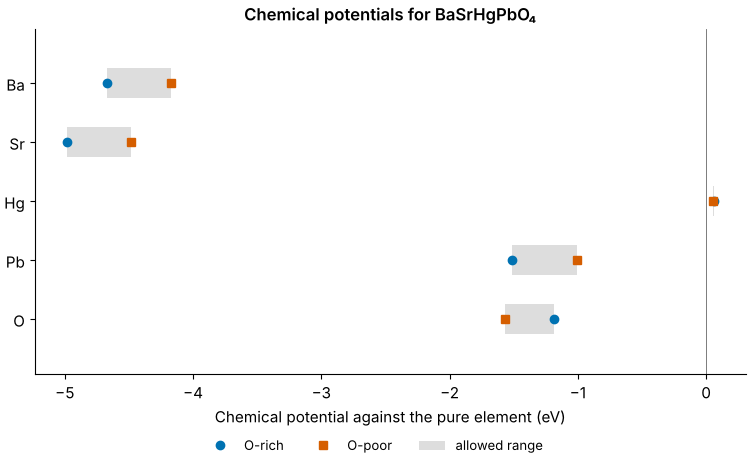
The range over which each element's chemical potential can vary, and its values under the two conditions that are used. The ranges aren't independent, since the potentials must add up to the crystal's own energy.

### Choosing each defect's site

The small cell has 8 distinct sites, and the widest corners of the atoms' Voronoi cells give 8 distinct voids. Its vectors are (0.000, 3.810, 0.000), (−2.266, 0.000, 5.844) and (6.905, −1.905, 0.025) Å.

| Site | Fractional coordinates | In the small cell | Nearest atom (Å) |
|---|---|---|---|
| Ba1 | 0.362 0.051 0.724 | 1 |  |
| Sr1 | 0.127 0.226 0.253 | 1 |  |
| Hg1 | 0.627 0.713 0.253 | 1 |  |
| Pb1 | 0.882 0.567 0.765 | 1 |  |
| O1 | 0.552 0.378 0.104 | 1 |  |
| O2 | 0.706 0.050 0.413 | 1 |  |
| O3 | 0.955 0.929 0.910 | 1 |  |
| O4 | 0.288 0.584 0.577 | 1 |  |
| void 1 | 0.465 0.738 0.931 | 1 | 2.28 |
| void 2 | 0.955 0.293 0.910 | 1 | 2.28 |
| void 3 | 0.044 0.562 0.088 | 1 | 2.25 |
| void 4 | 0.542 0.018 0.083 | 1 | 2.21 |
| void 5 | 0.100 0.859 0.200 | 1 | 2.2 |
| void 6 | 0.194 0.869 0.388 | 1 | 2.19 |
| void 7 | 0.740 0.403 0.427 | 1 | 2.19 |
| void 8 | 0.400 0.419 0.805 | 1 | 2.17 |

Every vacancy, interstitial and antisite was first relaxed, shaken and neutral, in the potential PET-MAD, with the far atoms held, and the lowest site of each kind went on to DFT. Cations and anions were put on one another's sites only where their electronegativities are close. Such a potential knows no charge states, so a charged defect may prefer another site. The table gives the energy that it returned for each, in eV, with a star where the relaxation hadn't ended. The perfect supercell's was −323.078.

| Defect | Sites | Chosen |
|---|---|---|
| Ba vacancy | Ba1 −313.888 | Ba1 |
| Ba interstitial | void 1 −324.503; void 2 −325.174*; void 3 −325.407*; void 4 −325.014*; void 5 −325.594*; void 6 −325.437; void 7 −324.974*; void 8 −324.545 | void 5 |
| Ba-on-Sr antisite | Sr1 −322.841 | Sr1 |
| Ba-on-Hg antisite | Hg1 −327.560 | Hg1 |
| Ba-on-Pb antisite | Pb1 −323.851 | Pb1 |
| Sr vacancy | Sr1 −313.380 | Sr1 |
| Sr interstitial | void 1 −325.045; void 2 −325.395*; void 3 −325.628; void 4 −325.201; void 5 −325.771*; void 6 −325.693; void 7 −324.158; void 8 −325.100 | void 5 |
| Sr-on-Ba antisite | Ba1 −323.040 | Ba1 |
| Sr-on-Hg antisite | Hg1 −327.457 | Hg1 |
| Sr-on-Pb antisite | Pb1 −323.701 | Pb1 |
| Hg vacancy | Hg1 −320.207 | Hg1 |
| Hg interstitial | void 1 −320.269; void 2 −320.893; void 3 −320.850; void 4 −320.339; void 5 −320.852; void 6 −320.835; void 7 −319.975; void 8 −320.702* | void 2 |
| Hg-on-Ba antisite | Ba1 −315.813 | Ba1 |
| Hg-on-Sr antisite | Sr1 −315.794 | Sr1 |
| Hg-on-Pb antisite | Pb1 −317.527 | Pb1 |
| Pb vacancy | Pb1 −315.291 | Pb1 |
| Pb interstitial | void 1 −323.902; void 2 −322.800; void 3 −324.692*; void 4 −324.180; void 5 −324.978*; void 6 −324.816; void 7 −323.399; void 8 −323.610* | void 5 |
| Pb-on-Ba antisite | Ba1 −321.490 | Ba1 |
| Pb-on-Sr antisite | Sr1 −321.048 | Sr1 |
| Pb-on-Hg antisite | Hg1 −326.593 | Hg1 |
| O vacancy | O1 −314.932; O2 −314.602; O3 −313.234; O4 −313.563 | O1 |
| O interstitial | void 1 −327.141; void 2 −328.558; void 3 −328.543; void 4 −326.889*; void 5 −327.377; void 6 −327.362; void 7 −328.318; void 8 −328.548 | void 2 |

Together these 60 relaxations took 1 min of wall time on 60 CPU cores.

### How a charged supercell is read

A charged supercell has a neutralising background, and its charge meets its own images. The correction is that of Kumagai and Oba: the energy of a point charge's lattice in the permittivity above is taken away, and so is q times the constant by which the potential at the far atoms differs from that point charge's. The scatter about that constant, to which strain, shifted layers and any carrier held far from the defect also add, goes into the error bar. One thing is added to their method. A host atom whose potential misses the far atoms' median by over 1.5 V, and five times their median miss, has usually changed its charge or its bonds. So it and its nearest neighbours aren't counted among the far atoms.

Each defect's orbitals are measured from the perfect supercell's highest filled level, 1.916 eV, after aligning the two cells' mean potentials. Those well inside its gap, which ends at 2.80 eV on this scale, are listed, with the last filled and first empty ones. That highest level isn't E_v, since the supercell's one k-point misses the true band edges. In the same functional those lie at 0.04 and 2.57 eV on this scale. Atoms are numbered as in each supercell.

An orbital spans 1/Σw² atoms, where w are its shares in the atoms' spheres. The perfect supercell's highest filled and lowest empty orbitals span 24 and 37. A carrier counts as gone to a band if its orbital spans over 40% as many atoms as that band's, and lies no more than 0.35 eV into the gap from it. If the orbital closely resembles the band's own, twice that depth is allowed. An orbital that spans at most 12 atoms, and is centred within 3.2 Å of the defect, always counts as the defect's own. So does one that is mostly on a single ion, or whose band's edge is itself a level of single ions.

### The defects, one by one

Each energy's error bar adds these in quadrature, in this order: its change with the second sampling of k, the charge times the scatter of the far atoms' potentials, and the energy that the optimiser still expected to gain, or that of the last three steps where a large force was left. The sum goes up to the next 0.01 eV, unless it's within 0.003 eV of the one below, and is never under 0.01 eV. In VASP's lines F is the free energy and E0 the energy without smearing, which is the one used, and the count of steps starts again whenever the program did. Each defect's first charges were guessed from its ions' nominal charges or valence electrons, and go up to three steps towards neutral or just past it. The cheaper defects at least got a further charge where the last had a half-filled level or lost a carrier to a band, and some a second start where two charges had relaxed to different structures. Where a cation can lose or gain a lone pair, a charge two away from the nominal one was also started that way, though its carriers may have ended elsewhere, as its orbitals show. A transition level's error bar is found in the same way, from the difference of its two states' changes with k and from their other parts, over the change of charge.

The nominal charges, +2 for Ba, +2 for Sr, +2 for Hg, +2 for Pb and −2 for O, balance the formula and choose the charges and dopants that are tried. They needn't be the ions' real ones.

#### The Ba vacancy, on site Ba1

##### Charge 0

VASP printed this energy after each step of the relaxation, in eV, and then these last iterations.

```
   1 F= -.12568939E+04 E0= -.12568937E+04  d E =-.211654E-03  mag=     1.9990
   1 F= -.12570417E+04 E0= -.12570407E+04  d E =-.125704E+04  mag=     0.0014
   2 F= -.12576745E+04 E0= -.12576745E+04  d E =-.125767E+04  mag=     0.0005
   3 F= -.12578287E+04 E0= -.12578287E+04  d E =-.125783E+04  mag=    -0.0010
   4 F= -.12579451E+04 E0= -.12579451E+04  d E =-.125795E+04  mag=    -0.0023
   5 F= -.12580288E+04 E0= -.12580288E+04  d E =-.125803E+04  mag=     0.0007
   6 F= -.12580692E+04 E0= -.12580692E+04  d E =-.125807E+04  mag=     0.0002
   7 F= -.12581260E+04 E0= -.12581260E+04  d E =-.125813E+04  mag=     0.0000
   8 F= -.12582209E+04 E0= -.12582209E+04  d E =-.125822E+04  mag=    -0.0000
   9 F= -.12582986E+04 E0= -.12582986E+04  d E =-.125830E+04  mag=     0.0000
  10 F= -.12583325E+04 E0= -.12583325E+04  d E =-.125833E+04  mag=    -0.0001
  11 F= -.12583573E+04 E0= -.12583573E+04  d E =-.125836E+04  mag=    -0.0000
  12 F= -.12583849E+04 E0= -.12583849E+04  d E =-.125838E+04  mag=     0.0000
  13 F= -.12584088E+04 E0= -.12584088E+04  d E =-.125841E+04  mag=     0.0000
  14 F= -.12584208E+04 E0= -.12584208E+04  d E =-.125842E+04  mag=     0.0000
  15 F= -.12584326E+04 E0= -.12584326E+04  d E =-.125843E+04  mag=     0.0000
  16 F= -.12584364E+04 E0= -.12584364E+04  d E =-.125844E+04  mag=    -0.0000
  17 F= -.12584399E+04 E0= -.12584399E+04  d E =-.125844E+04  mag=     0.0000
  18 F= -.12584409E+04 E0= -.12584409E+04  d E =-.125844E+04  mag=     0.0000
   1 F= -.12584418E+04 E0= -.12584418E+04  d E =-.153478E-49  mag=     0.0000

       N       E                     dE             d eps       ncg     rms          rms(c)
...
DAV:   3    -0.125844646772E+04    0.60681E-01   -0.16115E-01  1248   0.165E+00    0.569E-01
DAV:   4    -0.125844228435E+04    0.41834E-02   -0.86282E-02  1424   0.116E+00    0.351E-01
DAV:   5    -0.125844240586E+04   -0.12151E-03   -0.18131E-02  1376   0.389E-01    0.200E-01
DAV:   6    -0.125844192044E+04    0.48542E-03   -0.37917E-03  1152   0.213E-01    0.109E-01
DAV:   7    -0.125844180441E+04    0.11603E-03   -0.12149E-03  1232   0.141E-01    0.642E-02
DAV:   8    -0.125844176750E+04    0.36905E-04   -0.87320E-04   992   0.116E-01
   1 F= -.12584418E+04 E0= -.12584418E+04  d E =-.153478E-49  mag=     0.0000

  free  energy   TOTEN  =     -1258.44176750 eV
  energy  without entropy=    -1258.44176750  energy(sigma->0) =    -1258.44176750
```

It has 2 holes more than the nominal charges would give. It started from PET-MAD's structure, with the bonds round one or two ions bent to hold the extra charge, slightly shaken. In 20 steps F fell by 1.55 eV, E0 ended at −1258.4418 eV, and the largest force ended at 0.039 eV/Å. The cell's moment is 0.00 μB. The relaxation and the second sampling of k took 44 min of wall time on 16 CPU cores.

Its atoms are O 1 to 28, Sr 29 to 35, Ba 36 to 41, Hg 42 to 48 and Pb 49 to 55. These are the relaxed atoms nearest to the defect, and any others that moved far or hold much spin, with the moments that VASP found in their spheres.

| Atom | From the defect (Å) | Offset x, y, z (Å) | Moved (Å) | Moment (μB) |
|---|---|---|---|---|
| O17 | 2.71 | 1.86 −0.05 1.96 | 0.06 | 0.00 |
| O26 | 3.03 | −2.32 −1.95 −0.01 | 0.15 | 0.00 |
| O15 | 3.10 | 2.03 2.14 −0.95 | 0.59 | 0.00 |
| O2 | 3.13 | −2.31 2.11 0.03 | 0.25 | 0.00 |
| O23 | 3.14 | 2.09 −2.13 −0.98 | 0.63 | 0.00 |
| Pb55 | 3.49 | −0.80 −1.72 2.92 | 0.23 | 0.00 |
| Ba41 | 3.50 | 0.00 −3.49 −0.23 | 0.41 | 0.00 |
| O16 | 3.57 | 0.78 0.25 −3.47 | 1.08 | 0.00 |
| Pb49 | 3.62 | −0.90 1.91 2.94 | 0.08 | 0.00 |
| Ba36 | 3.68 | 0.02 3.68 −0.03 | 0.14 | 0.00 |
| Sr29 | 3.70 | −3.57 0.04 0.99 | 0.12 | 0.00 |
| Hg47 | 3.74 | −2.57 −1.85 −1.99 | 0.07 | 0.00 |
| Hg45 | 3.75 | −2.55 1.95 −1.94 | 0.06 | 0.00 |
| Pb52 | 3.86 | 1.42 2.11 −2.91 | 0.23 | 0.00 |
| Pb54 | 4.03 | 1.74 −1.99 −3.04 | 0.43 | 0.00 |
| O5 | 5.07 | 0.98 −4.46 2.19 | 1.12 | 0.00 |
| Hg43 | 5.72 | 4.07 3.59 −1.80 | 0.40 | 0.00 |

VASP's levels round the last filled one were these, in eV. The second spin's were the same.

```
 spin component 1
 k-point     1 :       0.2300   -0.2300    0.4580
  band No.  band energies     occupation
    235       1.4340      1.00000
    236       1.5523      1.00000
    237       1.5887      1.00000
    238       1.6084      1.00000
    239       1.6604      1.00000
    240       1.7341      1.00000
    241       3.2131      0.00000
    242       4.3621      0.00000
    243       4.5771      0.00000
    244       4.7751      0.00000
    245       4.8670      0.00000
    246       4.9735      0.00000
```

The mean potential at the atoms differs from the perfect cell's so that +0.284 eV is added to each, and the perfect cell's highest filled level, 1.916 eV, is taken away. The shares are from VASP's projections on the atoms.

| Band | Level (eV) | Filling | Atoms spanned | Largest shares |
|---|---|---|---|---|
| 240 | 0.10 | 1.00 | 18.2 | O12 12%, O8 8%, O20 8% |
| 241 | 1.58 | 0.00 | 7.2 | Pb52 25%, O16 19%, O28 12% |

E_defect − E_perfect = −1258.4418 − (−1291.8194) = 33.378 eV.

With the second sampling of k the same atoms gave this.

```
   1 F= -.12585995E+04 E0= -.12585995E+04  d E =-.492190E-20  mag=    -0.0000
```

There the difference is −1258.5995 − (−1292.0116) = 33.412 eV. The error bar is √(0.035² + 0.001²), which is rounded to 0.04 eV.

Against the pure elements, with E_F = 0, E_f = 33.378 + (−26.193) = 7.18 ± 0.04 eV. It becomes 7.18 + (−4.67) = 2.51 eV when O-rich and 7.18 + (−4.17) = 3.01 eV when O-poor.

##### Charge 0, another start, from the atoms of charge −1

VASP printed this energy after each step of the relaxation, in eV, and then these last iterations.

```
   1 F= -.12576820E+04 E0= -.12576806E+04  d E =-.285350E-02
   1 F= -.12578601E+04 E0= -.12578601E+04  d E =-.125786E+04
   2 F= -.12579356E+04 E0= -.12579356E+04  d E =-.125794E+04
   3 F= -.12579979E+04 E0= -.12579979E+04  d E =-.125800E+04
   4 F= -.12580422E+04 E0= -.12580422E+04  d E =-.125804E+04
   5 F= -.12581331E+04 E0= -.12581331E+04  d E =-.125813E+04
   6 F= -.12580126E+04 E0= -.12580126E+04  d E =-.125801E+04
   7 F= -.12582223E+04 E0= -.12582223E+04  d E =-.125822E+04
   8 F= -.12583024E+04 E0= -.12583024E+04  d E =-.125830E+04
   9 F= -.12583265E+04 E0= -.12583265E+04  d E =-.125833E+04
  10 F= -.12583653E+04 E0= -.12583653E+04  d E =-.125837E+04
  11 F= -.12583784E+04 E0= -.12583784E+04  d E =-.125838E+04
  12 F= -.12583922E+04 E0= -.12583922E+04  d E =-.125839E+04
  13 F= -.12583978E+04 E0= -.12583978E+04  d E =-.125840E+04
  14 F= -.12584027E+04 E0= -.12584027E+04  d E =-.125840E+04
  15 F= -.12584038E+04 E0= -.12584038E+04  d E =-.125840E+04
  16 F= -.12584062E+04 E0= -.12584062E+04  d E =-.125841E+04
  17 F= -.12584067E+04 E0= -.12584067E+04  d E =-.125841E+04
  18 F= -.12584073E+04 E0= -.12584073E+04  d E =-.125841E+04
   1 F= -.12584079E+04 E0= -.12584079E+04  d E =-.170823E-23

       N       E                     dE             d eps       ncg     rms          rms(c)
...
DAV:   3    -0.125840616293E+04    0.33786E-01   -0.12268E-01   592   0.123E+00    0.426E-01
DAV:   4    -0.125840828668E+04   -0.21238E-02   -0.42172E-02   640   0.551E-01    0.320E-01
DAV:   5    -0.125840808058E+04    0.20610E-03   -0.15241E-02   680   0.318E-01    0.190E-01
DAV:   6    -0.125840795833E+04    0.12225E-03   -0.18762E-03   552   0.139E-01    0.126E-01
DAV:   7    -0.125840788937E+04    0.68962E-04   -0.13894E-03   392   0.105E-01    0.494E-02
DAV:   8    -0.125840788819E+04    0.11762E-05   -0.23422E-04   328   0.543E-02
   1 F= -.12584079E+04 E0= -.12584079E+04  d E =-.170823E-23

  free  energy   TOTEN  =     -1258.40788819 eV
  energy  without entropy=    -1258.40788819  energy(sigma->0) =    -1258.40788819
```

It has 2 holes more than the nominal charges would give. It started from an earlier relaxed structure of charge −1, whose atoms had ended in other places. In 20 steps F fell by 0.73 eV, E0 ended at −1258.4079 eV, and the largest force ended at 0.039 eV/Å. Its electrons are even in number, and this run had no unpaired spins. The relaxation and the second sampling of k took 23 min of wall time on 16 CPU cores.

Its atoms are O 1 to 28, Sr 29 to 35, Ba 36 to 41, Hg 42 to 48 and Pb 49 to 55. These are the relaxed atoms nearest to the defect, and any others that moved far.

| Atom | From the defect (Å) | Offset x, y, z (Å) | Moved (Å) |
|---|---|---|---|
| O17 | 2.77 | 1.89 0.02 2.02 | 0.09 |
| O23 | 3.06 | 2.03 −2.11 −0.90 | 0.55 |
| O15 | 3.07 | 2.04 2.07 −1.01 | 0.60 |
| O2 | 3.12 | −2.36 2.03 0.06 | 0.23 |
| O26 | 3.14 | −2.43 −1.99 0.10 | 0.28 |
| Ba41 | 3.53 | −0.01 −3.53 −0.04 | 0.28 |
| O16 | 3.53 | 0.76 −0.17 −3.45 | 1.04 |
| Ba36 | 3.56 | 0.05 3.56 −0.15 | 0.32 |
| Pb49 | 3.58 | −0.95 1.80 2.94 | 0.15 |
| Pb55 | 3.59 | −0.93 −1.80 2.97 | 0.12 |
| Hg45 | 3.70 | −2.56 1.86 −1.92 | 0.08 |
| Hg47 | 3.77 | −2.63 −1.92 −1.89 | 0.13 |
| Sr29 | 3.80 | −3.65 0.10 1.04 | 0.09 |
| Pb54 | 3.80 | 1.49 −1.99 −2.87 | 0.16 |
| Pb52 | 4.05 | 1.68 2.06 −3.05 | 0.41 |
| Hg48 | 5.74 | 4.17 −3.53 −1.77 | 0.38 |
| O25 | 5.75 | 3.34 −3.00 −3.60 | 1.15 |

VASP's levels round the last filled one were these, in eV.

```
 k-point     1 :       0.2300   -0.2300    0.4580
  band No.  band energies     occupation
    235       1.3710      2.00000
    236       1.5363      2.00000
    237       1.5858      2.00000
    238       1.6449      2.00000
    239       1.7230      2.00000
    240       1.7736      2.00000
    241       3.1407      0.00000
    242       4.2589      0.00000
    243       4.6308      0.00000
    244       4.7619      0.00000
    245       4.8682      0.00000
    246       4.9681      0.00000
```

The mean potential at the atoms differs from the perfect cell's so that +0.286 eV is added to each, and the perfect cell's highest filled level, 1.916 eV, is taken away. The shares are from VASP's projections on the atoms.

| Band | Level (eV) | Filling | Atoms spanned | Largest shares |
|---|---|---|---|---|
| 240 | 0.14 | 1.00 | 10.4 | O4 18%, Pb55 15%, O28 13% |
| 241 | 1.51 | 0.00 | 7.1 | Pb54 26%, O16 20%, O25 11% |
| 242 | 2.63 | 0.00 | 14.1 | Hg48 18%, O25 10%, O6 9% |

E_defect − E_perfect = −1258.4079 − (−1291.8194) = 33.411 eV.

With the second sampling of k the same atoms gave this.

```
   1 F= -.12585322E+04 E0= -.12585322E+04  d E =-.296484E-36
```

There the difference is −1258.5322 − (−1292.0116) = 33.479 eV. The error bar is √(0.068² + 0.001²), which is rounded to 0.07 eV.

Against the pure elements, with E_F = 0, E_f = 33.411 + (−26.193) = 7.22 ± 0.07 eV. It becomes 7.22 + (−4.67) = 2.55 eV when O-rich and 7.22 + (−4.17) = 3.05 eV when O-poor. The first start shown for this charge has a formation energy lower by 0.034 eV, and that one counts.

##### Charge −1, from the atoms of charge 0

VASP printed this energy after each step of the relaxation, in eV, and then these last iterations.

```
   1 F= -.12550553E+04 E0= -.12550553E+04  d E =-.174481E-20  mag=     1.0000
   1 F= -.12556021E+04 E0= -.12556021E+04  d E =-.125560E+04  mag=     0.9999
   2 F= -.12557093E+04 E0= -.12557093E+04  d E =-.125571E+04  mag=     1.0000
   3 F= -.12558449E+04 E0= -.12558449E+04  d E =-.125584E+04  mag=     1.0000
   4 F= -.12558897E+04 E0= -.12558897E+04  d E =-.125589E+04  mag=     1.0000
   5 F= -.12559567E+04 E0= -.12559567E+04  d E =-.125596E+04  mag=     1.0000
   6 F= -.12559859E+04 E0= -.12559859E+04  d E =-.125599E+04  mag=     1.0000
   7 F= -.12560241E+04 E0= -.12560241E+04  d E =-.125602E+04  mag=     1.0000
   8 F= -.12560337E+04 E0= -.12560337E+04  d E =-.125603E+04  mag=     1.0000
   9 F= -.12560478E+04 E0= -.12560478E+04  d E =-.125605E+04  mag=     1.0000
  10 F= -.12560559E+04 E0= -.12560559E+04  d E =-.125606E+04  mag=     1.0000
  11 F= -.12560610E+04 E0= -.12560610E+04  d E =-.125606E+04  mag=     1.0000
  12 F= -.12560676E+04 E0= -.12560676E+04  d E =-.125607E+04  mag=     1.0000
  13 F= -.12560702E+04 E0= -.12560702E+04  d E =-.125607E+04  mag=     1.0000
  14 F= -.12560728E+04 E0= -.12560728E+04  d E =-.125607E+04  mag=     1.0000
  15 F= -.12560732E+04 E0= -.12560732E+04  d E =-.125607E+04  mag=     1.0000
  16 F= -.12560737E+04 E0= -.12560737E+04  d E =-.125607E+04  mag=     1.0000
  17 F= -.12560738E+04 E0= -.12560738E+04  d E =-.125607E+04  mag=     1.0000
  18 F= -.12560740E+04 E0= -.12560740E+04  d E =-.125607E+04  mag=     1.0000
   1 F= -.12560740E+04 E0= -.12560740E+04  d E =-.608892E-50  mag=     1.0000

       N       E                     dE             d eps       ncg     rms          rms(c)
...
DAV:   2    -0.125609988752E+04    0.51528E-01   -0.24980E-01  1160   0.152E+00    0.877E-01
DAV:   3    -0.125607538991E+04    0.24498E-01   -0.65243E-02  1264   0.983E-01    0.389E-01
DAV:   4    -0.125607438411E+04    0.10058E-02   -0.35640E-02  1408   0.640E-01    0.245E-01
DAV:   5    -0.125607422820E+04    0.15591E-03   -0.80749E-03  1464   0.269E-01    0.132E-01
DAV:   6    -0.125607406669E+04    0.16150E-03   -0.14434E-03  1048   0.128E-01    0.770E-02
DAV:   7    -0.125607401410E+04    0.52594E-04   -0.34606E-04   728   0.827E-02
   1 F= -.12560740E+04 E0= -.12560740E+04  d E =-.608892E-50  mag=     1.0000

  free  energy   TOTEN  =     -1256.07401410 eV
  energy  without entropy=    -1256.07401410  energy(sigma->0) =    -1256.07401410
```

It has 1 hole more than the nominal charges would give. It started from an earlier relaxed structure of charge 0, whose atoms had ended in other places. In 20 steps F fell by 1.02 eV, E0 ended at −1256.0740 eV, and the largest force ended at 0.028 eV/Å. The cell's moment is 1.00 μB. The relaxation and the second sampling of k took 34 min of wall time on 16 CPU cores.

Its atoms are O 1 to 28, Sr 29 to 35, Ba 36 to 41, Hg 42 to 48 and Pb 49 to 55. These are the relaxed atoms nearest to the defect, and any others that moved far or hold much spin, with the moments that VASP found in their spheres.

| Atom | From the defect (Å) | Offset x, y, z (Å) | Moved (Å) | Moment (μB) |
|---|---|---|---|---|
| O17 | 2.70 | 1.86 0.00 1.95 | 0.04 | 0.00 |
| O26 | 3.02 | −2.31 −1.95 0.00 | 0.17 | 0.00 |
| O23 | 3.07 | 2.04 −2.08 −0.98 | 0.55 | 0.02 |
| O2 | 3.11 | −2.32 2.08 0.01 | 0.24 | 0.00 |
| O15 | 3.16 | 2.09 2.14 −1.01 | 0.63 | 0.14 |
| O16 | 3.30 | 0.53 0.12 −3.26 | 0.70 | 0.20 |
| Ba41 | 3.48 | 0.03 −3.48 −0.14 | 0.36 | 0.00 |
| Pb55 | 3.56 | −0.86 −1.78 2.95 | 0.13 | 0.00 |
| Ba36 | 3.60 | 0.06 3.60 −0.09 | 0.25 | 0.00 |
| Pb49 | 3.60 | −0.92 1.87 2.94 | 0.09 | 0.00 |
| Sr29 | 3.72 | −3.58 0.05 1.00 | 0.08 | 0.00 |
| Hg47 | 3.73 | −2.55 −1.87 −1.98 | 0.05 | 0.00 |
| Hg45 | 3.76 | −2.56 1.93 −1.97 | 0.05 | 0.00 |
| Sr33 | 3.87 | 3.22 −1.86 1.08 | 0.06 | 0.00 |
| Pb52 | 3.92 | 1.52 2.02 −3.00 | 0.23 | 0.16 |
| O28 | 4.72 | 0.14 3.75 −2.85 | 0.15 | 0.15 |

VASP's levels round the last filled one were these, in eV.

```
 spin component 1
 k-point     1 :       0.2300   -0.2300    0.4580
  band No.  band energies     occupation
    236       1.4858      1.00000
    237       1.5292      1.00000
    238       1.5526      1.00000
    239       1.5801      1.00000
    240       1.6584      1.00000
    241       1.7493      1.00000
    242       4.4669      0.00000
    243       4.6086      0.00000
    244       4.7544      0.00000
    245       4.8165      0.00000
    246       4.9513      0.00000
    247       5.0391      0.00000
 spin component 2
 k-point     1 :       0.2300   -0.2300    0.4580
  band No.  band energies     occupation
    235       1.4800      1.00000
    236       1.5177      1.00000
    237       1.5449      1.00000
    238       1.5871      1.00000
    239       1.6292      1.00000
    240       1.7319      1.00000
    241       2.4189      0.00000
    242       4.4753      0.00000
    243       4.6241      0.00000
    244       4.7622      0.00000
    245       4.8328      0.00000
    246       4.9604      0.00000
```

The mean potential at the atoms differs from the perfect cell's so that +0.266 eV is added to each, and the perfect cell's highest filled level, 1.916 eV, is taken away. The shares are from VASP's projections on the atoms.

| Spin | Band | Level (eV) | Filling | Atoms spanned | Largest shares |
|---|---|---|---|---|---|
| up | 241 | 0.10 | 1.00 | 12.2 | O16 13%, Pb54 13%, O23 12% |
| up | 242 | 2.82 | 0.00 | 29.4 | Hg45 8%, Hg47 6%, O13 5% |
| down | 240 | 0.08 | 1.00 | 12.3 | Pb54 15%, O24 14%, O23 13% |
| down | 241 | 0.77 | 0.00 | 6.5 | Pb52 26%, O16 20%, O15 15% |

VASP's potentials at the atoms were these, in eV.

```
       1 -75.5310       2 -75.5096       3 -74.7995       4 -75.1096       5 -75.6436
       6 -75.5490       7 -74.8726       8 -75.0538       9 -75.5608      10 -75.5923
      11 -74.8050      12 -75.1277      13 -75.5286      14 -75.6586      15 -75.1645
      16 -75.5088      17 -75.2790      18 -75.5823      19 -74.8985      20 -75.1079
      21 -75.5582      22 -75.6125      23 -74.7659      24 -75.0479      25 -75.4692
      26 -75.4982      27 -74.8298      28 -75.4993      29 -40.9674      30 -40.8583
      31 -40.8789      32 -40.9199      33 -40.9170      34 -40.9277      35 -40.8413
      36 -41.0005      37 -40.7996      38 -40.6418      39 -40.7343      40 -40.7939
      41 -40.7979      42 -46.1694      43 -46.2614      44 -46.4252      45 -46.4381
      46 -46.3803      47 -46.4386      48 -46.2315      49 -99.8968      50 -99.9354
      51 -99.9296      52-100.2300      53 -99.9962      54 -99.9159      55-100.0044
```

The point-charge model gives +0.178 eV for the images. Beyond 4.93 Å the 30 far atoms' potentials differ from the model's by +0.173 V, with a scatter of 0.053 V. So E_corr = 0.178 − (−1)(0.173) = +0.351 eV.

E_defect − E_perfect = −1256.0740 − (−1291.8194) = 35.745 eV.

With the second sampling of k the same atoms gave this.

```
   1 F= -.12562348E+04 E0= -.12562348E+04  d E =-.781178E-44  mag=     1.0000
```

There the difference is −1256.2348 − (−1292.0116) = 35.777 eV. The error bar is √(0.031² + 0.053² + 0.000²), which is rounded to 0.06 eV.

Against the pure elements, with E_F = 0, E_f = 35.745 + (0.351) + (−26.193) + (−1)(1.495) = 8.41 ± 0.06 eV. It becomes 8.41 + (−4.67) = 3.74 eV when O-rich and 8.41 + (−4.17) = 4.24 eV when O-poor.

##### Charge −1, another start

VASP printed this energy after each step of the relaxation, in eV, and then these last iterations.

```
   1 F= -.12544173E+04 E0= -.12544173E+04  d E =-.101801E-04  mag=     1.0002
   1 F= -.12555174E+04 E0= -.12555174E+04  d E =-.125552E+04  mag=     0.9997
   2 F= -.12555360E+04 E0= -.12555360E+04  d E =-.125554E+04  mag=     0.9994
   3 F= -.12558756E+04 E0= -.12558756E+04  d E =-.125588E+04  mag=     0.9998
   4 F= -.12558841E+04 E0= -.12558841E+04  d E =-.125588E+04  mag=     1.0004
   5 F= -.12559818E+04 E0= -.12559818E+04  d E =-.125598E+04  mag=     1.0002
   6 F= -.12559851E+04 E0= -.12559851E+04  d E =-.125599E+04  mag=     0.9998
   7 F= -.12560124E+04 E0= -.12560124E+04  d E =-.125601E+04  mag=     1.0000
   8 F= -.12560117E+04 E0= -.12560117E+04  d E =-.125601E+04  mag=     1.0001
   9 F= -.12560226E+04 E0= -.12560226E+04  d E =-.125602E+04  mag=     0.9999
  10 F= -.12560216E+04 E0= -.12560216E+04  d E =-.125602E+04  mag=     1.0000
  11 F= -.12560272E+04 E0= -.12560272E+04  d E =-.125603E+04  mag=     1.0000
  12 F= -.12560270E+04 E0= -.12560270E+04  d E =-.125603E+04  mag=     0.9998
  13 F= -.12560291E+04 E0= -.12560291E+04  d E =-.125603E+04  mag=     0.9999
  14 F= -.12560284E+04 E0= -.12560284E+04  d E =-.125603E+04  mag=     0.9999
  15 F= -.12560298E+04 E0= -.12560298E+04  d E =-.125603E+04  mag=     0.9999
  16 F= -.12560299E+04 E0= -.12560299E+04  d E =-.125603E+04  mag=     1.0000
  17 F= -.12560307E+04 E0= -.12560307E+04  d E =-.125603E+04  mag=     1.0000
   1 F= -.12560304E+04 E0= -.12560304E+04  d E =-.196467E-12  mag=     1.0000

       N       E                     dE             d eps       ncg     rms          rms(c)
...
DAV:   3    -0.125603128249E+04    0.51355E-01   -0.19778E-01  1304   0.171E+00    0.557E-01
DAV:   4    -0.125603177908E+04   -0.49659E-03   -0.62352E-02  1392   0.765E-01    0.368E-01
DAV:   5    -0.125603077376E+04    0.10053E-02   -0.23122E-02  1288   0.436E-01    0.210E-01
DAV:   6    -0.125603050363E+04    0.27013E-03   -0.34279E-03  1360   0.205E-01    0.133E-01
DAV:   7    -0.125603038561E+04    0.11802E-03   -0.20718E-03   944   0.138E-01    0.622E-02
DAV:   8    -0.125603039414E+04   -0.85357E-05   -0.52341E-04   904   0.815E-02
   1 F= -.12560304E+04 E0= -.12560304E+04  d E =-.196467E-12  mag=     1.0000

  free  energy   TOTEN  =     -1256.03039414 eV
  energy  without entropy=    -1256.03039414  energy(sigma->0) =    -1256.03039414
```

It has 1 hole more than the nominal charges would give. It started from the perfect crystal's positions, with the bonds round one or two ions bent to hold the extra charge, slightly shaken. In 19 steps F fell by 1.61 eV, E0 ended at −1256.0304 eV, and the largest force ended at 0.040 eV/Å. The cell's moment is 1.00 μB. The relaxation and the second sampling of k took 38 min of wall time on 16 CPU cores.

Its atoms are O 1 to 28, Sr 29 to 35, Ba 36 to 41, Hg 42 to 48 and Pb 49 to 55. These are the relaxed atoms nearest to the defect, and any others that moved far or hold much spin, with the moments that VASP found in their spheres.

| Atom | From the defect (Å) | Offset x, y, z (Å) | Moved (Å) | Moment (μB) |
|---|---|---|---|---|
| O17 | 2.75 | 1.89 0.00 1.99 | 0.07 | 0.00 |
| O15 | 3.04 | 2.00 2.08 −0.98 | 0.55 | 0.02 |
| O26 | 3.06 | −2.33 −1.98 0.03 | 0.18 | 0.00 |
| O23 | 3.07 | 2.04 −2.10 −0.94 | 0.56 | 0.15 |
| O2 | 3.11 | −2.34 2.05 0.04 | 0.23 | 0.00 |
| O16 | 3.28 | 0.50 −0.03 −3.24 | 0.69 | 0.21 |
| Ba41 | 3.51 | 0.01 −3.51 −0.04 | 0.31 | 0.00 |
| Ba36 | 3.56 | 0.05 3.56 −0.10 | 0.28 | 0.00 |
| Pb49 | 3.59 | −0.94 1.82 2.95 | 0.12 | 0.00 |
| Pb55 | 3.62 | −0.92 −1.82 2.99 | 0.10 | 0.00 |
| Hg45 | 3.74 | −2.57 1.91 −1.93 | 0.05 | 0.00 |
| Hg47 | 3.74 | −2.57 −1.90 −1.95 | 0.05 | 0.00 |
| Sr29 | 3.75 | −3.61 0.03 1.02 | 0.07 | 0.00 |
| Pb54 | 3.81 | 1.49 −1.92 −2.93 | 0.16 | 0.15 |
| Pb52 | 3.98 | 1.59 2.05 −3.02 | 0.33 | 0.02 |
| O24 | 4.66 | 0.12 −3.70 −2.83 | 0.17 | 0.13 |

VASP's levels round the last filled one were these, in eV.

```
 spin component 1
 k-point     1 :       0.2300   -0.2300    0.4580
  band No.  band energies     occupation
    236       1.4876      1.00000
    237       1.5248      1.00000
    238       1.5572      1.00000
    239       1.5929      1.00000
    240       1.6720      1.00000
    241       1.7655      1.00000
    242       4.4434      0.00000
    243       4.6071      0.00000
    244       4.7498      0.00000
    245       4.8292      0.00000
    246       4.9406      0.00000
    247       5.0367      0.00000
 spin component 2
 k-point     1 :       0.2300   -0.2300    0.4580
  band No.  band energies     occupation
    235       1.4516      1.00000
    236       1.5139      1.00000
    237       1.5549      1.00000
    238       1.5927      1.00000
    239       1.6711      1.00000
    240       1.7798      1.00000
    241       2.3570      0.00000
    242       4.4530      0.00000
    243       4.6266      0.00000
    244       4.7574      0.00000
    245       4.8369      0.00000
    246       4.9589      0.00000
```

The mean potential at the atoms differs from the perfect cell's so that +0.268 eV is added to each, and the perfect cell's highest filled level, 1.916 eV, is taken away. The shares are from VASP's projections on the atoms.

| Spin | Band | Level (eV) | Filling | Atoms spanned | Largest shares |
|---|---|---|---|---|---|
| up | 241 | 0.12 | 1.00 | 10.1 | Pb52 17%, O28 16%, O15 15% |
| up | 242 | 2.79 | 0.00 | 25.8 | Hg45 9%, O13 7%, Pb51 6% |
| down | 240 | 0.13 | 1.00 | 9.8 | Pb52 17%, O28 17%, O15 16% |
| down | 241 | 0.71 | 0.00 | 6.6 | Pb54 25%, O16 21%, O23 16% |

VASP's potentials at the atoms were these, in eV.

```
       1 -75.5260       2 -75.5241       3 -74.7879       4 -75.0776       5 -75.5539
       6 -75.5068       7 -74.8650       8 -75.0513       9 -75.5422      10 -75.6050
      11 -74.9123      12 -75.1220      13 -75.5933      14 -75.6668      15 -74.6801
      16 -75.5606      17 -75.2448      18 -75.5624      19 -74.9146      20 -75.1290
      21 -75.5604      22 -75.6475      23 -75.2309      24 -75.5405      25 -75.5576
      26 -75.5279      27 -74.7571      28 -74.9804      29 -40.9423      30 -40.9015
      31 -40.7759      32 -40.9353      33 -40.8779      34 -40.9475      35 -40.8685
      36 -40.7859      37 -40.7987      38 -40.6939      39 -40.6980      40 -40.7932
      41 -41.0033      42 -46.1600      43 -46.3007      44 -46.4603      45 -46.4815
      46 -46.3821      47 -46.4530      48 -46.1816      49 -99.8873      50 -99.9474
      51-100.0752      52 -99.8447      53-100.0124      54-100.2953      55 -99.8393
```

The point-charge model gives +0.178 eV for the images. Beyond 4.93 Å the 30 far atoms' potentials differ from the model's by +0.191 V, with a scatter of 0.071 V. So E_corr = 0.178 − (−1)(0.191) = +0.368 eV.

E_defect − E_perfect = −1256.0304 − (−1291.8194) = 35.789 eV.

With the second sampling of k the same atoms gave this.

```
   1 F= -.12561867E+04 E0= -.12561867E+04  d E =-.167133E-15  mag=     1.0000
```

There the difference is −1256.1867 − (−1292.0116) = 35.825 eV. The error bar is √(0.036² + 0.071² + 0.001²), which is rounded to 0.08 eV.

Against the pure elements, with E_F = 0, E_f = 35.789 + (0.368) + (−26.193) + (−1)(1.495) = 8.47 ± 0.08 eV. It becomes 8.47 + (−4.67) = 3.80 eV when O-rich and 8.47 + (−4.17) = 4.30 eV when O-poor. The first start shown for this charge has a formation energy lower by 0.061 eV, and that one counts.

##### Charge −2

VASP printed this energy after each step of the relaxation, in eV, and then these last iterations.

```
   1 F= -.12527177E+04 E0= -.12527177E+04  d E =-.245908E-11
   1 F= -.12535686E+04 E0= -.12535686E+04  d E =-.125357E+04
   2 F= -.12536588E+04 E0= -.12536588E+04  d E =-.125366E+04
   3 F= -.12538314E+04 E0= -.12538314E+04  d E =-.125383E+04
   4 F= -.12538791E+04 E0= -.12538791E+04  d E =-.125388E+04
   5 F= -.12538987E+04 E0= -.12538987E+04  d E =-.125390E+04
   6 F= -.12539221E+04 E0= -.12539221E+04  d E =-.125392E+04
   7 F= -.12539324E+04 E0= -.12539324E+04  d E =-.125393E+04
   8 F= -.12539383E+04 E0= -.12539383E+04  d E =-.125394E+04
   9 F= -.12539414E+04 E0= -.12539414E+04  d E =-.125394E+04
  10 F= -.12539435E+04 E0= -.12539435E+04  d E =-.125394E+04
  11 F= -.12539441E+04 E0= -.12539441E+04  d E =-.125394E+04
  12 F= -.12539452E+04 E0= -.12539452E+04  d E =-.125395E+04
  13 F= -.12539453E+04 E0= -.12539453E+04  d E =-.125395E+04
  14 F= -.12539458E+04 E0= -.12539458E+04  d E =-.125395E+04
   1 F= -.12539456E+04 E0= -.12539456E+04  d E =-.528418E-32

       N       E                     dE             d eps       ncg     rms          rms(c)
...
DAV:   2    -0.125396672755E+04    0.47918E-01   -0.20287E-01   568   0.128E+00    0.837E-01
DAV:   3    -0.125394456532E+04    0.22162E-01   -0.89631E-02   640   0.117E+00    0.299E-01
DAV:   4    -0.125394593801E+04   -0.13727E-02   -0.25633E-02   648   0.453E-01    0.250E-01
DAV:   5    -0.125394573932E+04    0.19868E-03   -0.96498E-03   696   0.260E-01    0.150E-01
DAV:   6    -0.125394566037E+04    0.78958E-04   -0.11901E-03   552   0.116E-01    0.985E-02
DAV:   7    -0.125394558468E+04    0.75689E-04   -0.81757E-04   464   0.106E-01
   1 F= -.12539456E+04 E0= -.12539456E+04  d E =-.528418E-32

  free  energy   TOTEN  =     -1253.94558468 eV
  energy  without entropy=    -1253.94558468  energy(sigma->0) =    -1253.94558468
```

At this charge every ion could keep its nominal one. It started from the perfect crystal's positions, slightly shaken. In 16 steps F fell by 1.23 eV, E0 ended at −1253.9456 eV, and the largest force ended at 0.044 eV/Å. Its electrons are even in number, and this run had no unpaired spins. The relaxation and the second sampling of k took 9 min of wall time on 16 CPU cores.

Its atoms are O 1 to 28, Sr 29 to 35, Ba 36 to 41, Hg 42 to 48 and Pb 49 to 55. These are the relaxed atoms nearest to the defect, and any others that moved far.

| Atom | From the defect (Å) | Offset x, y, z (Å) | Moved (Å) |
|---|---|---|---|
| O17 | 2.73 | 1.88 0.03 1.98 | 0.06 |
| O23 | 2.99 | 1.95 −2.08 −0.91 | 0.46 |
| O16 | 3.01 | 0.27 0.04 −3.00 | 0.35 |
| O26 | 3.03 | −2.29 −1.99 0.02 | 0.16 |
| O15 | 3.09 | 2.03 2.12 −0.97 | 0.57 |
| O2 | 3.10 | −2.32 2.05 0.01 | 0.22 |
| Ba41 | 3.52 | 0.03 −3.52 −0.04 | 0.31 |
| Ba36 | 3.54 | 0.05 3.54 −0.09 | 0.30 |
| Pb49 | 3.60 | −0.92 1.82 2.96 | 0.11 |
| Pb55 | 3.66 | −0.93 −1.87 3.01 | 0.06 |
| Sr29 | 3.70 | −3.56 0.02 0.99 | 0.10 |
| Hg47 | 3.72 | −2.52 −1.90 −1.96 | 0.01 |
| Hg45 | 3.74 | −2.54 1.91 −1.97 | 0.03 |
| Pb54 | 3.78 | 1.46 −1.87 −2.94 | 0.14 |

VASP's levels round the last filled one were these, in eV.

```
 k-point     1 :       0.2300   -0.2300    0.4580
  band No.  band energies     occupation
    236       1.4773      2.00000
    237       1.5045      2.00000
    238       1.5700      2.00000
    239       1.6112      2.00000
    240       1.8492      2.00000
    241       1.9197      2.00000
    242       4.4366      0.00000
    243       4.5971      0.00000
    244       4.7566      0.00000
    245       4.7945      0.00000
    246       4.9366      0.00000
    247       5.0140      0.00000
```

The mean potential at the atoms differs from the perfect cell's so that +0.241 eV is added to each, and the perfect cell's highest filled level, 1.916 eV, is taken away. The shares are from VASP's projections on the atoms.

| Band | Level (eV) | Filling | Atoms spanned | Largest shares |
|---|---|---|---|---|
| 240 | 0.17 | 1.00 | 7.4 | O16 25%, Pb54 17%, O23 15% |
| 241 | 0.25 | 1.00 | 8.4 | Pb52 19%, O16 18%, O15 15% |
| 242 | 2.76 | 0.00 | 27.8 | Hg45 8%, Hg47 6%, Pb53 6% |

VASP's potentials at the atoms were these, in eV.

```
       1 -75.4792       2 -75.5301       3 -74.8634       4 -75.1521       5 -75.4819
       6 -75.5245       7 -74.9556       8 -75.1238       9 -75.5733      10 -75.6522
      11 -74.8607      12 -75.1697      13 -75.5796      14 -75.6700      15 -74.5549
      16 -74.8188      17 -75.2966      18 -75.6462      19 -74.9952      20 -75.1598
      21 -75.5903      22 -75.7077      23 -74.5788      24 -75.0390      25 -75.4123
      26 -75.5292      27 -74.8235      28 -74.9822      29 -40.9884      30 -40.8961
      31 -40.8396      32 -40.9046      33 -40.8286      34 -40.9865      35 -40.8603
      36 -40.8091      37 -40.8941      38 -40.8109      39 -40.7927      40 -40.9014
      41 -40.7649      42 -46.2558      43 -46.3061      44 -46.4553      45 -46.4482
      46 -46.4541      47 -46.4420      48 -46.1987      49-100.0125      50-100.0618
      51-100.0110      52 -99.6555      53-100.1009      54 -99.7392      55 -99.9460
```

The point-charge model gives +0.711 eV for the images. Beyond 4.93 Å the 30 far atoms' potentials differ from the model's by +0.159 V, with a scatter of 0.065 V. So E_corr = 0.711 − (−2)(0.159) = +1.028 eV.

E_defect − E_perfect = −1253.9456 − (−1291.8194) = 37.874 eV.

With the second sampling of k the same atoms gave this.

```
   1 F= -.12541371E+04 E0= -.12541371E+04  d E =-.684812E-50
```

There the difference is −1254.1371 − (−1292.0116) = 37.875 eV. The error bar is √(0.001² + 0.129² + 0.001²), which is rounded to 0.13 eV.

Against the pure elements, with E_F = 0, E_f = 37.874 + (1.028) + (−26.193) + (−2)(1.495) = 9.72 ± 0.13 eV. It becomes 9.72 + (−4.67) = 5.05 eV when O-rich and 9.72 + (−4.17) = 5.55 eV when O-poor.

##### Its transition levels

Its lowest states cross where E_F = (8.41 − (7.18))/1 = 1.22 eV, from 0 to −1 and E_F = (9.72 − (8.41))/1 = 1.31 eV, from −1 to −2.

#### The Ba interstitial, from void 5

##### Charge +2

VASP printed this energy after each step of the relaxation, in eV, and then these last iterations.

```
   1 F= -.13233350E+04 E0= -.13233350E+04  d E =-.331084E-04
   1 F= -.13237792E+04 E0= -.13237792E+04  d E =-.132378E+04
   2 F= -.13246270E+04 E0= -.13246270E+04  d E =-.132463E+04
   3 F= -.13247259E+04 E0= -.13247259E+04  d E =-.132473E+04
   4 F= -.13250710E+04 E0= -.13250710E+04  d E =-.132507E+04
   5 F= -.13250273E+04 E0= -.13250273E+04  d E =-.132503E+04
   6 F= -.13251724E+04 E0= -.13251724E+04  d E =-.132517E+04
   7 F= -.13252239E+04 E0= -.13252239E+04  d E =-.132522E+04
   8 F= -.13252307E+04 E0= -.13252307E+04  d E =-.132523E+04
   9 F= -.13252461E+04 E0= -.13252461E+04  d E =-.132525E+04
  10 F= -.13252484E+04 E0= -.13252484E+04  d E =-.132525E+04
  11 F= -.13252540E+04 E0= -.13252540E+04  d E =-.132525E+04
  12 F= -.13252544E+04 E0= -.13252544E+04  d E =-.132525E+04
  13 F= -.13252561E+04 E0= -.13252561E+04  d E =-.132526E+04
  14 F= -.13252559E+04 E0= -.13252559E+04  d E =-.132526E+04
  15 F= -.13252566E+04 E0= -.13252566E+04  d E =-.132526E+04
   1 F= -.13252564E+04 E0= -.13252564E+04  d E =-.129320E-30

       N       E                     dE             d eps       ncg     rms          rms(c)
...
DAV:   2    -0.132528031772E+04    0.58834E-01   -0.25978E-01   576   0.147E+00    0.100E+00
DAV:   3    -0.132525606865E+04    0.24249E-01   -0.12217E-01   664   0.129E+00    0.448E-01
DAV:   4    -0.132525682370E+04   -0.75505E-03   -0.31020E-02   656   0.533E-01    0.304E-01
DAV:   5    -0.132525657145E+04    0.25225E-03   -0.13223E-02   696   0.308E-01    0.176E-01
DAV:   6    -0.132525642826E+04    0.14319E-03   -0.19308E-03   624   0.136E-01    0.103E-01
DAV:   7    -0.132525638405E+04    0.44215E-04   -0.79121E-04   480   0.984E-02
   1 F= -.13252564E+04 E0= -.13252564E+04  d E =-.129320E-30

  free  energy   TOTEN  =     -1325.25638405 eV
  energy  without entropy=    -1325.25638405  energy(sigma->0) =    -1325.25638405
```

At this charge every ion could keep its nominal one. It started from PET-MAD's structure, slightly shaken. In 17 steps F fell by 1.92 eV, E0 ended at −1325.2564 eV, and the largest force ended at 0.038 eV/Å. Its electrons are even in number, and this run had no unpaired spins. The relaxation and the second sampling of k took 18 min of wall time on 16 CPU cores.

Its atoms are O 1 to 28, Sr 29 to 35, Ba 36 to 43, Hg 44 to 50 and Pb 51 to 57. These are the relaxed atoms nearest to the defect, and any others that moved far.

| Atom | From the defect (Å) | Offset x, y, z (Å) | Moved (Å) |
|---|---|---|---|
| Ba43 (the defect's) | 0.00 | 0.00 0.00 0.00 |  |
| O1 | 2.61 | −0.17 1.90 −1.77 | 0.18 |
| O4 | 2.66 | 2.56 −0.13 −0.70 | 0.15 |
| O18 | 2.69 | 0.33 1.88 1.90 | 0.20 |
| O25 | 2.75 | −0.06 −1.98 −1.91 | 0.08 |
| O23 | 2.80 | −2.56 −0.03 1.13 | 0.20 |
| O6 | 2.91 | 0.52 −2.13 1.91 | 0.20 |
| Hg50 | 2.98 | 0.20 −2.98 −0.03 | 1.01 |
| Hg44 | 3.00 | −0.59 2.94 0.09 | 1.32 |
| Sr29 | 3.30 | 1.38 −0.11 −3.00 | 0.23 |
| Pb56 | 3.34 | −3.20 −0.04 −0.97 | 0.35 |
| Sr33 | 3.37 | −1.05 −0.02 3.20 | 0.17 |
| Ba40 | 3.44 | 2.67 −0.12 2.17 | 0.16 |
| Pb51 | 4.42 | 3.96 1.78 −0.81 | 0.09 |
| Pb54 | 5.11 | −3.25 3.80 −1.03 | 0.43 |

These pairs are much closer than any of their kind in the perfect crystal: Hg–Hg at 2.91 Å, Hg–Hg at 2.92 Å, Hg–Ba at 2.98 Å and Hg–Ba at 3.00 Å.

VASP's levels round the last filled one were these, in eV.

```
 k-point     1 :       0.2300   -0.2300    0.4580
  band No.  band energies     occupation
    244       1.8358      2.00000
    245       1.9034      2.00000
    246       1.9820      2.00000
    247       2.0191      2.00000
    248       2.0696      2.00000
    249       2.1491      2.00000
    250       4.0776      0.00000
    251       4.1812      0.00000
    252       4.9698      0.00000
    253       5.0736      0.00000
    254       5.2676      0.00000
    255       5.2972      0.00000
```

The mean potential at the atoms differs from the perfect cell's so that −0.214 eV is added to each, and the perfect cell's highest filled level, 1.916 eV, is taken away. The shares are from VASP's projections on the atoms.

| Band | Level (eV) | Filling | Atoms spanned | Largest shares |
|---|---|---|---|---|
| 249 | 0.02 | 1.00 | 13.5 | O20 16%, O8 14%, Pb52 10% |
| 250 | 1.95 | 0.00 | 12.4 | Hg50 20%, Hg44 10%, O25 9% |
| 251 | 2.05 | 0.00 | 10.6 | Hg44 22%, O1 11%, Hg50 11% |

VASP's potentials at the atoms were these, in eV.

```
       1 -74.7865       2 -75.1996       3 -74.4001       4 -74.7374       5 -75.1384
       6 -74.8726       7 -74.3540       8 -74.5347       9 -75.0477      10 -75.1815
      11 -74.4191      12 -74.6751      13 -74.9627      14 -75.2491      15 -75.2280
      16 -75.0122      17 -75.1590      18 -74.3802      19 -74.4443      20 -74.5776
      21 -75.0045      22 -75.1856      23 -74.4439      24 -74.7840      25 -74.7243
      26 -75.2542      27 -74.4822      28 -75.1876      29 -40.6745      30 -40.2925
      31 -40.4485      32 -40.3041      33 -40.6665      34 -40.2753      35 -40.3736
      36 -40.5017      37 -40.3839      38 -40.0512      39 -40.1947      40 -40.3484
      41 -40.1069      42 -40.2566      43 -40.5589      44 -45.6683      45 -45.9867
      46 -45.8250      47 -45.8658      48 -45.8801      49 -45.7779      50 -45.6192
      51 -99.3653      52 -99.2853      53 -99.4462      54 -99.8340      55 -99.3595
      56 -99.6432      57 -99.5208
```

The point-charge model gives +0.711 eV for the images. Beyond 4.93 Å the 28 far atoms' potentials differ from the model's by −0.091 V, with a scatter of 0.099 V. So E_corr = 0.711 − (+2)(−0.091) = +0.893 eV.

E_defect − E_perfect = −1325.2564 − (−1291.8194) = −33.437 eV.

With the second sampling of k the same atoms gave this.

```
   1 F= -.13254650E+04 E0= -.13254650E+04  d E =-.380594E-50
```

There the difference is −1325.4650 − (−1292.0116) = −33.453 eV. The error bar is √(0.016² + 0.198² + 0.001²), which is rounded to 0.20 eV.

Against the pure elements, with E_F = 0, E_f = −33.437 + (0.893) − (−26.193) + (+2)(1.495) = −3.36 ± 0.20 eV. It becomes −3.36 − (−4.67) = 1.31 eV when O-rich and −3.36 − (−4.17) = 0.81 eV when O-poor.

##### Charge +1

VASP printed this energy after each step of the relaxation, in eV, and then these last iterations.

```
   1 F= -.13209029E+04 E0= -.13209029E+04  d E =-.106231E-28  mag=     1.0000
   1 F= -.13209903E+04 E0= -.13209903E+04  d E =-.132099E+04  mag=     1.0000
   2 F= -.13215744E+04 E0= -.13215744E+04  d E =-.132157E+04  mag=     1.0000
   3 F= -.13215310E+04 E0= -.13215310E+04  d E =-.132153E+04  mag=     1.0000
   4 F= -.13216927E+04 E0= -.13216927E+04  d E =-.132169E+04  mag=     1.0000
   5 F= -.13217079E+04 E0= -.13217079E+04  d E =-.132171E+04  mag=     1.0000
   6 F= -.13217398E+04 E0= -.13217398E+04  d E =-.132174E+04  mag=     1.0000
   7 F= -.13217495E+04 E0= -.13217495E+04  d E =-.132175E+04  mag=     1.0000
   8 F= -.13217711E+04 E0= -.13217711E+04  d E =-.132177E+04  mag=     1.0000
   9 F= -.13217953E+04 E0= -.13217953E+04  d E =-.132180E+04  mag=     1.0000
  10 F= -.13218152E+04 E0= -.13218152E+04  d E =-.132182E+04  mag=     1.0000
  11 F= -.13218218E+04 E0= -.13218218E+04  d E =-.132182E+04  mag=     1.0000
  12 F= -.13218280E+04 E0= -.13218280E+04  d E =-.132183E+04  mag=     1.0000
  13 F= -.13218301E+04 E0= -.13218301E+04  d E =-.132183E+04  mag=     1.0000
  14 F= -.13218314E+04 E0= -.13218314E+04  d E =-.132183E+04  mag=     1.0000
  15 F= -.13218326E+04 E0= -.13218326E+04  d E =-.132183E+04  mag=     1.0000
  16 F= -.13218331E+04 E0= -.13218331E+04  d E =-.132183E+04  mag=     1.0000
  17 F= -.13218334E+04 E0= -.13218334E+04  d E =-.132183E+04  mag=     1.0000
  18 F= -.13218337E+04 E0= -.13218337E+04  d E =-.132183E+04  mag=     1.0000
   1 F= -.13218339E+04 E0= -.13218339E+04  d E =-.962369E-19  mag=     1.0000

       N       E                     dE             d eps       ncg     rms          rms(c)
DAV:   1    -0.132187585636E+04   -0.13219E+04   -0.21906E+00  1216   0.359E+00    0.116E+00
DAV:   2    -0.132184566133E+04    0.30195E-01   -0.13430E-01  1168   0.106E+00    0.696E-01
DAV:   3    -0.132183363845E+04    0.12023E-01   -0.46349E-02  1368   0.806E-01    0.309E-01
DAV:   4    -0.132183401663E+04   -0.37818E-03   -0.15942E-02  1336   0.395E-01    0.202E-01
DAV:   5    -0.132183392821E+04    0.88423E-04   -0.50755E-03  1440   0.199E-01    0.108E-01
DAV:   6    -0.132183386703E+04    0.61178E-04   -0.62262E-04   976   0.887E-02
   1 F= -.13218339E+04 E0= -.13218339E+04  d E =-.962369E-19  mag=     1.0000

  free  energy   TOTEN  =     -1321.83386703 eV
  energy  without entropy=    -1321.83386703  energy(sigma->0) =    -1321.83386703
```

It has 1 electron more than the nominal charges would give. It started from PET-MAD's structure, with the bonds round one or two ions bent to hold the extra charge, slightly shaken. In 20 steps F fell by 0.93 eV, E0 ended at −1321.8339 eV, and the largest force ended at 0.026 eV/Å. The cell's moment is 1.00 μB. The relaxation and the second sampling of k took 66 min of wall time on 16 CPU cores.

Its atoms are O 1 to 28, Sr 29 to 35, Ba 36 to 43, Hg 44 to 50 and Pb 51 to 57. These are the relaxed atoms nearest to the defect, and any others that moved far or hold much spin, with the moments that VASP found in their spheres.

| Atom | From the defect (Å) | Offset x, y, z (Å) | Moved (Å) | Moment (μB) |
|---|---|---|---|---|
| Ba43 (the defect's) | 0.00 | 0.00 0.00 0.00 |  | −0.01 |
| O1 | 2.56 | 0.08 1.67 −1.94 | 0.11 | 0.16 |
| O18 | 2.65 | 0.60 1.67 1.97 | 0.12 | 0.18 |
| O23 | 2.72 | −2.45 −0.17 1.17 | 0.15 | 0.00 |
| O4 | 2.75 | 2.67 −0.22 −0.64 | 0.20 | 0.00 |
| O25 | 2.84 | 0.12 −2.09 −1.93 | 0.10 | 0.00 |
| O6 | 2.98 | 0.65 −2.18 1.93 | 0.17 | 0.00 |
| Hg50 | 3.00 | 0.49 −2.96 −0.04 | 0.93 | 0.00 |
| Hg44 | 3.01 | 0.17 3.00 −0.05 | 1.26 | 0.21 |
| Pb56 | 3.26 | −3.12 −0.17 −0.93 | 0.42 | 0.00 |
| Sr33 | 3.33 | −0.89 −0.11 3.21 | 0.16 | 0.00 |
| Sr29 | 3.34 | 1.50 −0.18 −2.98 | 0.22 | 0.00 |
| Ba40 | 3.53 | 2.78 −0.20 2.17 | 0.13 | 0.00 |
| Pb51 | 4.47 | 4.07 1.68 −0.77 | 0.14 | 0.00 |

These pairs are much closer than any of their kind in the perfect crystal: Hg–Hg at 2.80 Å, Hg–Hg at 2.99 Å, Hg–Ba at 3.00 Å and Hg–Ba at 3.01 Å.

VASP's levels round the last filled one were these, in eV.

```
 spin component 1
 k-point     1 :       0.2300   -0.2300    0.4580
  band No.  band energies     occupation
    245       1.8587      1.00000
    246       1.9369      1.00000
    247       1.9518      1.00000
    248       1.9986      1.00000
    249       2.0589      1.00000
    250       2.9949      1.00000
    251       4.1745      0.00000
    252       4.8825      0.00000
    253       5.0287      0.00000
    254       5.2121      0.00000
    255       5.2996      0.00000
    256       5.3635      0.00000
 spin component 2
 k-point     1 :       0.2300   -0.2300    0.4580
  band No.  band energies     occupation
    244       1.8305      1.00000
    245       1.8805      1.00000
    246       1.9570      1.00000
    247       1.9899      1.00000
    248       2.0412      1.00000
    249       2.1019      1.00000
    250       3.6153      0.00000
    251       4.1791      0.00000
    252       4.9105      0.00000
    253       5.0509      0.00000
    254       5.2361      0.00000
    255       5.3147      0.00000
```

The mean potential at the atoms differs from the perfect cell's so that −0.229 eV is added to each, and the perfect cell's highest filled level, 1.916 eV, is taken away. The shares are from VASP's projections on the atoms.

| Spin | Band | Level (eV) | Filling | Atoms spanned | Largest shares |
|---|---|---|---|---|---|
| up | 250 | 0.85 | 1.00 | 6.8 | Hg44 30%, O18 15%, O1 13% |
| up | 251 | 2.03 | 0.00 | 6.8 | Hg50 30%, O6 15%, O25 14% |
| down | 249 | −0.04 | 1.00 | 13.4 | Pb55 13%, O12 13%, O20 13% |
| down | 250 | 1.47 | 0.00 | 6.6 | Hg44 30%, O18 16%, O1 16% |
| down | 251 | 2.03 | 0.00 | 6.7 | Hg50 31%, O6 15%, O25 14% |

VASP's potentials at the atoms were these, in eV.

```
       1 -74.3215       2 -75.2334       3 -74.4715       4 -74.7340       5 -75.0452
       6 -74.9967       7 -74.4770       8 -74.7411       9 -75.0090      10 -75.1138
      11 -74.4702      12 -74.6856      13 -75.0663      14 -75.1927      15 -74.5094
      16 -74.9477      17 -75.1479      18 -74.2413      19 -74.4576      20 -74.6869
      21 -75.0305      22 -75.2269      23 -74.4283      24 -74.8573      25 -74.8332
      26 -75.2275      27 -74.4891      28 -75.0777      29 -40.5112      30 -40.4464
      31 -40.4617      32 -40.3856      33 -40.6115      34 -40.2683      35 -40.4088
      36 -40.2982      37 -40.1581      38 -40.2288      39 -40.1811      40 -40.2649
      41 -40.1735      42 -40.2777      43 -40.5245      44 -45.2264      45 -45.8821
      46 -45.8009      47 -45.9348      48 -45.9358      49 -45.8129      50 -45.7556
      51 -99.4806      52 -99.4449      53 -99.5221      54 -99.6625      55 -99.4368
      56 -99.6896      57 -99.5328
```

The point-charge model gives +0.178 eV for the images. Beyond 4.93 Å the 26 far atoms' potentials differ from the model's by −0.163 V, with a scatter of 0.057 V. So E_corr = 0.178 − (+1)(−0.163) = +0.341 eV.

E_defect − E_perfect = −1321.8339 − (−1291.8194) = −30.014 eV.

With the second sampling of k the same atoms gave this.

```
   1 F= -.13220312E+04 E0= -.13220312E+04  d E =-.429795E-13  mag=     1.0000
```

There the difference is −1322.0312 − (−1292.0116) = −30.020 eV. The error bar is √(0.005² + 0.057² + 0.000²), which is rounded to 0.06 eV.

Against the pure elements, with E_F = 0, E_f = −30.014 + (0.341) − (−26.193) + (+1)(1.495) = −1.99 ± 0.06 eV. It becomes −1.99 − (−4.67) = 2.69 eV when O-rich and −1.99 − (−4.17) = 2.19 eV when O-poor.

##### Charge 0

VASP printed this energy after each step of the relaxation, in eV, and then these last iterations.

```
   1 F= -.13184646E+04 E0= -.13184646E+04  d E =-.706643E-32
   1 F= -.13185569E+04 E0= -.13185569E+04  d E =-.131856E+04
   2 F= -.13186469E+04 E0= -.13186469E+04  d E =-.131865E+04
   3 F= -.13186744E+04 E0= -.13186744E+04  d E =-.131867E+04
   4 F= -.13186956E+04 E0= -.13186956E+04  d E =-.131870E+04
   5 F= -.13187053E+04 E0= -.13187053E+04  d E =-.131871E+04
   6 F= -.13187109E+04 E0= -.13187109E+04  d E =-.131871E+04
   7 F= -.13187132E+04 E0= -.13187132E+04  d E =-.131871E+04
   8 F= -.13187151E+04 E0= -.13187151E+04  d E =-.131872E+04
   9 F= -.13187156E+04 E0= -.13187156E+04  d E =-.131872E+04
  10 F= -.13187161E+04 E0= -.13187161E+04  d E =-.131872E+04
  11 F= -.13187161E+04 E0= -.13187161E+04  d E =-.131872E+04
  12 F= -.13187163E+04 E0= -.13187163E+04  d E =-.131872E+04
   1 F= -.13187163E+04 E0= -.13187163E+04  d E =-.328351E-13

       N       E                     dE             d eps       ncg     rms          rms(c)
DAV:   1    -0.131876030815E+04   -0.13188E+04   -0.21199E+00   576   0.351E+00    0.110E+00
DAV:   2    -0.131872963643E+04    0.30672E-01   -0.12857E-01   592   0.103E+00    0.667E-01
DAV:   3    -0.131871562782E+04    0.14009E-01   -0.56429E-02   640   0.810E-01    0.244E-01
DAV:   4    -0.131871652913E+04   -0.90131E-03   -0.16951E-02   696   0.346E-01    0.197E-01
DAV:   5    -0.131871633892E+04    0.19021E-03   -0.52204E-03   704   0.191E-01    0.103E-01
DAV:   6    -0.131871634697E+04   -0.80565E-05   -0.79225E-04   472   0.822E-02
   1 F= -.13187163E+04 E0= -.13187163E+04  d E =-.328351E-13

  free  energy   TOTEN  =     -1318.71634697 eV
  energy  without entropy=    -1318.71634697  energy(sigma->0) =    -1318.71634697
```

It has 2 electrons more than the nominal charges would give. It started from PET-MAD's structure, slightly shaken. In 14 steps F fell by 0.25 eV, E0 ended at −1318.7163 eV, and the largest force ended at 0.024 eV/Å. Its electrons are even in number, and this run had no unpaired spins. The relaxation and the second sampling of k took 8 min of wall time on 16 CPU cores.

Its atoms are O 1 to 28, Sr 29 to 35, Ba 36 to 43, Hg 44 to 50 and Pb 51 to 57. These are the relaxed atoms nearest to the defect, and any others that moved far.

| Atom | From the defect (Å) | Offset x, y, z (Å) | Moved (Å) |
|---|---|---|---|
| Ba43 (the defect's) | 0.00 | 0.00 0.00 0.00 |  |
| O1 | 2.47 | −0.06 1.22 −2.15 | 0.25 |
| O18 | 2.56 | 0.57 1.19 2.20 | 0.25 |
| O4 | 2.70 | 2.53 −0.64 −0.68 | 0.19 |
| O23 | 2.82 | −2.53 −0.56 1.12 | 0.21 |
| Hg44 | 2.99 | −0.37 2.96 −0.24 | 1.71 |
| Hg50 | 3.06 | 0.20 −3.05 0.00 | 0.60 |
| O25 | 3.17 | −0.06 −2.50 −1.95 | 0.09 |
| O6 | 3.30 | 0.49 −2.59 1.98 | 0.13 |
| Sr33 | 3.33 | −0.97 −0.56 3.14 | 0.12 |
| Pb56 | 3.37 | −3.17 −0.59 −0.96 | 0.32 |
| Sr29 | 3.37 | 1.32 −0.61 −3.04 | 0.24 |
| Ba40 | 3.49 | 2.67 −0.65 2.14 | 0.16 |
| Pb51 | 4.28 | 4.02 1.21 −0.82 | 0.14 |
| Pb54 | 4.65 | −3.27 3.21 −0.81 | 0.40 |
| O16 | 4.72 | −4.51 1.23 −0.65 | 0.34 |
| O28 | 5.01 | 2.39 −4.36 −0.61 | 0.33 |
| Hg45 | 5.64 | 0.19 5.63 0.08 | 0.48 |

These pairs are much closer than any of their kind in the perfect crystal: Hg–Hg at 2.75 Å, Hg–Pb at 2.96 Å, Hg–Ba at 2.99 Å and Hg–Ba at 3.06 Å.

VASP's levels round the last filled one were these, in eV.

```
 k-point     1 :       0.2300   -0.2300    0.4580
  band No.  band energies     occupation
    245       1.9145      2.00000
    246       1.9839      2.00000
    247       2.0065      2.00000
    248       2.0556      2.00000
    249       2.3034      2.00000
    250       2.7433      2.00000
    251       4.6201      0.00000
    252       4.7573      0.00000
    253       5.0203      0.00000
    254       5.1296      0.00000
    255       5.2348      0.00000
    256       5.3203      0.00000
```

The mean potential at the atoms differs from the perfect cell's so that −0.251 eV is added to each, and the perfect cell's highest filled level, 1.916 eV, is taken away. The shares are from VASP's projections on the atoms.

| Band | Level (eV) | Filling | Atoms spanned | Largest shares |
|---|---|---|---|---|
| 249 | 0.14 | 1.00 | 8.2 | O18 25%, Pb55 15%, O19 15% |
| 250 | 0.58 | 1.00 | 7.3 | Hg44 23%, O1 21%, O18 17% |
| 251 | 2.45 | 0.00 | 10.7 | Hg50 23%, O25 13%, O6 11% |
| 252 | 2.59 | 0.00 | 21.7 | Hg45 11%, Hg48 8%, Pb54 7% |

E_defect − E_perfect = −1318.7163 − (−1291.8194) = −26.897 eV.

With the second sampling of k the same atoms gave this.

```
   1 F= -.13188750E+04 E0= -.13188750E+04  d E =-.598806E-26
```

There the difference is −1318.8750 − (−1292.0116) = −26.863 eV. The error bar is √(0.034² + 0.000²), which is rounded to 0.04 eV.

Against the pure elements, with E_F = 0, E_f = −26.897 − (−26.193) = −0.70 ± 0.04 eV. It becomes −0.70 − (−4.67) = 3.97 eV when O-rich and −0.70 − (−4.17) = 3.47 eV when O-poor.

##### Its transition levels

Its lowest states cross where E_F = (−0.70 − (−3.36))/2 = 1.33 eV, from +2 to 0.

#### The Ba-on-Sr antisite, on site Sr1

##### Charge +2, started with one Pb oxidised by two

VASP printed this energy after each step of the relaxation, in eV, and then these last iterations.

```
   1 F= -.13017543E+04 E0= -.13017543E+04  d E =-.850145E-15
   1 F= -.13043015E+04 E0= -.13043015E+04  d E =-.130430E+04
   2 F= -.13054077E+04 E0= -.13054077E+04  d E =-.130541E+04
   3 F= -.13059680E+04 E0= -.13059680E+04  d E =-.130597E+04
   4 F= -.13062439E+04 E0= -.13062439E+04  d E =-.130624E+04
   5 F= -.13064257E+04 E0= -.13064257E+04  d E =-.130643E+04
   6 F= -.13065428E+04 E0= -.13065428E+04  d E =-.130654E+04
   7 F= -.13065464E+04 E0= -.13065464E+04  d E =-.130655E+04
   8 F= -.13066444E+04 E0= -.13066444E+04  d E =-.130664E+04
   9 F= -.13067184E+04 E0= -.13067184E+04  d E =-.130672E+04
  10 F= -.13068313E+04 E0= -.13068313E+04  d E =-.130683E+04
  11 F= -.13068488E+04 E0= -.13068488E+04  d E =-.130685E+04
  12 F= -.13069002E+04 E0= -.13069002E+04  d E =-.130690E+04
  13 F= -.13069110E+04 E0= -.13069110E+04  d E =-.130691E+04
  14 F= -.13069246E+04 E0= -.13069246E+04  d E =-.130692E+04
  15 F= -.13069261E+04 E0= -.13069261E+04  d E =-.130693E+04
  16 F= -.13069300E+04 E0= -.13069300E+04  d E =-.130693E+04
  17 F= -.13069288E+04 E0= -.13069288E+04  d E =-.130693E+04
  18 F= -.13069315E+04 E0= -.13069315E+04  d E =-.130693E+04
   1 F= -.13069309E+04 E0= -.13069309E+04  d E =-.294778E-44

       N       E                     dE             d eps       ncg     rms          rms(c)
...
DAV:   3    -0.130693108678E+04    0.47683E-01   -0.22689E-01   656   0.155E+00    0.654E-01
DAV:   4    -0.130693163919E+04   -0.55241E-03   -0.61140E-02   672   0.764E-01    0.420E-01
DAV:   5    -0.130693117728E+04    0.46191E-03   -0.22277E-02   664   0.399E-01    0.224E-01
DAV:   6    -0.130693097063E+04    0.20664E-03   -0.29119E-03   616   0.187E-01    0.131E-01
DAV:   7    -0.130693090472E+04    0.65911E-04   -0.17575E-03   464   0.128E-01    0.649E-02
DAV:   8    -0.130693091076E+04   -0.60360E-05   -0.38209E-04   376   0.662E-02
   1 F= -.13069309E+04 E0= -.13069309E+04  d E =-.294778E-44

  free  energy   TOTEN  =     -1306.93091076 eV
  energy  without entropy=    -1306.93091076  energy(sigma->0) =    -1306.93091076
```

It has 2 holes more than the nominal charges would give. It started from the atoms of charge 0, with that cation's neighbours drawn in. In 20 steps F fell by 5.18 eV, E0 ended at −1306.9309 eV, and the largest force ended at 0.043 eV/Å. Its electrons are even in number, and this run had no unpaired spins. The relaxation and the second sampling of k took 27 min of wall time on 16 CPU cores.

Its atoms are O 1 to 28, Sr 29 to 34, Ba 35 to 42, Hg 43 to 49 and Pb 50 to 56. These are the relaxed atoms nearest to the defect, and any others that moved far.

| Atom | From the defect (Å) | Offset x, y, z (Å) | Moved (Å) |
|---|---|---|---|
| Ba35 (the defect's) | 0.00 | 0.00 0.00 0.00 | 0.06 |
| O19 | 2.53 | −1.71 −0.06 −1.87 | 0.07 |
| O4 | 2.65 | 1.95 −0.17 1.79 | 0.57 |
| O25 | 2.68 | −1.43 −2.07 0.90 | 0.17 |
| O1 | 2.74 | −1.49 2.10 0.96 | 0.28 |
| O26 | 2.77 | 1.58 −1.94 −1.18 | 0.14 |
| O2 | 2.86 | 1.60 2.09 −1.12 | 0.24 |
| Hg49 | 3.69 | −1.20 −1.99 2.87 | 0.12 |
| Hg43 | 3.71 | −1.17 1.95 2.92 | 0.16 |
| Sr29 | 3.79 | 0.07 3.78 −0.05 | 0.07 |
| Sr34 | 3.83 | 0.07 −3.82 −0.12 | 0.09 |
| Ba36 | 3.83 | 3.61 0.02 −1.28 | 0.22 |
| Hg46 | 3.85 | 1.17 1.98 −3.09 | 0.11 |
| Hg48 | 3.86 | 1.14 −1.94 −3.14 | 0.09 |
| Pb56 | 4.13 | 3.18 −1.90 1.81 | 0.42 |
| O28 | 4.37 | 1.86 −3.57 1.71 | 0.59 |
| O17 | 5.04 | 4.90 −0.42 1.10 | 0.78 |
| O27 | 5.50 | 3.38 −1.93 3.88 | 0.45 |
| O5 | 6.04 | 4.90 −3.34 1.14 | 0.85 |

VASP's levels round the last filled one were these, in eV.

```
 k-point     1 :       0.2300   -0.2300    0.4580
  band No.  band energies     occupation
    239       1.7577      2.00000
    240       1.8495      2.00000
    241       1.9198      2.00000
    242       1.9535      2.00000
    243       2.0074      2.00000
    244       2.0747      2.00000
    245       3.3392      0.00000
    246       4.7242      0.00000
    247       4.8562      0.00000
    248       4.9108      0.00000
    249       5.0925      0.00000
    250       5.1985      0.00000
```

The mean potential at the atoms differs from the perfect cell's so that −0.001 eV is added to each, and the perfect cell's highest filled level, 1.916 eV, is taken away. The shares are from VASP's projections on the atoms.

| Band | Level (eV) | Filling | Atoms spanned | Largest shares |
|---|---|---|---|---|
| 244 | 0.16 | 1.00 | 17.2 | O20 12%, O12 11%, O8 8% |
| 245 | 1.42 | 0.00 | 6.9 | Pb56 29%, O28 13%, O4 13% |

VASP's potentials at the atoms were these, in eV.

```
       1 -75.3103       2 -75.4184       3 -74.6049       4 -75.4020       5 -76.1246
       6 -75.4119       7 -74.3506       8 -74.6701       9 -75.2547      10 -75.4854
      11 -74.4432      12 -74.6338      13 -75.1666      14 -75.2317      15 -74.7375
      16 -74.6937      17 -76.0405      18 -75.4476      19 -74.4003      20 -74.6406
      21 -75.1758      22 -75.3180      23 -74.4472      24 -74.7170      25 -75.1620
      26 -75.2873      27 -75.0915      28 -75.3321      29 -40.8369      30 -40.9436
      31 -40.3959      32 -40.7887      33 -40.5182      34 -40.4682      35 -40.1994
      36 -40.4441      37 -40.8359      38 -40.2995      39 -40.1868      40 -40.8332
      41 -40.1975      42 -40.2596      43 -46.1561      44 -46.1256      45 -45.9914
      46 -46.1125      47 -46.0457      48 -45.9913      49 -46.1234      50 -99.6422
      51 -99.3595      52 -99.4310      53 -99.6790      54 -99.3577      55 -99.4152
      56-100.2351
```

The point-charge model gives +0.711 eV for the images. Beyond 4.93 Å the 31 far atoms' potentials differ from the model's by +0.137 V, with a scatter of 0.286 V. So E_corr = 0.711 − (+2)(0.137) = +0.436 eV.

E_defect − E_perfect = −1306.9309 − (−1291.8194) = −15.112 eV.

With the second sampling of k the same atoms gave this.

```
   1 F= -.13070639E+04 E0= -.13070639E+04  d E =-.140487E-50
```

There the difference is −1307.0639 − (−1292.0116) = −15.052 eV. The error bar is √(0.059² + 0.573² + 0.002²), which is rounded to 0.58 eV.

Against the pure elements, with E_F = 0, E_f = −15.112 + (0.436) − (−26.193) + (−14.833) + (+2)(1.495) = −0.32 ± 0.58 eV. It becomes −0.32 − (−4.67) + (−4.98) = −0.64 eV when O-rich and −0.32 − (−4.17) + (−4.48) = −0.64 eV when O-poor.

##### Charge 0

VASP printed this energy after each step of the relaxation, in eV, and then these last iterations.

```
   1 F= -.13025225E+04 E0= -.13025225E+04  d E =-.204207E-12
   1 F= -.13025348E+04 E0= -.13025348E+04  d E =-.130253E+04
   2 F= -.13025564E+04 E0= -.13025564E+04  d E =-.130256E+04
   3 F= -.13025536E+04 E0= -.13025536E+04  d E =-.130255E+04
   4 F= -.13025639E+04 E0= -.13025639E+04  d E =-.130256E+04
   5 F= -.13025633E+04 E0= -.13025633E+04  d E =-.130256E+04
   6 F= -.13025660E+04 E0= -.13025660E+04  d E =-.130257E+04
   7 F= -.13025657E+04 E0= -.13025657E+04  d E =-.130257E+04
   8 F= -.13025664E+04 E0= -.13025664E+04  d E =-.130257E+04
   1 F= -.13025661E+04 E0= -.13025661E+04  d E =-.755256E-11

       N       E                     dE             d eps       ncg     rms          rms(c)
...
DAV:   2    -0.130259181375E+04    0.49896E-01   -0.25570E-01   596   0.157E+00    0.841E-01
DAV:   3    -0.130256833959E+04    0.23474E-01   -0.75757E-02   688   0.107E+00    0.401E-01
DAV:   4    -0.130256674236E+04    0.15972E-02   -0.32733E-02   720   0.664E-01    0.255E-01
DAV:   5    -0.130256638137E+04    0.36099E-03   -0.80759E-03   696   0.270E-01    0.118E-01
DAV:   6    -0.130256617602E+04    0.20535E-03   -0.14944E-03   632   0.149E-01    0.709E-02
DAV:   7    -0.130256609544E+04    0.80585E-04   -0.46025E-04   416   0.913E-02
   1 F= -.13025661E+04 E0= -.13025661E+04  d E =-.755256E-11

  free  energy   TOTEN  =     -1302.56609544 eV
  energy  without entropy=    -1302.56609544  energy(sigma->0) =    -1302.56609544
```

At this charge every ion could keep its nominal one. It started from PET-MAD's structure, slightly shaken. In 10 steps F fell by 0.04 eV, E0 ended at −1302.5661 eV, and the largest force ended at 0.033 eV/Å. Its electrons are even in number, and this run had no unpaired spins. The relaxation and the second sampling of k took 15 min of wall time on 16 CPU cores.

Its atoms are O 1 to 28, Sr 29 to 34, Ba 35 to 42, Hg 43 to 49 and Pb 50 to 56. These are the relaxed atoms nearest to the defect, and any others that moved far.

| Atom | From the defect (Å) | Offset x, y, z (Å) | Moved (Å) |
|---|---|---|---|
| Ba35 (the defect's) | 0.00 | 0.00 0.00 0.00 | 0.03 |
| O19 | 2.55 | −1.80 −0.02 −1.81 | 0.14 |
| O4 | 2.63 | 1.55 0.00 2.13 | 0.13 |
| O25 | 2.68 | −1.49 −2.04 0.90 | 0.19 |
| O1 | 2.69 | −1.49 2.04 0.90 | 0.19 |
| O2 | 2.75 | 1.57 2.00 −1.07 | 0.11 |
| O26 | 2.77 | 1.56 −2.01 −1.08 | 0.12 |
| Hg49 | 3.67 | −1.16 −1.98 2.87 | 0.10 |
| Hg43 | 3.68 | −1.16 1.98 2.87 | 0.11 |
| Hg46 | 3.80 | 1.18 1.95 −3.04 | 0.05 |
| Hg48 | 3.82 | 1.18 −1.96 −3.05 | 0.07 |
| Ba36 | 3.82 | 3.67 −0.02 −1.06 | 0.02 |
| Sr29 | 3.84 | 0.01 3.84 −0.01 | 0.03 |
| Sr34 | 3.84 | 0.01 −3.84 −0.03 | 0.03 |

VASP's levels round the last filled one were these, in eV.

```
 k-point     1 :       0.2300   -0.2300    0.4580
  band No.  band energies     occupation
    240       1.7786      2.00000
    241       1.8133      2.00000
    242       1.8545      2.00000
    243       1.9057      2.00000
    244       1.9255      2.00000
    245       1.9824      2.00000
    246       4.7605      0.00000
    247       4.8009      0.00000
    248       5.0370      0.00000
    249       5.0593      0.00000
    250       5.1211      0.00000
    251       5.2541      0.00000
```

The mean potential at the atoms differs from the perfect cell's so that −0.049 eV is added to each, and the perfect cell's highest filled level, 1.916 eV, is taken away. The shares are from VASP's projections on the atoms.

| Band | Level (eV) | Filling | Atoms spanned | Largest shares |
|---|---|---|---|---|
| 245 | 0.02 | 1.00 | 23.5 | O12 8%, O28 7%, O24 7% |
| 246 | 2.80 | 0.00 | 35.3 | Hg46 5%, Hg48 5%, Hg45 4% |

E_defect − E_perfect = −1302.5661 − (−1291.8194) = −10.747 eV.

With the second sampling of k the same atoms gave this.

```
   1 F= -.13027659E+04 E0= -.13027659E+04  d E =-.896246E-28
```

There the difference is −1302.7659 − (−1292.0116) = −10.754 eV. The error bar is √(0.008² + 0.001²), which is rounded to 0.01 eV.

Against the pure elements, with E_F = 0, E_f = −10.747 − (−26.193) + (−14.833) = 0.61 ± 0.01 eV. It becomes 0.61 − (−4.67) + (−4.98) = 0.30 eV when O-rich and 0.61 − (−4.17) + (−4.48) = 0.30 eV when O-poor.

##### Its transition levels

Its lowest states cross where E_F = (0.61 − (−0.32))/2 = 0.47 eV, from +2 to 0.

#### The Ba-on-Hg antisite, on site Hg1

##### Charge 0

VASP printed this energy after each step of the relaxation, in eV, and then these last iterations.

```
   1 F= -.12717388E+04 E0= -.12717388E+04  d E =-.881058E-45
   1 F= -.12717217E+04 E0= -.12717217E+04  d E =-.127172E+04
   2 F= -.12718310E+04 E0= -.12718310E+04  d E =-.127183E+04
   3 F= -.12718158E+04 E0= -.12718158E+04  d E =-.127182E+04
   4 F= -.12718459E+04 E0= -.12718459E+04  d E =-.127185E+04
   5 F= -.12718459E+04 E0= -.12718459E+04  d E =-.127185E+04
   6 F= -.12718497E+04 E0= -.12718497E+04  d E =-.127185E+04
   7 F= -.12718493E+04 E0= -.12718493E+04  d E =-.127185E+04
   8 F= -.12718515E+04 E0= -.12718515E+04  d E =-.127185E+04
   9 F= -.12718514E+04 E0= -.12718514E+04  d E =-.127185E+04
  10 F= -.12718525E+04 E0= -.12718525E+04  d E =-.127185E+04
   1 F= -.12718524E+04 E0= -.12718524E+04  d E =-.945162E-19
   1 F= -.12718531E+04 E0= -.12718531E+04  d E =-.269518E-16

       N       E                     dE             d eps       ncg     rms          rms(c)
...
DAV:   3    -0.127185400994E+04    0.84668E-01   -0.25954E-01   616   0.176E+00    0.569E-01
DAV:   4    -0.127185583494E+04   -0.18250E-02   -0.12731E-01   704   0.985E-01    0.481E-01
DAV:   5    -0.127185359877E+04    0.22362E-02   -0.41814E-02   656   0.565E-01    0.226E-01
DAV:   6    -0.127185334111E+04    0.25765E-03   -0.62269E-03   584   0.252E-01    0.158E-01
DAV:   7    -0.127185304877E+04    0.29235E-03   -0.35600E-03   496   0.163E-01    0.642E-02
DAV:   8    -0.127185306945E+04   -0.20680E-04   -0.10777E-03   560   0.908E-02
   1 F= -.12718531E+04 E0= -.12718531E+04  d E =-.269518E-16

  free  energy   TOTEN  =     -1271.85306945 eV
  energy  without entropy=    -1271.85306945  energy(sigma->0) =    -1271.85306945
```

At this charge every ion could keep its nominal one. It started from PET-MAD's structure, slightly shaken. In 13 steps F fell by 0.11 eV, E0 ended at −1271.8531 eV, and the largest force ended at 0.022 eV/Å. Its electrons are even in number, and this run had no unpaired spins. The relaxation and the second sampling of k took 14 min of wall time on 16 CPU cores.

Its atoms are O 1 to 28, Sr 29 to 35, Ba 36 to 43, Hg 44 to 49 and Pb 50 to 56. These are the relaxed atoms nearest to the defect, and any others that moved far.

| Atom | From the defect (Å) | Offset x, y, z (Å) | Moved (Å) |
|---|---|---|---|
| Ba37 (the defect's) | 0.00 | 0.00 0.00 0.00 | 0.58 |
| O1 | 2.42 | 0.32 0.02 −2.40 | 0.27 |
| O18 | 2.50 | 1.02 −0.06 2.28 | 0.46 |
| O15 | 2.85 | −2.02 1.78 0.94 | 0.30 |
| O23 | 2.87 | −2.04 −1.79 0.94 | 0.29 |
| Pb55 | 3.42 | −2.58 −1.92 −1.18 | 0.20 |
| Pb53 | 3.45 | −2.58 1.97 −1.17 | 0.20 |
| O8 | 3.48 | 2.87 1.82 −0.77 | 0.30 |
| O4 | 3.55 | 2.90 −1.89 −0.80 | 0.25 |
| Sr31 | 3.60 | −0.55 1.87 3.02 | 0.18 |
| Sr33 | 3.62 | −0.57 −1.94 3.00 | 0.15 |
| Hg44 | 3.81 | 0.49 3.78 −0.10 | 0.09 |
| Hg49 | 3.86 | 0.56 −3.82 −0.12 | 0.03 |
| Sr29 | 3.93 | 1.63 −1.86 −3.05 | 0.08 |

VASP's levels round the last filled one were these, in eV.

```
 k-point     1 :       0.2300   -0.2300    0.4580
  band No.  band energies     occupation
    239       1.8610      2.00000
    240       1.8727      2.00000
    241       1.9125      2.00000
    242       1.9532      2.00000
    243       1.9870      2.00000
    244       2.4919      2.00000
    245       4.7949      0.00000
    246       4.8986      0.00000
    247       5.0254      0.00000
    248       5.1618      0.00000
    249       5.1905      0.00000
    250       5.3050      0.00000
```

The mean potential at the atoms differs from the perfect cell's so that −0.122 eV is added to each, and the perfect cell's highest filled level, 1.916 eV, is taken away. The shares are from VASP's projections on the atoms.

| Band | Level (eV) | Filling | Atoms spanned | Largest shares |
|---|---|---|---|---|
| 244 | 0.45 | 1.00 | 5.1 | O18 33%, O1 23%, O19 13% |
| 245 | 2.76 | 0.00 | 24.7 | Hg47 10%, O17 7%, Hg45 7% |

E_defect − E_perfect = −1271.8531 − (−1291.8194) = 19.966 eV.

With the second sampling of k the same atoms gave this.

```
   1 F= -.12720681E+04 E0= -.12720681E+04  d E =-.103819E-22
```

There the difference is −1272.0681 − (−1292.0116) = 19.944 eV. The error bar is √(0.023² + 0.001²), which is rounded to 0.02 eV.

Against the pure elements, with E_F = 0, E_f = 19.966 − (−26.193) + (−49.056) = −2.90 ± 0.02 eV. It becomes −2.90 − (−4.67) + (0.06) = 1.83 eV when O-rich and −2.90 − (−4.17) + (0.06) = 1.33 eV when O-poor.

##### Its transition levels

Only charge 0 counts as a state of its own, so no level is found.

#### The Ba-on-Pb antisite, on site Pb1

##### Charge +2, started with one Pb oxidised by two

VASP printed this energy after each step of the relaxation, in eV, and then these last iterations.

```
   1 F= -.12644533E+04 E0= -.12644533E+04  d E =-.267178E-20
   1 F= -.12666285E+04 E0= -.12666285E+04  d E =-.126663E+04
   2 F= -.12677431E+04 E0= -.12677431E+04  d E =-.126774E+04
   3 F= -.12680590E+04 E0= -.12680590E+04  d E =-.126806E+04
   4 F= -.12683141E+04 E0= -.12683141E+04  d E =-.126831E+04
   5 F= -.12684746E+04 E0= -.12684746E+04  d E =-.126847E+04
   6 F= -.12686677E+04 E0= -.12686677E+04  d E =-.126867E+04
   7 F= -.12687078E+04 E0= -.12687078E+04  d E =-.126871E+04
   8 F= -.12688081E+04 E0= -.12688081E+04  d E =-.126881E+04
   9 F= -.12688593E+04 E0= -.12688593E+04  d E =-.126886E+04
  10 F= -.12689224E+04 E0= -.12689224E+04  d E =-.126892E+04
  11 F= -.12689388E+04 E0= -.12689388E+04  d E =-.126894E+04
  12 F= -.12689584E+04 E0= -.12689584E+04  d E =-.126896E+04
  13 F= -.12689650E+04 E0= -.12689650E+04  d E =-.126897E+04
  14 F= -.12689711E+04 E0= -.12689711E+04  d E =-.126897E+04
  15 F= -.12689744E+04 E0= -.12689744E+04  d E =-.126897E+04
  16 F= -.12689762E+04 E0= -.12689762E+04  d E =-.126898E+04
  17 F= -.12689773E+04 E0= -.12689773E+04  d E =-.126898E+04
  18 F= -.12689783E+04 E0= -.12689783E+04  d E =-.126898E+04
   1 F= -.12689793E+04 E0= -.12689793E+04  d E =-.276773E-37

       N       E                     dE             d eps       ncg     rms          rms(c)
...
DAV:   3    -0.126898058850E+04    0.83881E-01   -0.27432E-01   632   0.185E+00    0.657E-01
DAV:   4    -0.126898093738E+04   -0.34888E-03   -0.10585E-01   640   0.902E-01    0.467E-01
DAV:   5    -0.126897957381E+04    0.13636E-02   -0.21574E-02   688   0.401E-01    0.241E-01
DAV:   6    -0.126897941316E+04    0.16064E-03   -0.37283E-03   640   0.186E-01    0.152E-01
DAV:   7    -0.126897928175E+04    0.13141E-03   -0.11388E-03   624   0.112E-01    0.664E-02
DAV:   8    -0.126897929332E+04   -0.11574E-04   -0.54454E-04   456   0.816E-02
   1 F= -.12689793E+04 E0= -.12689793E+04  d E =-.276773E-37

  free  energy   TOTEN  =     -1268.97929332 eV
  energy  without entropy=    -1268.97929332  energy(sigma->0) =    -1268.97929332
```

It has 2 holes more than the nominal charges would give. It started from the atoms of charge 0, with that cation's neighbours drawn in. In 20 steps F fell by 4.53 eV, E0 ended at −1268.9793 eV, and the largest force ended at 0.053 eV/Å. Its electrons are even in number, and this run had no unpaired spins. The relaxation and the second sampling of k took 50 min of wall time on 16 CPU cores.

Its atoms are O 1 to 28, Sr 29 to 35, Ba 36 to 43, Hg 44 to 50 and Pb 51 to 56. These are the relaxed atoms nearest to the defect, and any others that moved far.

| Atom | From the defect (Å) | Offset x, y, z (Å) | Moved (Å) |
|---|---|---|---|
| Ba37 (the defect's) | 0.00 | 0.00 0.00 0.00 | 0.39 |
| O3 | 2.41 | 0.03 −0.15 2.41 | 0.04 |
| O4 | 2.64 | −1.13 −2.38 0.00 | 0.64 |
| O8 | 2.72 | −1.72 2.07 0.40 | 0.38 |
| O9 | 2.93 | 2.32 1.61 −0.78 | 0.29 |
| O2 | 2.94 | −1.36 −0.01 −2.61 | 0.19 |
| O17 | 3.02 | 1.95 −2.24 −0.56 | 0.68 |
| Hg46 | 3.45 | 2.75 1.71 1.19 | 0.09 |
| Ba38 | 3.64 | 0.80 1.90 −3.00 | 0.36 |
| Hg48 | 3.67 | 2.68 −2.13 1.34 | 0.22 |
| Ba36 | 3.70 | 0.63 −2.09 −2.98 | 0.29 |
| Pb51 | 3.80 | −0.31 3.78 0.24 | 0.19 |
| Sr30 | 3.83 | −2.96 1.74 −1.69 | 0.02 |
| Ba39 | 3.87 | −1.52 1.77 3.10 | 0.09 |
| Pb56 | 3.97 | 0.20 −3.97 0.15 | 0.41 |
| O27 | 4.54 | 0.38 −3.94 2.22 | 0.43 |
| O5 | 5.62 | 1.93 −5.26 −0.49 | 0.92 |
| O28 | 5.83 | −1.06 −5.73 0.07 | 0.59 |

VASP's levels round the last filled one were these, in eV.

```
 k-point     1 :       0.2300   -0.2300    0.4580
  band No.  band energies     occupation
    237       1.4911      2.00000
    238       1.5658      2.00000
    239       1.7510      2.00000
    240       1.7886      2.00000
    241       1.8778      2.00000
    242       2.0460      2.00000
    243       3.1723      0.00000
    244       4.5284      0.00000
    245       4.8014      0.00000
    246       4.9154      0.00000
    247       4.9775      0.00000
    248       5.0372      0.00000
```

The mean potential at the atoms differs from the perfect cell's so that +0.109 eV is added to each, and the perfect cell's highest filled level, 1.916 eV, is taken away. The shares are from VASP's projections on the atoms.

| Band | Level (eV) | Filling | Atoms spanned | Largest shares |
|---|---|---|---|---|
| 242 | 0.24 | 1.00 | 6.9 | O8 21%, Pb51 20%, O7 17% |
| 243 | 1.37 | 0.00 | 6.6 | Pb56 29%, O4 17%, O5 13% |

VASP's potentials at the atoms were these, in eV.

```
       1 -75.3692       2 -75.6988       3 -73.8882       4 -75.4890       5 -76.4764
       6 -75.5048       7 -74.3512       8 -74.4030       9 -75.5494      10 -75.5477
      11 -74.6106      12 -74.8208      13 -75.3300      14 -75.3779      15 -74.9130
      16 -74.9140      17 -75.9687      18 -75.5363      19 -74.5043      20 -74.7888
      21 -75.2632      22 -75.3657      23 -74.6525      24 -74.8820      25 -75.2819
      26 -75.4006      27 -75.3041      28 -75.4812      29 -40.6479      30 -40.8801
      31 -41.0954      32 -40.4377      33 -40.9862      34 -40.8055      35 -40.6058
      36 -40.5997      37 -40.7021      38 -41.0998      39 -40.2595      40 -40.3743
      41 -40.8259      42 -40.3436      43 -40.4172      44 -46.2658      45 -46.1671
      46 -46.1643      47 -46.3506      48 -46.0742      49 -46.0853      50 -46.2441
      51 -99.2945      52 -99.5784      53 -99.8748      54 -99.4816      55 -99.6368
      56-100.4317
```

The point-charge model gives +0.711 eV for the images. Beyond 4.93 Å the 30 far atoms' potentials differ from the model's by +0.208 V, with a scatter of 0.252 V. So E_corr = 0.711 − (+2)(0.208) = +0.294 eV.

E_defect − E_perfect = −1268.9793 − (−1291.8194) = 22.840 eV.

With the second sampling of k the same atoms gave this.

```
   1 F= -.12690947E+04 E0= -.12690947E+04  d E =-.686805E-17
```

There the difference is −1269.0947 − (−1292.0116) = 22.917 eV. The error bar is √(0.077² + 0.505² + 0.001²), which is rounded to 0.51 eV.

Against the pure elements, with E_F = 0, E_f = 22.840 + (0.294) − (−26.193) + (−55.900) + (+2)(1.495) = −3.58 ± 0.51 eV. It becomes −3.58 − (−4.67) + (−1.51) = −0.42 eV when O-rich and −3.58 − (−4.17) + (−1.01) = −0.42 eV when O-poor.

##### Charge 0

VASP printed this energy after each step of the relaxation, in eV, and then these last iterations.

```
   1 F= -.12645734E+04 E0= -.12645734E+04  d E =-.504754E-15
   1 F= -.12645466E+04 E0= -.12645466E+04  d E =-.126455E+04
   2 F= -.12646522E+04 E0= -.12646522E+04  d E =-.126465E+04
   3 F= -.12646506E+04 E0= -.12646506E+04  d E =-.126465E+04
   4 F= -.12646702E+04 E0= -.12646702E+04  d E =-.126467E+04
   5 F= -.12646687E+04 E0= -.12646687E+04  d E =-.126467E+04
   6 F= -.12646731E+04 E0= -.12646731E+04  d E =-.126467E+04
   7 F= -.12646722E+04 E0= -.12646722E+04  d E =-.126467E+04
   8 F= -.12646739E+04 E0= -.12646739E+04  d E =-.126467E+04
   1 F= -.12646733E+04 E0= -.12646733E+04  d E =-.601042E-11

       N       E                     dE             d eps       ncg     rms          rms(c)
...
DAV:   2    -0.126470206568E+04    0.67649E-01   -0.27744E-01   560   0.154E+00    0.935E-01
DAV:   3    -0.126467328688E+04    0.28779E-01   -0.10811E-01   648   0.123E+00    0.382E-01
DAV:   4    -0.126467375115E+04   -0.46427E-03   -0.34980E-02   688   0.580E-01    0.273E-01
DAV:   5    -0.126467340300E+04    0.34814E-03   -0.98984E-03   720   0.268E-01    0.136E-01
DAV:   6    -0.126467334380E+04    0.59207E-04   -0.13122E-03   592   0.117E-01    0.851E-02
DAV:   7    -0.126467328005E+04    0.63743E-04   -0.35989E-04   384   0.793E-02
   1 F= -.12646733E+04 E0= -.12646733E+04  d E =-.601042E-11

  free  energy   TOTEN  =     -1264.67328005 eV
  energy  without entropy=    -1264.67328005  energy(sigma->0) =    -1264.67328005
```

At this charge every ion could keep its nominal one. It started from PET-MAD's structure, slightly shaken. In 10 steps F fell by 0.10 eV, E0 ended at −1264.6733 eV, and the largest force ended at 0.049 eV/Å. Its electrons are even in number, and this run had no unpaired spins. The relaxation and the second sampling of k took 16 min of wall time on 16 CPU cores.

Its atoms are O 1 to 28, Sr 29 to 35, Ba 36 to 43, Hg 44 to 50 and Pb 51 to 56. These are the relaxed atoms nearest to the defect, and any others that moved far.

| Atom | From the defect (Å) | Offset x, y, z (Å) | Moved (Å) |
|---|---|---|---|
| Ba37 (the defect's) | 0.00 | 0.00 0.00 0.00 | 0.31 |
| O3 | 2.39 | 0.04 0.03 2.39 | 0.09 |
| O4 | 2.62 | −1.52 −2.11 0.27 | 0.19 |
| O8 | 2.62 | −1.53 2.11 0.27 | 0.24 |
| O2 | 3.01 | −1.39 0.00 −2.67 | 0.13 |
| O17 | 3.06 | 2.35 −1.79 −0.79 | 0.24 |
| O9 | 3.07 | 2.35 1.81 −0.78 | 0.22 |
| Hg46 | 3.55 | 2.77 1.89 1.18 | 0.06 |
| Ba38 | 3.58 | 0.66 1.99 −2.90 | 0.17 |
| Hg48 | 3.58 | 2.78 −1.93 1.18 | 0.05 |
| Ba36 | 3.60 | 0.66 −2.00 −2.92 | 0.17 |
| Ba41 | 3.85 | −1.53 −1.88 2.99 | 0.13 |
| Pb56 | 3.86 | −0.15 −3.86 0.16 | 0.10 |
| Ba39 | 3.88 | −1.55 1.90 3.00 | 0.10 |

VASP's levels round the last filled one were these, in eV.

```
 k-point     1 :       0.2300   -0.2300    0.4580
  band No.  band energies     occupation
    238       1.6309      2.00000
    239       1.6702      2.00000
    240       1.6910      2.00000
    241       1.7865      2.00000
    242       1.8635      2.00000
    243       1.9318      2.00000
    244       4.6134      0.00000
    245       4.8437      0.00000
    246       4.9092      0.00000
    247       4.9530      0.00000
    248       5.0320      0.00000
    249       5.0752      0.00000
```

The mean potential at the atoms differs from the perfect cell's so that +0.057 eV is added to each, and the perfect cell's highest filled level, 1.916 eV, is taken away. The shares are from VASP's projections on the atoms.

| Band | Level (eV) | Filling | Atoms spanned | Largest shares |
|---|---|---|---|---|
| 243 | 0.07 | 1.00 | 12.2 | Pb51 14%, O8 14%, O20 13% |
| 244 | 2.75 | 0.00 | 29.8 | Hg44 8%, O1 6%, Hg47 5% |

E_defect − E_perfect = −1264.6733 − (−1291.8194) = 27.146 eV.

With the second sampling of k the same atoms gave this.

```
   1 F= -.12648140E+04 E0= -.12648140E+04  d E =-.484941E-17
```

There the difference is −1264.8140 − (−1292.0116) = 27.198 eV. The error bar is √(0.051² + 0.002²), which is rounded to 0.05 eV.

Against the pure elements, with E_F = 0, E_f = 27.146 − (−26.193) + (−55.900) = −2.56 ± 0.05 eV. It becomes −2.56 − (−4.67) + (−1.51) = 0.60 eV when O-rich and −2.56 − (−4.17) + (−1.01) = 0.60 eV when O-poor.

##### Its transition levels

Its lowest states cross where E_F = (−2.56 − (−3.58))/2 = 0.51 eV, from +2 to 0.

#### The Sr vacancy, on site Sr1

##### Charge 0

VASP printed this energy after each step of the relaxation, in eV, and then these last iterations.

```
   1 F= -.12676763E+04 E0= -.12676763E+04  d E =-.206390E-05  mag=     0.0286
   1 F= -.12678574E+04 E0= -.12678574E+04  d E =-.126786E+04  mag=     0.0007
   2 F= -.12683963E+04 E0= -.12683963E+04  d E =-.126840E+04  mag=    -0.0014
   3 F= -.12683929E+04 E0= -.12683929E+04  d E =-.126839E+04  mag=     0.0011
   4 F= -.12685005E+04 E0= -.12685005E+04  d E =-.126850E+04  mag=    -0.0005
   5 F= -.12684976E+04 E0= -.12684976E+04  d E =-.126850E+04  mag=     0.0009
   6 F= -.12685296E+04 E0= -.12685296E+04  d E =-.126853E+04  mag=     0.0001
   7 F= -.12685284E+04 E0= -.12685284E+04  d E =-.126853E+04  mag=    -0.0004
   8 F= -.12685431E+04 E0= -.12685431E+04  d E =-.126854E+04  mag=    -0.0008
   9 F= -.12685458E+04 E0= -.12685458E+04  d E =-.126855E+04  mag=    -0.0005
  10 F= -.12685532E+04 E0= -.12685532E+04  d E =-.126855E+04  mag=     0.0001
  11 F= -.12685560E+04 E0= -.12685560E+04  d E =-.126856E+04  mag=     0.0000
  12 F= -.12685612E+04 E0= -.12685612E+04  d E =-.126856E+04  mag=    -0.0003
  13 F= -.12685604E+04 E0= -.12685604E+04  d E =-.126856E+04  mag=    -0.0008
  14 F= -.12685630E+04 E0= -.12685630E+04  d E =-.126856E+04  mag=    -0.0003
  15 F= -.12685622E+04 E0= -.12685622E+04  d E =-.126856E+04  mag=     0.0002
  16 F= -.12685629E+04 E0= -.12685629E+04  d E =-.126856E+04  mag=     0.0001
  17 F= -.12685629E+04 E0= -.12685629E+04  d E =-.126856E+04  mag=     0.0002
  18 F= -.12685640E+04 E0= -.12685640E+04  d E =-.126856E+04  mag=    -0.0000
   1 F= -.12685639E+04 E0= -.12685639E+04  d E =-.149228E-11  mag=     0.0000

       N       E                     dE             d eps       ncg     rms          rms(c)
...
DAV:   2    -0.126858316033E+04    0.45838E-01   -0.18991E-01  1168   0.148E+00    0.773E-01
DAV:   3    -0.126856471484E+04    0.18445E-01   -0.59232E-02  1272   0.101E+00    0.374E-01
DAV:   4    -0.126856421843E+04    0.49640E-03   -0.26284E-02  1424   0.569E-01    0.231E-01
DAV:   5    -0.126856391472E+04    0.30371E-03   -0.51123E-03  1408   0.206E-01    0.127E-01
DAV:   6    -0.126856390189E+04    0.12831E-04   -0.15888E-03  1120   0.108E-01    0.833E-02
DAV:   7    -0.126856385559E+04    0.46302E-04   -0.25825E-04   680   0.730E-02
   1 F= -.12685639E+04 E0= -.12685639E+04  d E =-.149228E-11  mag=     0.0000

  free  energy   TOTEN  =     -1268.56385559 eV
  energy  without entropy=    -1268.56385559  energy(sigma->0) =    -1268.56385559
```

It has 2 holes more than the nominal charges would give. It started from PET-MAD's structure, with the bonds round one or two ions bent to hold the extra charge, slightly shaken. In 20 steps F fell by 0.89 eV, E0 ended at −1268.5639 eV, and the largest force ended at 0.034 eV/Å. The cell's moment is 0.00 μB. The relaxation and the second sampling of k took 40 min of wall time on 16 CPU cores.

Its atoms are O 1 to 28, Sr 29 to 34, Ba 35 to 41, Hg 42 to 48 and Pb 49 to 55. These are the relaxed atoms nearest to the defect, and any others that moved far or hold much spin, with the moments that VASP found in their spheres.

| Atom | From the defect (Å) | Offset x, y, z (Å) | Moved (Å) | Moment (μB) |
|---|---|---|---|---|
| O19 | 2.49 | −1.71 −0.03 −1.81 | 0.07 | −0.01 |
| O4 | 2.59 | 1.42 0.12 2.16 | 0.18 | 0.21 |
| O2 | 2.96 | 1.69 2.19 −1.05 | 0.34 | 0.01 |
| O26 | 2.96 | 1.69 −2.20 −1.04 | 0.32 | 0.01 |
| O1 | 3.51 | −2.09 2.55 1.19 | 1.04 | 0.00 |
| Pb55 | 3.59 | 2.48 −1.74 1.93 | 0.37 | 0.14 |
| O25 | 3.63 | −2.13 −2.68 1.21 | 1.14 | −0.17 |
| Ba35 | 3.64 | 3.48 0.00 −1.07 | 0.19 | 0.00 |
| Sr29 | 3.69 | −0.02 3.69 0.09 | 0.16 | 0.00 |
| Hg45 | 3.77 | 1.18 2.00 −2.97 | 0.12 | 0.00 |
| Sr34 | 3.78 | −0.05 −3.78 0.00 | 0.08 | 0.00 |
| Hg47 | 3.81 | 1.20 −2.06 −2.98 | 0.14 | 0.00 |
| Ba38 | 3.85 | −3.19 1.85 −1.12 | 0.09 | 0.00 |
| Hg42 | 3.88 | −1.32 2.10 2.99 | 0.34 | 0.00 |
| Hg48 | 3.97 | −1.34 −2.20 3.03 | 0.42 | 0.00 |
| O28 | 4.08 | 1.04 −3.29 2.18 | 0.70 | 0.19 |
| O12 | 5.33 | −3.06 1.90 −3.93 | 0.17 | −0.23 |
| O27 | 5.37 | 3.13 −1.83 3.96 | 0.22 | 0.13 |
| Pb51 | 5.81 | −1.86 3.84 −3.95 | 0.07 | −0.16 |
| O24 | 6.02 | −5.35 −1.94 1.98 | 0.11 | −0.11 |

VASP's levels round the last filled one were these, in eV.

```
 spin component 1
 k-point     1 :       0.2300   -0.2300    0.4580
  band No.  band energies     occupation
    235       1.3660      1.00000
    236       1.4523      1.00000
    237       1.5345      1.00000
    238       1.5820      1.00000
    239       1.6419      1.00000
    240       1.6739      1.00000
    241       2.7402      0.00000
    242       4.5106      0.00000
    243       4.6807      0.00000
    244       4.8915      0.00000
    245       4.9600      0.00000
    246       5.0313      0.00000
 spin component 2
 k-point     1 :       0.2300   -0.2300    0.4580
  band No.  band energies     occupation
    235       1.4326      1.00000
    236       1.5535      1.00000
    237       1.5888      1.00000
    238       1.6298      1.00000
    239       1.6642      1.00000
    240       1.9609      1.00000
    241       2.1971      0.00000
    242       4.5044      0.00000
    243       4.6864      0.00000
    244       4.8940      0.00000
    245       4.9587      0.00000
    246       5.0302      0.00000
```

The mean potential at the atoms differs from the perfect cell's so that +0.255 eV is added to each, and the perfect cell's highest filled level, 1.916 eV, is taken away. The shares are from VASP's projections on the atoms.

| Spin | Band | Level (eV) | Filling | Atoms spanned | Largest shares |
|---|---|---|---|---|---|
| up | 240 | 0.01 | 1.00 | 13.4 | O20 18%, O19 10%, Pb53 9% |
| up | 241 | 1.08 | 0.00 | 6.2 | Pb51 25%, O12 22%, O25 17% |
| down | 240 | 0.30 | 1.00 | 8 | Pb51 23%, O12 16%, O25 14% |
| down | 241 | 0.54 | 0.00 | 6.4 | Pb55 24%, O4 20%, O28 19% |

E_defect − E_perfect = −1268.5639 − (−1291.8194) = 23.256 eV.

With the second sampling of k the same atoms gave this.

```
   1 F= -.12684635E+04 E0= -.12684613E+04  d E =-.434050E-02  mag=    -0.0000
```

There the difference is −1268.4613 − (−1292.0116) = 23.550 eV. The error bar is √(0.295² + 0.001²), which is rounded to 0.30 eV.

Against the pure elements, with E_F = 0, E_f = 23.256 + (−14.833) = 8.42 ± 0.30 eV. It becomes 8.42 + (−4.98) = 3.44 eV when O-rich and 8.42 + (−4.48) = 3.94 eV when O-poor.

##### Charge −1

VASP printed this energy after each step of the relaxation, in eV, and then these last iterations.

```
   1 F= -.12645974E+04 E0= -.12645964E+04  d E =-.202945E-02  mag=     0.9999
   1 F= -.12657160E+04 E0= -.12657151E+04  d E =-.126572E+04  mag=     0.9996
   2 F= -.12657501E+04 E0= -.12657501E+04  d E =-.126575E+04  mag=     0.9999
   3 F= -.12660397E+04 E0= -.12660391E+04  d E =-.126604E+04  mag=     0.9998
   4 F= -.12661197E+04 E0= -.12661197E+04  d E =-.126612E+04  mag=     1.0002
   5 F= -.12663179E+04 E0= -.12663179E+04  d E =-.126632E+04  mag=     1.0000
   6 F= -.12663687E+04 E0= -.12663687E+04  d E =-.126637E+04  mag=     1.0000
   7 F= -.12663861E+04 E0= -.12663861E+04  d E =-.126639E+04  mag=     0.9999
   8 F= -.12664211E+04 E0= -.12664211E+04  d E =-.126642E+04  mag=     1.0001
   9 F= -.12664250E+04 E0= -.12664250E+04  d E =-.126642E+04  mag=     1.0000
  10 F= -.12664343E+04 E0= -.12664343E+04  d E =-.126643E+04  mag=     0.9999
  11 F= -.12664347E+04 E0= -.12664347E+04  d E =-.126643E+04  mag=     0.9999
  12 F= -.12664384E+04 E0= -.12664384E+04  d E =-.126644E+04  mag=     1.0000
  13 F= -.12664379E+04 E0= -.12664379E+04  d E =-.126644E+04  mag=     1.0000
  14 F= -.12664393E+04 E0= -.12664393E+04  d E =-.126644E+04  mag=     1.0000
  15 F= -.12664380E+04 E0= -.12664380E+04  d E =-.126644E+04  mag=     1.0000
  16 F= -.12664395E+04 E0= -.12664395E+04  d E =-.126644E+04  mag=     1.0000
   1 F= -.12664387E+04 E0= -.12664387E+04  d E =-.639281E-42  mag=     1.0000

       N       E                     dE             d eps       ncg     rms          rms(c)
...
DAV:   3    -0.126643904755E+04    0.50452E-01   -0.16941E-01  1280   0.158E+00    0.518E-01
DAV:   4    -0.126644012624E+04   -0.10787E-02   -0.67570E-02  1352   0.765E-01    0.392E-01
DAV:   5    -0.126643896944E+04    0.11568E-02   -0.21319E-02  1416   0.389E-01    0.195E-01
DAV:   6    -0.126643879243E+04    0.17700E-03   -0.28775E-03  1184   0.174E-01    0.129E-01
DAV:   7    -0.126643862993E+04    0.16251E-03   -0.12606E-03   952   0.124E-01    0.477E-02
DAV:   8    -0.126643866846E+04   -0.38527E-04   -0.55869E-04   976   0.668E-02
   1 F= -.12664387E+04 E0= -.12664387E+04  d E =-.639281E-42  mag=     1.0000

  free  energy   TOTEN  =     -1266.43866846 eV
  energy  without entropy=    -1266.43866846  energy(sigma->0) =    -1266.43866846
```

It has 1 hole more than the nominal charges would give. It started from the perfect crystal's positions, with the bonds round one or two ions bent to hold the extra charge, slightly shaken. In 18 steps F fell by 1.84 eV, E0 ended at −1266.4387 eV, and the largest force ended at 0.054 eV/Å. The cell's moment is 1.00 μB. The relaxation and the second sampling of k took 31 min of wall time on 16 CPU cores.

Its atoms are O 1 to 28, Sr 29 to 34, Ba 35 to 41, Hg 42 to 48 and Pb 49 to 55. These are the relaxed atoms nearest to the defect, and any others that moved far or hold much spin, with the moments that VASP found in their spheres.

| Atom | From the defect (Å) | Offset x, y, z (Å) | Moved (Å) | Moment (μB) |
|---|---|---|---|---|
| O19 | 2.47 | −1.67 −0.05 −1.81 | 0.05 | 0.00 |
| O4 | 2.67 | 1.62 0.01 2.12 | 0.17 | 0.01 |
| O2 | 2.95 | 1.66 2.18 −1.08 | 0.33 | 0.00 |
| O26 | 2.99 | 1.69 −2.19 −1.13 | 0.34 | 0.00 |
| O25 | 3.21 | −1.83 −2.38 1.13 | 0.71 | 0.01 |
| Ba35 | 3.54 | 3.39 −0.02 −1.00 | 0.28 | 0.00 |
| O1 | 3.63 | −2.14 2.68 1.18 | 1.15 | 0.16 |
| Sr34 | 3.70 | −0.01 −3.70 −0.01 | 0.12 | 0.00 |
| Sr29 | 3.73 | −0.01 3.73 0.03 | 0.09 | 0.00 |
| Hg45 | 3.81 | 1.17 2.02 −3.02 | 0.12 | 0.00 |
| Ba38 | 3.84 | −3.17 1.83 −1.14 | 0.12 | 0.00 |
| Hg48 | 3.85 | −1.24 −2.07 3.00 | 0.26 | 0.00 |
| Ba40 | 3.85 | −3.18 −1.90 −1.05 | 0.06 | 0.00 |
| Hg47 | 3.87 | 1.20 −2.04 −3.06 | 0.13 | 0.00 |
| Hg42 | 3.93 | −1.37 2.18 2.98 | 0.42 | 0.00 |
| O28 | 4.58 | 1.51 −3.82 2.04 | 0.06 | 0.25 |
| O16 | 5.32 | 3.72 −0.01 −3.80 | 0.02 | 0.13 |
| Pb52 | 5.97 | −4.22 3.74 1.96 | 0.13 | 0.16 |

VASP's levels round the last filled one were these, in eV.

```
 spin component 1
 k-point     1 :       0.2300   -0.2300    0.4580
  band No.  band energies     occupation
    236       1.5545      1.00000
    237       1.6255      1.00000
    238       1.7001      1.00000
    239       1.7336      1.00000
    240       1.8129      1.00000
    241       1.8786      1.00000
    242       4.4582      0.00000
    243       4.6393      0.00000
    244       4.8523      0.00000
    245       4.9411      0.00000
    246       4.9873      0.00000
    247       5.0618      0.00000
 spin component 2
 k-point     1 :       0.2300   -0.2300    0.4580
  band No.  band energies     occupation
    235       1.4828      1.00000
    236       1.5992      1.00000
    237       1.6404      1.00000
    238       1.7233      1.00000
    239       1.7818      1.00000
    240       1.8682      1.00000
    241       2.5803      0.00000
    242       4.4816      0.00000
    243       4.6596      0.00000
    244       4.8615      0.00000
    245       4.9637      0.00000
    246       5.0006      0.00000
```

The mean potential at the atoms differs from the perfect cell's so that +0.228 eV is added to each, and the perfect cell's highest filled level, 1.916 eV, is taken away. The shares are from VASP's projections on the atoms.

| Spin | Band | Level (eV) | Filling | Atoms spanned | Largest shares |
|---|---|---|---|---|---|
| up | 240 | 0.13 | 1.00 | 19.2 | O19 10%, O12 9%, Pb52 8% |
| up | 241 | 0.19 | 1.00 | 13.9 | O12 16%, Pb51 12%, O25 10% |
| up | 242 | 2.77 | 0.00 | 17.8 | Hg42 15%, O1 8%, O18 8% |
| down | 240 | 0.18 | 1.00 | 10.8 | O12 18%, Pb51 15%, O25 13% |
| down | 241 | 0.89 | 0.00 | 6.3 | Pb52 25%, O28 23%, O1 15% |

VASP's potentials at the atoms were these, in eV.

```
       1 -76.1731       2 -75.3167       3 -74.7770       4 -74.8436       5 -75.3835
       6 -75.6180       7 -74.7802       8 -75.0246       9 -75.5618      10 -75.5968
      11 -74.8601      12 -74.8102      13 -75.3288      14 -75.6493      15 -75.1391
      16 -75.4945      17 -75.4943      18 -75.8057      19 -74.4500      20 -75.0213
      21 -75.3932      22 -75.6325      23 -74.8645      24 -75.1270      25 -75.4200
      26 -75.3304      27 -74.8357      28 -75.5088      29 -41.0907      30 -40.9748
      31 -40.8261      32 -40.8577      33 -40.9120      34 -40.9247      35 -40.9382
      36 -40.7528      37 -40.6690      38 -40.6594      39 -40.6786      40 -40.6255
      41 -40.5994      42 -46.5173      43 -46.2573      44 -46.4116      45 -46.1497
      46 -46.3444      47 -46.2110      48 -46.3137      49 -99.7962      50 -99.8581
      51 -99.8686      52-100.2506      53 -99.6914      54 -99.9688      55 -99.8781
```

The point-charge model gives +0.178 eV for the images. Beyond 4.93 Å the 32 far atoms' potentials differ from the model's by +0.178 V, with a scatter of 0.136 V. So E_corr = 0.178 − (−1)(0.178) = +0.356 eV.

E_defect − E_perfect = −1266.4387 − (−1291.8194) = 25.381 eV.

With the second sampling of k the same atoms gave this.

```
   1 F= -.12666093E+04 E0= -.12666093E+04  d E =-.523027E-11  mag=     1.0000
```

There the difference is −1266.6093 − (−1292.0116) = 25.402 eV. The error bar is √(0.022² + 0.136² + 0.002²), which is rounded to 0.14 eV.

Against the pure elements, with E_F = 0, E_f = 25.381 + (0.356) + (−14.833) + (−1)(1.495) = 9.41 ± 0.14 eV. It becomes 9.41 + (−4.98) = 4.43 eV when O-rich and 9.41 + (−4.48) = 4.93 eV when O-poor.

##### Charge −2

VASP printed this energy after each step of the relaxation, in eV, and then these last iterations.

```
   1 F= -.12628622E+04 E0= -.12628622E+04  d E =-.400765E-48
   1 F= -.12639403E+04 E0= -.12639403E+04  d E =-.126394E+04
   2 F= -.12640076E+04 E0= -.12640076E+04  d E =-.126401E+04
   3 F= -.12641550E+04 E0= -.12641550E+04  d E =-.126415E+04
   4 F= -.12641836E+04 E0= -.12641836E+04  d E =-.126418E+04
   5 F= -.12642703E+04 E0= -.12642703E+04  d E =-.126427E+04
   6 F= -.12642507E+04 E0= -.12642507E+04  d E =-.126425E+04
   7 F= -.12643070E+04 E0= -.12643070E+04  d E =-.126431E+04
   8 F= -.12643031E+04 E0= -.12643031E+04  d E =-.126430E+04
   9 F= -.12643169E+04 E0= -.12643169E+04  d E =-.126432E+04
  10 F= -.12643164E+04 E0= -.12643164E+04  d E =-.126432E+04
  11 F= -.12643215E+04 E0= -.12643215E+04  d E =-.126432E+04
  12 F= -.12643214E+04 E0= -.12643214E+04  d E =-.126432E+04
  13 F= -.12643238E+04 E0= -.12643238E+04  d E =-.126432E+04
  14 F= -.12643233E+04 E0= -.12643233E+04  d E =-.126432E+04
  15 F= -.12643245E+04 E0= -.12643245E+04  d E =-.126432E+04
   1 F= -.12643237E+04 E0= -.12643237E+04  d E =-.326826E-14

       N       E                     dE             d eps       ncg     rms          rms(c)
...
DAV:   3    -0.126432680213E+04    0.45351E-01   -0.14157E-01   648   0.152E+00    0.595E-01
DAV:   4    -0.126432508306E+04    0.17191E-02   -0.71402E-02   712   0.958E-01    0.395E-01
DAV:   5    -0.126432414944E+04    0.93362E-03   -0.18096E-02   680   0.405E-01    0.202E-01
DAV:   6    -0.126432384943E+04    0.30001E-03   -0.32199E-03   616   0.205E-01    0.123E-01
DAV:   7    -0.126432366113E+04    0.18829E-03   -0.14658E-03   632   0.143E-01    0.538E-02
DAV:   8    -0.126432368418E+04   -0.23051E-04   -0.68986E-04   488   0.876E-02
   1 F= -.12643237E+04 E0= -.12643237E+04  d E =-.326826E-14

  free  energy   TOTEN  =     -1264.32368418 eV
  energy  without entropy=    -1264.32368418  energy(sigma->0) =    -1264.32368418
```

At this charge every ion could keep its nominal one. It started from the perfect crystal's positions, slightly shaken. In 17 steps F fell by 1.46 eV, E0 ended at −1264.3237 eV, and the largest force ended at 0.052 eV/Å. Its electrons are even in number, and this run had no unpaired spins. The relaxation and the second sampling of k took 17 min of wall time on 16 CPU cores.

Its atoms are O 1 to 28, Sr 29 to 34, Ba 35 to 41, Hg 42 to 48 and Pb 49 to 55. These are the relaxed atoms nearest to the defect, and any others that moved far.

| Atom | From the defect (Å) | Offset x, y, z (Å) | Moved (Å) |
|---|---|---|---|
| O19 | 2.49 | −1.69 −0.05 −1.82 | 0.07 |
| O4 | 2.66 | 1.52 0.04 2.18 | 0.14 |
| O2 | 2.94 | 1.68 2.16 −1.08 | 0.31 |
| O26 | 2.98 | 1.68 −2.20 −1.12 | 0.34 |
| O1 | 3.22 | −1.84 2.41 1.07 | 0.73 |
| O25 | 3.25 | −1.88 −2.39 1.14 | 0.76 |
| Ba35 | 3.57 | 3.42 −0.02 −1.01 | 0.25 |
| Sr34 | 3.69 | −0.02 −3.69 0.03 | 0.14 |
| Sr29 | 3.70 | 0.01 3.70 0.03 | 0.11 |
| Hg42 | 3.78 | −1.23 2.05 2.92 | 0.22 |
| Ba38 | 3.81 | −3.15 1.86 −1.10 | 0.11 |
| Hg45 | 3.82 | 1.19 2.01 −3.02 | 0.11 |
| Hg48 | 3.83 | −1.23 −2.05 2.99 | 0.24 |
| Pb55 | 3.84 | 2.73 −1.87 1.94 | 0.09 |

VASP's levels round the last filled one were these, in eV.

```
 k-point     1 :       0.2300   -0.2300    0.4580
  band No.  band energies     occupation
    236       1.5929      2.00000
    237       1.6100      2.00000
    238       1.6909      2.00000
    239       1.7564      2.00000
    240       1.8172      2.00000
    241       1.8799      2.00000
    242       4.5277      0.00000
    243       4.6125      0.00000
    244       4.8326      0.00000
    245       4.8987      0.00000
    246       4.9852      0.00000
    247       5.0463      0.00000
```

The mean potential at the atoms differs from the perfect cell's so that +0.200 eV is added to each, and the perfect cell's highest filled level, 1.916 eV, is taken away. The shares are from VASP's projections on the atoms.

| Band | Level (eV) | Filling | Atoms spanned | Largest shares |
|---|---|---|---|---|
| 240 | 0.10 | 1.00 | 17.5 | O4 14%, O28 9%, Pb55 8% |
| 241 | 0.16 | 1.00 | 13.4 | O12 16%, Pb51 12%, O25 11% |
| 242 | 2.81 | 0.00 | 28.7 | Hg46 8%, Hg44 7%, O17 6% |

VASP's potentials at the atoms were these, in eV.

```
       1 -75.4481       2 -75.3209       3 -74.8243       4 -74.8637       5 -75.4587
       6 -75.5703       7 -74.8481       8 -75.1128       9 -75.5680      10 -75.6909
      11 -74.9194      12 -74.8026      13 -75.3934      14 -75.6702      15 -74.8447
      16 -75.1029      17 -75.4886      18 -75.7116      19 -74.5002      20 -75.0893
      21 -75.4454      22 -75.6880      23 -74.8632      24 -75.1122      25 -75.4079
      26 -75.3785      27 -74.7292      28 -74.8463      29 -40.9525      30 -40.9902
      31 -40.8817      32 -40.8980      33 -40.9570      34 -40.9477      35 -40.8475
      36 -40.5917      37 -40.7797      38 -40.6899      39 -40.6940      40 -40.6928
      41 -40.6770      42 -46.3705      43 -46.3646      44 -46.4618      45 -46.1783
      46 -46.3670      47 -46.2672      48 -46.2190      49 -99.8868      50 -99.9602
      51 -99.9254      52 -99.9717      53 -99.7549      54 -99.9457      55 -99.7518
```

The point-charge model gives +0.711 eV for the images. Beyond 4.93 Å the 32 far atoms' potentials differ from the model's by +0.109 V, with a scatter of 0.074 V. So E_corr = 0.711 − (−2)(0.109) = +0.929 eV.

E_defect − E_perfect = −1264.3237 − (−1291.8194) = 27.496 eV.

With the second sampling of k the same atoms gave this.

```
   1 F= -.12645177E+04 E0= -.12645177E+04  d E =-.603916E-11
```

There the difference is −1264.5177 − (−1292.0116) = 27.494 eV. The error bar is √(0.002² + 0.148² + 0.002²), which is rounded to 0.15 eV.

Against the pure elements, with E_F = 0, E_f = 27.496 + (0.929) + (−14.833) + (−2)(1.495) = 10.60 ± 0.15 eV. It becomes 10.60 + (−4.98) = 5.62 eV when O-rich and 10.60 + (−4.48) = 6.12 eV when O-poor.

##### Its transition levels

Its lowest states cross where E_F = (9.41 − (8.42))/1 = 0.99 eV, from 0 to −1 and E_F = (10.60 − (9.41))/1 = 1.19 eV, from −1 to −2.

#### The Sr interstitial, from void 5

##### Charge +2

VASP printed this energy after each step of the relaxation, in eV, and then these last iterations.

```
   1 F= -.13128091E+04 E0= -.13128091E+04  d E =-.934736E-08
   1 F= -.13137793E+04 E0= -.13137793E+04  d E =-.131378E+04
   2 F= -.13142240E+04 E0= -.13142240E+04  d E =-.131422E+04
   3 F= -.13143855E+04 E0= -.13143855E+04  d E =-.131439E+04
   4 F= -.13144690E+04 E0= -.13144690E+04  d E =-.131447E+04
   5 F= -.13145343E+04 E0= -.13145343E+04  d E =-.131453E+04
   6 F= -.13145545E+04 E0= -.13145545E+04  d E =-.131455E+04
   7 F= -.13145733E+04 E0= -.13145733E+04  d E =-.131457E+04
   8 F= -.13145797E+04 E0= -.13145797E+04  d E =-.131458E+04
   9 F= -.13145875E+04 E0= -.13145875E+04  d E =-.131459E+04
  10 F= -.13145898E+04 E0= -.13145898E+04  d E =-.131459E+04
  11 F= -.13145925E+04 E0= -.13145925E+04  d E =-.131459E+04
  12 F= -.13145940E+04 E0= -.13145940E+04  d E =-.131459E+04
  13 F= -.13145954E+04 E0= -.13145954E+04  d E =-.131460E+04
  14 F= -.13145962E+04 E0= -.13145962E+04  d E =-.131460E+04
  15 F= -.13145967E+04 E0= -.13145967E+04  d E =-.131460E+04
  16 F= -.13145970E+04 E0= -.13145970E+04  d E =-.131460E+04
   1 F= -.13145971E+04 E0= -.13145971E+04  d E =-.758382E-19

       N       E                     dE             d eps       ncg     rms          rms(c)
DAV:   1    -0.131463363741E+04   -0.13146E+04   -0.18765E+00   576   0.329E+00    0.104E+00
DAV:   2    -0.131460800783E+04    0.25630E-01   -0.11343E-01   584   0.975E-01    0.638E-01
DAV:   3    -0.131459661398E+04    0.11394E-01   -0.51306E-02   648   0.716E-01    0.245E-01
DAV:   4    -0.131459709541E+04   -0.48143E-03   -0.12610E-02   648   0.307E-01    0.182E-01
DAV:   5    -0.131459712222E+04   -0.26807E-04   -0.59574E-03   672   0.183E-01    0.107E-01
DAV:   6    -0.131459705723E+04    0.64989E-04   -0.70225E-04   472   0.884E-02
   1 F= -.13145971E+04 E0= -.13145971E+04  d E =-.758382E-19

  free  energy   TOTEN  =     -1314.59705723 eV
  energy  without entropy=    -1314.59705723  energy(sigma->0) =    -1314.59705723
```

At this charge every ion could keep its nominal one. It started from PET-MAD's structure, slightly shaken. In 18 steps F fell by 1.79 eV, E0 ended at −1314.5971 eV, and the largest force ended at 0.033 eV/Å. Its electrons are even in number, and this run had no unpaired spins. The relaxation and the second sampling of k took 19 min of wall time on 16 CPU cores.

Its atoms are O 1 to 28, Sr 29 to 36, Ba 37 to 43, Hg 44 to 50 and Pb 51 to 57. These are the relaxed atoms nearest to the defect, and any others that moved far.

| Atom | From the defect (Å) | Offset x, y, z (Å) | Moved (Å) |
|---|---|---|---|
| Sr36 (the defect's) | 0.00 | 0.00 0.00 0.00 |  |
| O1 | 2.45 | −0.21 1.74 −1.71 | 0.23 |
| O4 | 2.47 | 2.38 −0.20 −0.62 | 0.27 |
| O18 | 2.51 | 0.28 1.70 1.82 | 0.25 |
| O25 | 2.70 | −0.19 −1.95 −1.85 | 0.12 |
| O23 | 2.71 | −2.49 −0.09 1.06 | 0.34 |
| Hg50 | 2.90 | 0.04 −2.90 0.03 | 0.86 |
| Hg44 | 2.90 | −0.81 2.79 0.07 | 1.34 |
| O6 | 2.93 | 0.41 −2.13 1.97 | 0.11 |
| Sr29 | 3.24 | 1.28 −0.16 −2.97 | 0.19 |
| Pb56 | 3.33 | −3.17 −0.11 −1.02 | 0.28 |
| Sr33 | 3.35 | −1.08 −0.13 3.16 | 0.13 |
| Ba41 | 3.38 | 2.57 −0.18 2.19 | 0.18 |
| Pb51 | 4.29 | 3.87 1.66 −0.81 | 0.14 |
| O28 | 4.55 | 2.27 −3.90 −0.59 | 0.38 |
| Pb54 | 5.19 | −3.37 3.81 −1.06 | 0.49 |

These pairs are much closer than any of their kind in the perfect crystal: Hg–Sr at 2.90 Å, Hg–Sr at 2.90 Å, Hg–Pb at 2.98 Å and Hg–Hg at 2.99 Å.

VASP's levels round the last filled one were these, in eV.

```
 k-point     1 :       0.2300   -0.2300    0.4580
  band No.  band energies     occupation
    244       1.8141      2.00000
    245       1.8778      2.00000
    246       1.9507      2.00000
    247       1.9726      2.00000
    248       2.0393      2.00000
    249       2.0988      2.00000
    250       4.1358      0.00000
    251       4.2587      0.00000
    252       4.9497      0.00000
    253       5.0605      0.00000
    254       5.2297      0.00000
    255       5.2807      0.00000
```

The mean potential at the atoms differs from the perfect cell's so that −0.169 eV is added to each, and the perfect cell's highest filled level, 1.916 eV, is taken away. The shares are from VASP's projections on the atoms.

| Band | Level (eV) | Filling | Atoms spanned | Largest shares |
|---|---|---|---|---|
| 249 | 0.01 | 1.00 | 15 | O20 16%, O8 10%, O12 9% |
| 250 | 2.05 | 0.00 | 10.7 | Hg50 23%, O25 11%, O6 11% |
| 251 | 2.17 | 0.00 | 9.4 | Hg44 24%, O1 13%, O15 12% |

VASP's potentials at the atoms were these, in eV.

```
       1 -74.9553       2 -75.2223       3 -74.4185       4 -74.7774       5 -75.1624
       6 -74.9985       7 -74.4101       8 -74.5936       9 -75.0842      10 -75.1982
      11 -74.4796      12 -74.7108      13 -74.9504      14 -75.3064      15 -75.4014
      16 -74.9750      17 -75.1432      18 -74.2951      19 -74.4832      20 -74.5899
      21 -75.0388      22 -75.1830      23 -74.5213      24 -74.8008      25 -74.8623
      26 -75.3178      27 -74.4751      28 -75.1775      29 -40.6725      30 -40.4505
      31 -40.5687      32 -40.3448      33 -40.5421      34 -40.3412      35 -40.4839
      36 -41.1646      37 -40.6404      38 -40.4511      39 -40.1463      40 -40.3221
      41 -40.2912      42 -40.1641      43 -40.3967      44 -45.7558      45 -45.9935
      46 -45.8618      47 -45.8379      48 -45.8669      49 -45.8574      50 -45.6549
      51 -99.4210      52 -99.3305      53 -99.4818      54 -99.9023      55 -99.3962
      56 -99.6403      57 -99.5401
```

The point-charge model gives +0.711 eV for the images. Beyond 4.93 Å the 30 far atoms' potentials differ from the model's by −0.052 V, with a scatter of 0.111 V. So E_corr = 0.711 − (+2)(−0.052) = +0.814 eV.

E_defect − E_perfect = −1314.5971 − (−1291.8194) = −22.778 eV.

With the second sampling of k the same atoms gave this.

```
   1 F= -.13148071E+04 E0= -.13148071E+04  d E =-.414072E-44
```

There the difference is −1314.8072 − (−1292.0116) = −22.796 eV. The error bar is √(0.018² + 0.222² + 0.000²), which is rounded to 0.23 eV.

Against the pure elements, with E_F = 0, E_f = −22.778 + (0.814) − (−14.833) + (+2)(1.495) = −4.14 ± 0.23 eV. It becomes −4.14 − (−4.98) = 0.84 eV when O-rich and −4.14 − (−4.48) = 0.34 eV when O-poor.

##### Charge +1

VASP printed this energy after each step of the relaxation, in eV, and then these last iterations.

```
   1 F= -.13103121E+04 E0= -.13103121E+04  d E =-.209655E-30  mag=     0.9999
   1 F= -.13105551E+04 E0= -.13105551E+04  d E =-.131056E+04  mag=     1.0000
   2 F= -.13110064E+04 E0= -.13110064E+04  d E =-.131101E+04  mag=     1.0000
   3 F= -.13110062E+04 E0= -.13110062E+04  d E =-.131101E+04  mag=     1.0000
   4 F= -.13111283E+04 E0= -.13111283E+04  d E =-.131113E+04  mag=     1.0000
   5 F= -.13111282E+04 E0= -.13111282E+04  d E =-.131113E+04  mag=     1.0000
   6 F= -.13111495E+04 E0= -.13111495E+04  d E =-.131115E+04  mag=     1.0000
   7 F= -.13111489E+04 E0= -.13111489E+04  d E =-.131115E+04  mag=     1.0000
   8 F= -.13111581E+04 E0= -.13111581E+04  d E =-.131116E+04  mag=     1.0000
   9 F= -.13111585E+04 E0= -.13111585E+04  d E =-.131116E+04  mag=     1.0000
  10 F= -.13111618E+04 E0= -.13111618E+04  d E =-.131116E+04  mag=     1.0000
  11 F= -.13111615E+04 E0= -.13111615E+04  d E =-.131116E+04  mag=     1.0000
  12 F= -.13111634E+04 E0= -.13111634E+04  d E =-.131116E+04  mag=     1.0000
   1 F= -.13111634E+04 E0= -.13111634E+04  d E =-.151090E-17  mag=     1.0000

       N       E                     dE             d eps       ncg     rms          rms(c)
...
DAV:   2    -0.131119693996E+04    0.79154E-01   -0.33377E-01  1152   0.176E+00    0.115E+00
DAV:   3    -0.131116227717E+04    0.34663E-01   -0.12680E-01  1248   0.131E+00    0.466E-01
DAV:   4    -0.131116377821E+04   -0.15010E-02   -0.43512E-02  1376   0.585E-01    0.317E-01
DAV:   5    -0.131116348998E+04    0.28823E-03   -0.11859E-02  1440   0.296E-01    0.170E-01
DAV:   6    -0.131116348378E+04    0.62020E-05   -0.18058E-03  1184   0.132E-01    0.116E-01
DAV:   7    -0.131116339653E+04    0.87248E-04   -0.76597E-04   912   0.896E-02
   1 F= -.13111634E+04 E0= -.13111634E+04  d E =-.151090E-17  mag=     1.0000

  free  energy   TOTEN  =     -1311.16339653 eV
  energy  without entropy=    -1311.16339653  energy(sigma->0) =    -1311.16339653
```

It has 1 electron more than the nominal charges would give. It started from PET-MAD's structure, with the bonds round one or two ions bent to hold the extra charge, slightly shaken. In 14 steps F fell by 0.85 eV, E0 ended at −1311.1634 eV, and the largest force ended at 0.032 eV/Å. The cell's moment is 1.00 μB. The relaxation and the second sampling of k took 22 min of wall time on 16 CPU cores.

Its atoms are O 1 to 28, Sr 29 to 36, Ba 37 to 43, Hg 44 to 50 and Pb 51 to 57. These are the relaxed atoms nearest to the defect, and any others that moved far or hold much spin, with the moments that VASP found in their spheres.

| Atom | From the defect (Å) | Offset x, y, z (Å) | Moved (Å) | Moment (μB) |
|---|---|---|---|---|
| Sr36 (the defect's) | 0.00 | 0.00 0.00 0.00 |  | −0.01 |
| O1 | 2.40 | −0.03 1.55 −1.84 | 0.16 | 0.15 |
| O18 | 2.49 | 0.51 1.54 1.89 | 0.25 | 0.17 |
| O4 | 2.54 | 2.46 −0.29 −0.55 | 0.35 | 0.00 |
| O23 | 2.63 | −2.37 −0.23 1.12 | 0.31 | 0.00 |
| O25 | 2.79 | −0.01 −2.09 −1.85 | 0.06 | 0.00 |
| Hg50 | 2.90 | 0.30 −2.89 0.05 | 0.78 | 0.00 |
| Hg44 | 2.91 | −0.05 2.91 0.03 | 1.25 | 0.21 |
| O6 | 3.06 | 0.54 −2.23 2.02 | 0.13 | 0.00 |
| Pb56 | 3.23 | −3.08 −0.24 −0.95 | 0.33 | 0.00 |
| Sr29 | 3.27 | 1.42 −0.24 −2.94 | 0.20 | 0.00 |
| Sr33 | 3.33 | −0.92 −0.21 3.19 | 0.11 | 0.00 |
| Ba41 | 3.49 | 2.68 −0.26 2.22 | 0.16 | 0.00 |
| Pb51 | 4.32 | 3.97 1.56 −0.74 | 0.20 | 0.00 |

These pairs are much closer than any of their kind in the perfect crystal: Hg–Hg at 2.81 Å, Hg–Sr at 2.90 Å, Hg–Sr at 2.91 Å and Hg–Hg at 3.10 Å.

VASP's levels round the last filled one were these, in eV.

```
 spin component 1
 k-point     1 :       0.2300   -0.2300    0.4580
  band No.  band energies     occupation
    245       1.8180      1.00000
    246       1.9098      1.00000
    247       1.9280      1.00000
    248       1.9740      1.00000
    249       2.0239      1.00000
    250       2.9353      1.00000
    251       4.2705      0.00000
    252       4.8688      0.00000
    253       5.0115      0.00000
    254       5.2006      0.00000
    255       5.2706      0.00000
    256       5.3668      0.00000
 spin component 2
 k-point     1 :       0.2300   -0.2300    0.4580
  band No.  band energies     occupation
    244       1.8160      1.00000
    245       1.8382      1.00000
    246       1.9226      1.00000
    247       1.9662      1.00000
    248       2.0130      1.00000
    249       2.0493      1.00000
    250       3.5493      0.00000
    251       4.2763      0.00000
    252       4.8956      0.00000
    253       5.0378      0.00000
    254       5.2247      0.00000
    255       5.2860      0.00000
```

The mean potential at the atoms differs from the perfect cell's so that −0.185 eV is added to each, and the perfect cell's highest filled level, 1.916 eV, is taken away. The shares are from VASP's projections on the atoms.

| Spin | Band | Level (eV) | Filling | Atoms spanned | Largest shares |
|---|---|---|---|---|---|
| up | 250 | 0.83 | 1.00 | 6.9 | Hg44 30%, O18 14%, O1 13% |
| up | 251 | 2.17 | 0.00 | 7 | Hg50 30%, O25 15%, O6 15% |
| down | 249 | −0.05 | 1.00 | 15.5 | O12 14%, O20 12%, Pb55 11% |
| down | 250 | 1.45 | 0.00 | 6.7 | Hg44 30%, O18 16%, O1 15% |
| down | 251 | 2.17 | 0.00 | 6.9 | Hg50 30%, O25 15%, O6 14% |

VASP's potentials at the atoms were these, in eV.

```
       1 -74.4053       2 -75.2615       3 -74.4984       4 -74.7675       5 -75.0818
       6 -75.1231       7 -74.5281       8 -74.7432       9 -75.0535      10 -75.1613
      11 -74.5099      12 -74.7255      13 -75.0715      14 -75.2408      15 -74.5618
      16 -74.9239      17 -75.1466      18 -74.3599      19 -74.5215      20 -74.6872
      21 -75.0654      22 -75.2392      23 -74.4773      24 -74.8555      25 -74.9847
      26 -75.2912      27 -74.4871      28 -75.0370      29 -40.5425      30 -40.5713
      31 -40.5840      32 -40.4311      33 -40.5032      34 -40.3331      35 -40.4945
      36 -41.1409      37 -40.4402      38 -40.1908      39 -40.3244      40 -40.2705
      41 -40.2446      42 -40.2419      43 -40.4138      44 -45.2933      45 -45.9236
      46 -45.8479      47 -45.9312      48 -45.9282      49 -45.8743      50 -45.8280
      51 -99.5412      52 -99.4789      53 -99.5534      54 -99.6870      55 -99.4839
      56 -99.6510      57 -99.5647
```

The point-charge model gives +0.178 eV for the images. Beyond 4.93 Å the 26 far atoms' potentials differ from the model's by −0.120 V, with a scatter of 0.050 V. So E_corr = 0.178 − (+1)(−0.120) = +0.297 eV.

E_defect − E_perfect = −1311.1634 − (−1291.8194) = −19.344 eV.

With the second sampling of k the same atoms gave this.

```
   1 F= -.13113541E+04 E0= -.13113541E+04  d E =-.424412E-21  mag=     1.0000
```

There the difference is −1311.3541 − (−1292.0116) = −19.343 eV. The error bar is √(0.002² + 0.050² + 0.001²), which is rounded to 0.05 eV.

Against the pure elements, with E_F = 0, E_f = −19.344 + (0.297) − (−14.833) + (+1)(1.495) = −2.72 ± 0.05 eV. It becomes −2.72 − (−4.98) = 2.26 eV when O-rich and −2.72 − (−4.48) = 1.76 eV when O-poor.

##### Charge 0

VASP printed this energy after each step of the relaxation, in eV, and then these last iterations.

```
   1 F= -.13077488E+04 E0= -.13077488E+04  d E =-.107114E-45
   1 F= -.13078482E+04 E0= -.13078482E+04  d E =-.130785E+04
   2 F= -.13079223E+04 E0= -.13079223E+04  d E =-.130792E+04
   3 F= -.13079443E+04 E0= -.13079443E+04  d E =-.130794E+04
   4 F= -.13079619E+04 E0= -.13079619E+04  d E =-.130796E+04
   5 F= -.13079713E+04 E0= -.13079713E+04  d E =-.130797E+04
   6 F= -.13079764E+04 E0= -.13079764E+04  d E =-.130798E+04
   7 F= -.13079790E+04 E0= -.13079790E+04  d E =-.130798E+04
   8 F= -.13079810E+04 E0= -.13079810E+04  d E =-.130798E+04
   9 F= -.13079819E+04 E0= -.13079819E+04  d E =-.130798E+04
  10 F= -.13079826E+04 E0= -.13079826E+04  d E =-.130798E+04
  11 F= -.13079829E+04 E0= -.13079829E+04  d E =-.130798E+04
  12 F= -.13079833E+04 E0= -.13079833E+04  d E =-.130798E+04
   1 F= -.13079835E+04 E0= -.13079835E+04  d E =-.102519E-37

       N       E                     dE             d eps       ncg     rms          rms(c)
DAV:   1    -0.130802005089E+04   -0.13080E+04   -0.16660E+00   584   0.320E+00    0.110E+00
DAV:   2    -0.130799510011E+04    0.24951E-01   -0.12046E-01   568   0.101E+00    0.654E-01
DAV:   3    -0.130798371433E+04    0.11386E-01   -0.38590E-02   664   0.699E-01    0.278E-01
DAV:   4    -0.130798372845E+04   -0.14123E-04   -0.15810E-02   688   0.363E-01    0.197E-01
DAV:   5    -0.130798352776E+04    0.20069E-03   -0.40666E-03   696   0.174E-01    0.105E-01
DAV:   6    -0.130798347984E+04    0.47919E-04   -0.63250E-04   480   0.838E-02
   1 F= -.13079835E+04 E0= -.13079835E+04  d E =-.102519E-37

  free  energy   TOTEN  =     -1307.98347984 eV
  energy  without entropy=    -1307.98347984  energy(sigma->0) =    -1307.98347984
```

It has 2 electrons more than the nominal charges would give. It started from PET-MAD's structure, slightly shaken. In 14 steps F fell by 0.23 eV, E0 ended at −1307.9835 eV, and the largest force ended at 0.020 eV/Å. Its electrons are even in number, and this run had no unpaired spins. The relaxation and the second sampling of k took 15 min of wall time on 16 CPU cores.

Its atoms are O 1 to 28, Sr 29 to 36, Ba 37 to 43, Hg 44 to 50 and Pb 51 to 57. These are the relaxed atoms nearest to the defect, and any others that moved far.

| Atom | From the defect (Å) | Offset x, y, z (Å) | Moved (Å) |
|---|---|---|---|
| Sr36 (the defect's) | 0.00 | 0.00 0.00 0.00 |  |
| O1 | 2.36 | −0.09 1.19 −2.03 | 0.22 |
| O18 | 2.42 | 0.55 1.16 2.05 | 0.22 |
| O4 | 2.53 | 2.39 −0.61 −0.59 | 0.35 |
| O23 | 2.67 | −2.40 −0.52 1.06 | 0.36 |
| Hg44 | 2.89 | −0.32 2.87 −0.15 | 1.57 |
| Hg50 | 2.97 | 0.17 −2.96 0.03 | 0.53 |
| O25 | 3.12 | −0.09 −2.46 −1.92 | 0.05 |
| O6 | 3.30 | 0.47 −2.57 2.02 | 0.14 |
| Pb56 | 3.31 | −3.10 −0.56 −1.00 | 0.28 |
| Sr33 | 3.32 | −0.94 −0.53 3.14 | 0.12 |
| Sr29 | 3.32 | 1.31 −0.58 −2.99 | 0.21 |
| Ba41 | 3.48 | 2.64 −0.61 2.18 | 0.18 |
| Pb51 | 4.20 | 3.95 1.19 −0.81 | 0.20 |
| Pb54 | 4.66 | −3.21 3.28 −0.81 | 0.33 |
| O28 | 4.97 | 2.40 −4.31 −0.59 | 0.33 |
| Hg45 | 5.60 | 0.14 5.60 0.07 | 0.41 |

These pairs are much closer than any of their kind in the perfect crystal: Hg–Hg at 2.77 Å, Hg–Sr at 2.89 Å, Hg–Sr at 2.97 Å and Hg–Pb at 2.99 Å.

VASP's levels round the last filled one were these, in eV.

```
 k-point     1 :       0.2300   -0.2300    0.4580
  band No.  band energies     occupation
    245       1.8759      2.00000
    246       1.9447      2.00000
    247       1.9779      2.00000
    248       2.0144      2.00000
    249       2.1375      2.00000
    250       2.8368      2.00000
    251       4.6575      0.00000
    252       4.7785      0.00000
    253       5.0230      0.00000
    254       5.1216      0.00000
    255       5.2119      0.00000
    256       5.2983      0.00000
```

The mean potential at the atoms differs from the perfect cell's so that −0.206 eV is added to each, and the perfect cell's highest filled level, 1.916 eV, is taken away. The shares are from VASP's projections on the atoms.

| Band | Level (eV) | Filling | Atoms spanned | Largest shares |
|---|---|---|---|---|
| 250 | 0.71 | 1.00 | 7 | Hg44 25%, O1 20%, O18 18% |
| 251 | 2.54 | 0.00 | 11.8 | Hg50 21%, O25 12%, O6 10% |
| 252 | 2.66 | 0.00 | 22.7 | Hg45 10%, Hg48 9%, O17 6% |

E_defect − E_perfect = −1307.9835 − (−1291.8194) = −16.164 eV.

With the second sampling of k the same atoms gave this.

```
   1 F= -.13081353E+04 E0= -.13081353E+04  d E =-.642130E-39
```

There the difference is −1308.1353 − (−1292.0116) = −16.124 eV. The error bar is √(0.040² + 0.000²), which is rounded to 0.04 eV.

Against the pure elements, with E_F = 0, E_f = −16.164 − (−14.833) = −1.33 ± 0.04 eV. It becomes −1.33 − (−4.98) = 3.65 eV when O-rich and −1.33 − (−4.48) = 3.15 eV when O-poor.

##### Its transition levels

Its lowest states cross where E_F = (−1.33 − (−4.14))/2 = 1.40 eV, from +2 to 0.

#### The Sr-on-Ba antisite, on site Ba1

##### Charge +2, started with one Pb oxidised by two

VASP printed this energy after each step of the relaxation, in eV, and then these last iterations.

```
   1 F= -.12794426E+04 E0= -.12794426E+04  d E =-.772896E-27
   1 F= -.12819424E+04 E0= -.12819424E+04  d E =-.128194E+04
   2 F= -.12831086E+04 E0= -.12831086E+04  d E =-.128311E+04
   3 F= -.12836572E+04 E0= -.12836572E+04  d E =-.128366E+04
   4 F= -.12838693E+04 E0= -.12838693E+04  d E =-.128387E+04
   5 F= -.12838448E+04 E0= -.12838448E+04  d E =-.128384E+04
   6 F= -.12842984E+04 E0= -.12842984E+04  d E =-.128430E+04
   7 F= -.12843282E+04 E0= -.12843282E+04  d E =-.128433E+04
   8 F= -.12844858E+04 E0= -.12844858E+04  d E =-.128449E+04
   9 F= -.12845002E+04 E0= -.12845002E+04  d E =-.128450E+04
  10 F= -.12846275E+04 E0= -.12846275E+04  d E =-.128463E+04
  11 F= -.12846457E+04 E0= -.12846457E+04  d E =-.128465E+04
  12 F= -.12847025E+04 E0= -.12847025E+04  d E =-.128470E+04
  13 F= -.12846958E+04 E0= -.12846958E+04  d E =-.128470E+04
  14 F= -.12847293E+04 E0= -.12847293E+04  d E =-.128473E+04
  15 F= -.12847217E+04 E0= -.12847217E+04  d E =-.128472E+04
  16 F= -.12847368E+04 E0= -.12847368E+04  d E =-.128474E+04
  17 F= -.12847349E+04 E0= -.12847349E+04  d E =-.128473E+04
  18 F= -.12847386E+04 E0= -.12847386E+04  d E =-.128474E+04
   1 F= -.12847377E+04 E0= -.12847377E+04  d E =-.117444E-45

       N       E                     dE             d eps       ncg     rms          rms(c)
...
DAV:   3    -0.128473719905E+04    0.89942E-01   -0.39055E-01   664   0.229E+00    0.822E-01
DAV:   4    -0.128473924624E+04   -0.20472E-02   -0.11249E-01   648   0.100E+00    0.555E-01
DAV:   5    -0.128473830090E+04    0.94534E-03   -0.45847E-02   696   0.524E-01    0.314E-01
DAV:   6    -0.128473777776E+04    0.52314E-03   -0.58176E-03   672   0.263E-01    0.177E-01
DAV:   7    -0.128473768054E+04    0.97222E-04   -0.23605E-03   616   0.169E-01    0.831E-02
DAV:   8    -0.128473768997E+04   -0.94364E-05   -0.62941E-04   488   0.776E-02
   1 F= -.12847377E+04 E0= -.12847377E+04  d E =-.117444E-45

  free  energy   TOTEN  =     -1284.73768997 eV
  energy  without entropy=    -1284.73768997  energy(sigma->0) =    -1284.73768997
```

It has 2 holes more than the nominal charges would give. It started from the atoms of charge 0, with that cation's neighbours drawn in. In 20 steps F fell by 5.30 eV, E0 ended at −1284.7377 eV, and the largest force ended at 0.067 eV/Å. Its electrons are even in number, and this run had no unpaired spins. The relaxation and the second sampling of k took 24 min of wall time on 16 CPU cores.

Its atoms are O 1 to 28, Sr 29 to 36, Ba 37 to 42, Hg 43 to 49 and Pb 50 to 56. These are the relaxed atoms nearest to the defect, and any others that moved far.

| Atom | From the defect (Å) | Offset x, y, z (Å) | Moved (Å) |
|---|---|---|---|
| Sr30 (the defect's) | 0.00 | 0.00 0.00 0.00 | 0.20 |
| O15 | 2.39 | 1.40 1.82 −0.66 | 0.15 |
| O17 | 2.51 | 1.60 0.01 1.93 | 0.16 |
| O23 | 2.54 | 1.66 −1.79 −0.71 | 0.26 |
| O26 | 2.86 | −2.23 −1.78 0.16 | 0.10 |
| O16 | 2.86 | 0.21 −0.13 −2.85 | 0.42 |
| O2 | 2.92 | −2.27 1.82 0.20 | 0.16 |
| Pb55 | 3.67 | 1.54 −1.81 −2.79 | 0.30 |
| Hg46 | 3.67 | −2.60 1.87 −1.79 | 0.13 |
| Hg48 | 3.67 | −2.62 −1.82 −1.82 | 0.06 |
| Pb53 | 3.68 | 1.34 2.01 −2.78 | 0.12 |
| Ba42 | 3.71 | −0.05 −3.71 0.01 | 0.16 |
| Pb56 | 3.74 | −1.08 −1.81 3.08 | 0.08 |
| Pb50 | 3.77 | −1.09 1.87 3.09 | 0.11 |
| O24 | 4.64 | 0.33 −3.57 −2.94 | 0.55 |
| O1 | 4.79 | 3.24 −0.36 −3.51 | 0.91 |
| O25 | 5.80 | 3.32 −3.23 −3.48 | 0.90 |

VASP's levels round the last filled one were these, in eV.

```
 k-point     1 :       0.2300   -0.2300    0.4580
  band No.  band energies     occupation
    239       1.6281      2.00000
    240       1.7136      2.00000
    241       1.8445      2.00000
    242       1.8519      2.00000
    243       1.9292      2.00000
    244       1.9854      2.00000
    245       3.1999      0.00000
    246       4.6023      0.00000
    247       4.7562      0.00000
    248       4.8854      0.00000
    249       5.0092      0.00000
    250       5.1160      0.00000
```

The mean potential at the atoms differs from the perfect cell's so that +0.084 eV is added to each, and the perfect cell's highest filled level, 1.916 eV, is taken away. The shares are from VASP's projections on the atoms.

| Band | Level (eV) | Filling | Atoms spanned | Largest shares |
|---|---|---|---|---|
| 244 | 0.15 | 1.00 | 14.6 | O4 16%, O8 10%, O28 9% |
| 245 | 1.37 | 0.00 | 6.9 | Pb55 29%, O24 13%, O16 13% |

VASP's potentials at the atoms were these, in eV.

```
       1 -76.1929       2 -75.5010       3 -74.4470       4 -74.7346       5 -75.3296
       6 -75.5814       7 -74.5389       8 -74.7417       9 -75.2510      10 -75.2897
      11 -74.8280      12 -74.7929      13 -75.3006      14 -75.5071      15 -74.7087
      16 -75.5025      17 -75.2509      18 -75.4491      19 -74.5328      20 -74.8012
      21 -75.1981      22 -75.3563      23 -75.2403      24 -75.5073      25 -76.1189
      26 -75.5213      27 -74.4318      28 -74.7405      29 -41.0282      30 -41.5066
      31 -41.1398      32 -40.5778      33 -40.6165      34 -40.6914      35 -40.5742
      36 -40.9761      37 -40.3469      38 -40.3062      39 -40.4863      40 -40.3066
      41 -40.3444      42 -40.8849      43 -46.1868      44 -46.0363      45 -46.1762
      46 -46.1352      47 -46.0639      48 -46.1233      49 -46.2358      50 -99.4539
      51 -99.5374      52 -99.8030      53 -99.7367      54 -99.5182      55-100.3614
      56 -99.4415
```

The point-charge model gives +0.711 eV for the images. Beyond 4.93 Å the 29 far atoms' potentials differ from the model's by +0.147 V, with a scatter of 0.219 V. So E_corr = 0.711 − (+2)(0.147) = +0.417 eV.

E_defect − E_perfect = −1284.7377 − (−1291.8194) = 7.082 eV.

With the second sampling of k the same atoms gave this.

```
   1 F= -.12848634E+04 E0= -.12848634E+04  d E =-.541499E-14
```

There the difference is −1284.8634 − (−1292.0116) = 7.148 eV. The error bar is √(0.067² + 0.438² + 0.003²), which is rounded to 0.45 eV.

Against the pure elements, with E_F = 0, E_f = 7.082 + (0.417) + (−26.193) − (−14.833) + (+2)(1.495) = −0.87 ± 0.45 eV. It becomes −0.87 + (−4.67) − (−4.98) = −0.56 eV when O-rich and −0.87 + (−4.17) − (−4.48) = −0.56 eV when O-poor.

##### Charge 0

VASP printed this energy after each step of the relaxation, in eV, and then these last iterations.

```
   1 F= -.12807818E+04 E0= -.12807818E+04  d E =-.105471E-28
   1 F= -.12807876E+04 E0= -.12807876E+04  d E =-.128079E+04
   2 F= -.12808167E+04 E0= -.12808167E+04  d E =-.128082E+04
   3 F= -.12808122E+04 E0= -.12808122E+04  d E =-.128081E+04
   4 F= -.12808254E+04 E0= -.12808254E+04  d E =-.128083E+04
   5 F= -.12808237E+04 E0= -.12808237E+04  d E =-.128082E+04
   6 F= -.12808265E+04 E0= -.12808265E+04  d E =-.128083E+04
   1 F= -.12808258E+04 E0= -.12808258E+04  d E =-.716188E-11
   1 F= -.12808267E+04 E0= -.12808267E+04  d E =-.423467E-11

       N       E                     dE             d eps       ncg     rms          rms(c)
...
DAV:   2    -0.128084105637E+04    0.43130E-01   -0.17081E-01   592   0.117E+00    0.724E-01
DAV:   3    -0.128082635477E+04    0.14702E-01   -0.10032E-01   744   0.111E+00    0.331E-01
DAV:   4    -0.128082708955E+04   -0.73478E-03   -0.19986E-02   656   0.400E-01    0.256E-01
DAV:   5    -0.128082683059E+04    0.25896E-03   -0.93946E-03   664   0.236E-01    0.134E-01
DAV:   6    -0.128082676313E+04    0.67462E-04   -0.11906E-03   544   0.110E-01    0.759E-02
DAV:   7    -0.128082673421E+04    0.28924E-04   -0.36735E-04   424   0.913E-02
   1 F= -.12808267E+04 E0= -.12808267E+04  d E =-.423467E-11

  free  energy   TOTEN  =     -1280.82673421 eV
  energy  without entropy=    -1280.82673421  energy(sigma->0) =    -1280.82673421
```

At this charge every ion could keep its nominal one. It started from PET-MAD's structure, slightly shaken. In 9 steps F fell by 0.04 eV, E0 ended at −1280.8267 eV, and the largest force ended at 0.015 eV/Å. Its electrons are even in number, and this run had no unpaired spins. The relaxation and the second sampling of k took 25 min of wall time on 16 CPU cores.

Its atoms are O 1 to 28, Sr 29 to 36, Ba 37 to 42, Hg 43 to 49 and Pb 50 to 56. These are the relaxed atoms nearest to the defect, and any others that moved far.

| Atom | From the defect (Å) | Offset x, y, z (Å) | Moved (Å) |
|---|---|---|---|
| Sr30 (the defect's) | 0.00 | 0.00 0.00 0.00 | 0.05 |
| O23 | 2.43 | 1.46 −1.84 −0.63 | 0.14 |
| O15 | 2.43 | 1.46 1.83 −0.63 | 0.14 |
| O17 | 2.60 | 1.74 0.02 1.94 | 0.11 |
| O16 | 2.61 | −0.08 0.00 −2.61 | 0.15 |
| O26 | 2.75 | −2.07 −1.82 0.06 | 0.13 |
| O2 | 2.76 | −2.07 1.83 0.05 | 0.14 |
| Pb55 | 3.57 | 1.32 −1.86 −2.75 | 0.09 |
| Pb53 | 3.58 | 1.32 1.87 −2.75 | 0.08 |
| Hg48 | 3.63 | −2.46 −1.85 −1.92 | 0.08 |
| Hg46 | 3.65 | −2.46 1.87 −1.94 | 0.08 |
| Pb56 | 3.68 | −0.90 −1.88 3.04 | 0.02 |
| Pb50 | 3.68 | −0.90 1.89 3.03 | 0.03 |
| Sr29 | 3.78 | −3.64 0.01 1.04 | 0.04 |

VASP's levels round the last filled one were these, in eV.

```
 k-point     1 :       0.2300   -0.2300    0.4580
  band No.  band energies     occupation
    240       1.6905      2.00000
    241       1.7053      2.00000
    242       1.7536      2.00000
    243       1.8052      2.00000
    244       1.8246      2.00000
    245       1.8730      2.00000
    246       4.6400      0.00000
    247       4.6903      0.00000
    248       4.9547      0.00000
    249       4.9944      0.00000
    250       5.0423      0.00000
    251       5.1587      0.00000
```

The mean potential at the atoms differs from the perfect cell's so that +0.040 eV is added to each, and the perfect cell's highest filled level, 1.916 eV, is taken away. The shares are from VASP's projections on the atoms.

| Band | Level (eV) | Filling | Atoms spanned | Largest shares |
|---|---|---|---|---|
| 245 | 0.00 | 1.00 | 20.1 | O4 11%, O8 10%, O20 7% |
| 246 | 2.76 | 0.00 | 29.9 | Hg43 6%, Hg44 6%, Hg47 6% |

E_defect − E_perfect = −1280.8267 − (−1291.8194) = 10.993 eV.

With the second sampling of k the same atoms gave this.

```
   1 F= -.12810207E+04 E0= -.12810207E+04  d E =-.153064E-13
```

There the difference is −1281.0207 − (−1292.0116) = 10.991 eV. The error bar is √(0.002² + 0.000²), which is rounded to 0.01 eV.

Against the pure elements, with E_F = 0, E_f = 10.993 + (−26.193) − (−14.833) = −0.37 ± 0.01 eV. It becomes −0.37 + (−4.67) − (−4.98) = −0.06 eV when O-rich and −0.37 + (−4.17) − (−4.48) = −0.06 eV when O-poor.

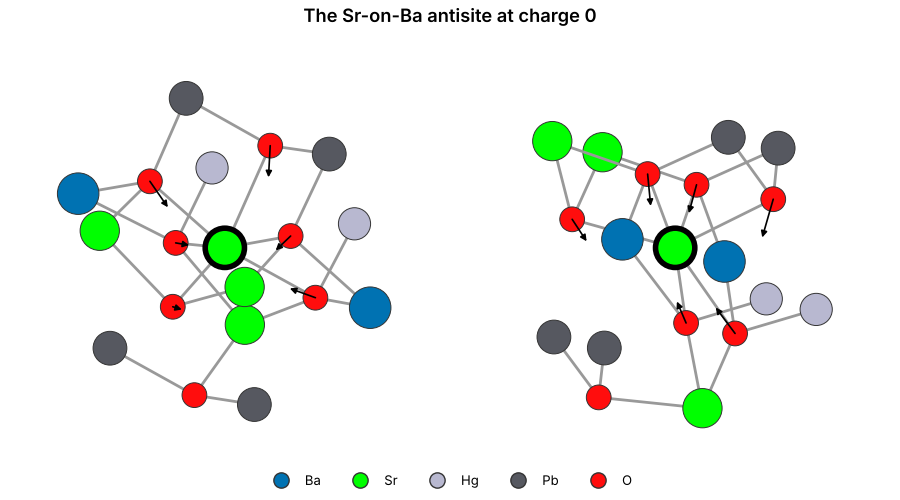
The relaxed atoms within 3.9 Å of the Sr-on-Ba antisite at charge 0, in two views. The defect's own atom has a thick black ring. An arrow starts at an atom's new place and shows the move that brought it there, 6 times enlarged, where that is over 0.1 Å.

##### Charge −1

VASP printed this energy after each step of the relaxation, in eV, and then these last iterations.

```
   1 F= -.12752164E+04 E0= -.12752144E+04  d E =-.405697E-02  mag=     1.0016
   1 F= -.12761363E+04 E0= -.12761350E+04  d E =-.127614E+04  mag=     1.0000
   2 F= -.12760900E+04 E0= -.12760889E+04  d E =-.127609E+04  mag=     1.0000
   3 F= -.12762290E+04 E0= -.12762280E+04  d E =-.127623E+04  mag=     1.0000
   4 F= -.12762399E+04 E0= -.12762398E+04  d E =-.127624E+04  mag=     1.0000
   5 F= -.12762881E+04 E0= -.12762881E+04  d E =-.127629E+04  mag=     1.0000
   6 F= -.12763031E+04 E0= -.12763031E+04  d E =-.127630E+04  mag=     1.0000
   7 F= -.12763465E+04 E0= -.12763465E+04  d E =-.127635E+04  mag=     1.0000
   8 F= -.12762773E+04 E0= -.12762773E+04  d E =-.127628E+04  mag=     1.0000
   9 F= -.12764235E+04 E0= -.12764235E+04  d E =-.127642E+04  mag=     1.0000
  10 F= -.12764358E+04 E0= -.12764358E+04  d E =-.127644E+04  mag=     1.0000
  11 F= -.12764835E+04 E0= -.12764835E+04  d E =-.127648E+04  mag=     1.0000
  12 F= -.12764821E+04 E0= -.12764821E+04  d E =-.127648E+04  mag=     1.0000
  13 F= -.12765031E+04 E0= -.12765031E+04  d E =-.127650E+04  mag=     1.0000
  14 F= -.12765014E+04 E0= -.12765014E+04  d E =-.127650E+04  mag=     1.0000
  15 F= -.12765069E+04 E0= -.12765069E+04  d E =-.127651E+04  mag=     1.0000
  16 F= -.12765055E+04 E0= -.12765055E+04  d E =-.127651E+04  mag=     1.0000
  17 F= -.12765078E+04 E0= -.12765078E+04  d E =-.127651E+04  mag=     1.0000
  18 F= -.12765071E+04 E0= -.12765071E+04  d E =-.127651E+04  mag=     1.0000
   1 F= -.12765081E+04 E0= -.12765081E+04  d E =-.170182E-42  mag=     1.0000

       N       E                     dE             d eps       ncg     rms          rms(c)
...
DAV:   2    -0.127652944520E+04    0.54942E-01   -0.23867E-01  1160   0.141E+00    0.870E-01
DAV:   3    -0.127650771405E+04    0.21731E-01   -0.98117E-02  1392   0.124E+00    0.370E-01
DAV:   4    -0.127650867111E+04   -0.95706E-03   -0.30333E-02  1360   0.564E-01    0.285E-01
DAV:   5    -0.127650821546E+04    0.45565E-03   -0.10295E-02  1464   0.281E-01    0.154E-01
DAV:   6    -0.127650814998E+04    0.65476E-04   -0.12914E-03  1200   0.119E-01    0.945E-02
DAV:   7    -0.127650805903E+04    0.90958E-04   -0.58935E-04   896   0.112E-01
   1 F= -.12765081E+04 E0= -.12765081E+04  d E =-.170182E-42  mag=     1.0000

  free  energy   TOTEN  =     -1276.50805903 eV
  energy  without entropy=    -1276.50805903  energy(sigma->0) =    -1276.50805903
```

It has 1 electron more than the nominal charges would give. It started from the perfect crystal's positions, with the bonds round one or two ions bent to hold the extra charge, slightly shaken. In 20 steps F fell by 1.29 eV, E0 ended at −1276.5081 eV, and the largest force ended at 0.032 eV/Å. The cell's moment is 1.00 μB. The relaxation and the second sampling of k took 40 min of wall time on 16 CPU cores.

Its atoms are O 1 to 28, Sr 29 to 36, Ba 37 to 42, Hg 43 to 49 and Pb 50 to 56. These are the relaxed atoms nearest to the defect, and any others that moved far or hold much spin, with the moments that VASP found in their spheres.

| Atom | From the defect (Å) | Offset x, y, z (Å) | Moved (Å) | Moment (μB) |
|---|---|---|---|---|
| Sr30 (the defect's) | 0.00 | 0.00 0.00 0.00 | 0.02 | 0.00 |
| O23 | 2.40 | 1.39 −1.86 −0.60 | 0.25 | 0.03 |
| O15 | 2.43 | 1.47 1.83 −0.62 | 0.19 | 0.00 |
| O17 | 2.61 | 1.77 0.02 1.93 | 0.13 | 0.00 |
| O16 | 2.63 | −0.04 0.01 −2.63 | 0.17 | 0.00 |
| O2 | 2.71 | −2.01 1.82 0.00 | 0.15 | 0.00 |
| O26 | 2.75 | −2.04 −1.84 0.03 | 0.10 | 0.00 |
| Pb55 | 3.57 | 1.34 −1.87 −2.73 | 0.13 | 0.02 |
| Pb53 | 3.58 | 1.40 1.84 −2.74 | 0.13 | 0.00 |
| Pb50 | 3.61 | −0.81 1.89 2.97 | 0.06 | 0.00 |
| Hg48 | 3.62 | −2.42 −1.85 −1.95 | 0.07 | 0.00 |
| Hg46 | 3.64 | −2.43 1.86 −1.98 | 0.08 | 0.00 |
| Pb56 | 3.65 | −0.82 −1.91 3.00 | 0.04 | 0.00 |
| O4 | 3.75 | −2.13 −0.03 3.09 | 0.07 | 0.00 |
| Hg43 | 4.61 | 4.19 −0.35 −1.89 | 0.45 | 0.18 |
| O18 | 4.87 | 4.86 0.03 0.26 | 0.24 | 0.20 |
| O1 | 5.60 | −4.94 1.96 1.77 | 0.15 | 0.21 |

VASP's levels round the last filled one were these, in eV.

```
 spin component 1
 k-point     1 :       0.2300   -0.2300    0.4580
  band No.  band energies     occupation
    241       1.6922      1.00000
    242       1.7368      1.00000
    243       1.7834      1.00000
    244       1.8177      1.00000
    245       1.8577      1.00000
    246       3.4792      1.00000
    247       4.6262      0.00000
    248       4.7849      0.00000
    249       4.9063      0.00000
    250       4.9502      0.00000
    251       5.0790      0.00000
    252       5.1463      0.00000
 spin component 2
 k-point     1 :       0.2300   -0.2300    0.4580
  band No.  band energies     occupation
    240       1.6905      1.00000
    241       1.7209      1.00000
    242       1.7514      1.00000
    243       1.8081      1.00000
    244       1.8413      1.00000
    245       1.9141      1.00000
    246       4.2039      0.00000
    247       4.6385      0.00000
    248       4.8339      0.00000
    249       4.9280      0.00000
    250       4.9939      0.00000
    251       5.1053      0.00000
```

The mean potential at the atoms differs from the perfect cell's so that +0.017 eV is added to each, and the perfect cell's highest filled level, 1.916 eV, is taken away. The shares are from VASP's projections on the atoms.

| Spin | Band | Level (eV) | Filling | Atoms spanned | Largest shares |
|---|---|---|---|---|---|
| up | 246 | 1.58 | 1.00 | 5.4 | Hg43 31%, O18 21%, O1 20% |
| up | 247 | 2.73 | 0.00 | 28 | Hg45 7%, Hg48 6%, Hg47 6% |
| down | 245 | 0.01 | 1.00 | 12.8 | O19 14%, O12 13%, Pb54 13% |
| down | 246 | 2.30 | 0.00 | 7.5 | Hg43 24%, O1 20%, O18 16% |

VASP's potentials at the atoms were these, in eV.

```
       1 -74.3934       2 -75.4784       3 -74.7437       4 -74.9140       5 -75.3251
       6 -75.4251       7 -74.6821       8 -74.8786       9 -75.3462      10 -75.5131
      11 -74.6519      12 -74.9035      13 -75.3076      14 -75.5166      15 -74.7269
      16 -75.0182      17 -75.3260      18 -74.5797      19 -74.5410      20 -74.8774
      21 -75.3109      22 -75.5039      23 -74.6859      24 -74.8927      25 -75.2855
      26 -75.4755      27 -74.6784      28 -74.9091      29 -40.5482      30 -41.1281
      31 -40.5907      32 -40.6934      33 -40.8123      34 -40.7254      35 -40.7807
      36 -40.8326      37 -40.5879      38 -40.5887      39 -40.4797      40 -40.5886
      41 -40.5823      42 -40.5259      43 -45.1431      44 -46.2396      45 -46.2143
      46 -46.1378      47 -46.2232      48 -46.1534      49 -46.1301      50 -99.7982
      51 -99.7418      52 -99.7282      53 -99.7936      54 -99.6794      55 -99.8154
      56 -99.7454
```

The point-charge model gives +0.178 eV for the images. Beyond 4.93 Å the 30 far atoms' potentials differ from the model's by −0.030 V, with a scatter of 0.176 V. So E_corr = 0.178 − (−1)(−0.030) = +0.148 eV.

E_defect − E_perfect = −1276.5081 − (−1291.8194) = 15.311 eV.

With the second sampling of k the same atoms gave this.

```
   1 F= -.12766661E+04 E0= -.12766661E+04  d E =-.345258E-13  mag=     1.0000
```

There the difference is −1276.6661 − (−1292.0116) = 15.345 eV. The error bar is √(0.034² + 0.176² + 0.001²), which is rounded to 0.18 eV.

Against the pure elements, with E_F = 0, E_f = 15.311 + (0.148) + (−26.193) − (−14.833) + (−1)(1.495) = 2.60 ± 0.18 eV. It becomes 2.60 + (−4.67) − (−4.98) = 2.92 eV when O-rich and 2.60 + (−4.17) − (−4.48) = 2.92 eV when O-poor.

##### Charge −2

VASP printed this energy after each step of the relaxation, in eV, and then these last iterations.

```
   1 F= -.12711961E+04 E0= -.12711898E+04  d E =-.125969E-01
   1 F= -.12715392E+04 E0= -.12715361E+04  d E =-.127154E+04
   2 F= -.12716522E+04 E0= -.12716506E+04  d E =-.127165E+04
   3 F= -.12716953E+04 E0= -.12716945E+04  d E =-.127170E+04
   4 F= -.12717701E+04 E0= -.12717692E+04  d E =-.127177E+04
   5 F= -.12718124E+04 E0= -.12718124E+04  d E =-.127181E+04
   6 F= -.12718585E+04 E0= -.12718585E+04  d E =-.127186E+04
   7 F= -.12719516E+04 E0= -.12719516E+04  d E =-.127195E+04
   8 F= -.12720885E+04 E0= -.12720885E+04  d E =-.127209E+04
   9 F= -.12721571E+04 E0= -.12721571E+04  d E =-.127216E+04
  10 F= -.12724101E+04 E0= -.12724101E+04  d E =-.127241E+04
  11 F= -.12726049E+04 E0= -.12726049E+04  d E =-.127260E+04
  12 F= -.12727222E+04 E0= -.12727222E+04  d E =-.127272E+04
  13 F= -.12727657E+04 E0= -.12727657E+04  d E =-.127277E+04
  14 F= -.12728077E+04 E0= -.12728077E+04  d E =-.127281E+04
  15 F= -.12728285E+04 E0= -.12728285E+04  d E =-.127283E+04
  16 F= -.12728616E+04 E0= -.12728616E+04  d E =-.127286E+04
  17 F= -.12728807E+04 E0= -.12728807E+04  d E =-.127288E+04
  18 F= -.12728955E+04 E0= -.12728955E+04  d E =-.127290E+04
  19 F= -.12729068E+04 E0= -.12729068E+04  d E =-.127291E+04
  20 F= -.12729180E+04 E0= -.12729180E+04  d E =-.127292E+04
  21 F= -.12729270E+04 E0= -.12729270E+04  d E =-.127293E+04
  22 F= -.12729338E+04 E0= -.12729338E+04  d E =-.127293E+04
  23 F= -.12729374E+04 E0= -.12729374E+04  d E =-.127294E+04
  24 F= -.12729392E+04 E0= -.12729392E+04  d E =-.127294E+04
  25 F= -.12729403E+04 E0= -.12729403E+04  d E =-.127294E+04
   1 F= -.12729403E+04 E0= -.12729403E+04  d E =-.432694E-47

       N       E                     dE             d eps       ncg     rms          rms(c)
...
DAV:   3    -0.127293920249E+04    0.35498E-01   -0.12733E-01   632   0.144E+00    0.459E-01
DAV:   4    -0.127294112378E+04   -0.19213E-02   -0.50134E-02   712   0.687E-01    0.345E-01
DAV:   5    -0.127294038264E+04    0.74114E-03   -0.11548E-02   744   0.308E-01    0.175E-01
DAV:   6    -0.127294042448E+04   -0.41845E-04   -0.25876E-03   640   0.140E-01    0.123E-01
DAV:   7    -0.127294026474E+04    0.15975E-03   -0.70819E-04   448   0.968E-02    0.529E-02
DAV:   8    -0.127294027715E+04   -0.12416E-04   -0.68904E-04   472   0.788E-02
   1 F= -.12729403E+04 E0= -.12729403E+04  d E =-.432694E-47

  free  energy   TOTEN  =     -1272.94027715 eV
  energy  without entropy=    -1272.94027715  energy(sigma->0) =    -1272.94027715
```

It has 2 electrons more than the nominal charges would give. It started from the perfect crystal's positions, slightly shaken. In 27 steps F fell by 1.74 eV, E0 ended at −1272.9403 eV, and the largest force ended at 0.036 eV/Å. Its electrons are even in number, and this run had no unpaired spins. The relaxation and the second sampling of k took 30 min of wall time on 16 CPU cores.

Its atoms are O 1 to 28, Sr 29 to 36, Ba 37 to 42, Hg 43 to 49 and Pb 50 to 56. These are the relaxed atoms nearest to the defect, and any others that moved far.

| Atom | From the defect (Å) | Offset x, y, z (Å) | Moved (Å) |
|---|---|---|---|
| Sr30 (the defect's) | 0.00 | 0.00 0.00 0.00 | 0.06 |
| O23 | 2.38 | 1.35 −1.87 −0.60 | 0.33 |
| O15 | 2.43 | 1.52 1.79 −0.62 | 0.21 |
| O17 | 2.62 | 1.79 0.01 1.92 | 0.15 |
| O16 | 2.65 | −0.02 0.02 −2.65 | 0.18 |
| O2 | 2.67 | −1.97 1.81 −0.06 | 0.17 |
| O26 | 2.74 | −2.03 −1.84 −0.01 | 0.07 |
| Pb50 | 3.57 | −0.75 1.91 2.92 | 0.09 |
| Pb55 | 3.58 | 1.32 −1.90 −2.73 | 0.18 |
| Pb53 | 3.59 | 1.47 1.79 −2.74 | 0.17 |
| Pb56 | 3.61 | −0.75 −1.92 2.96 | 0.07 |
| O4 | 3.62 | −2.03 −0.02 3.00 | 0.14 |
| Hg48 | 3.64 | −2.41 −1.86 −2.00 | 0.04 |
| Hg46 | 3.66 | −2.40 1.86 −2.03 | 0.09 |
| Hg43 | 4.67 | 4.16 −0.69 −2.00 | 0.78 |
| O18 | 5.09 | 5.04 0.08 0.71 | 0.72 |

These pairs are much closer than any of their kind in the perfect crystal: Hg–Hg at 3.10 Å.

VASP's levels round the last filled one were these, in eV.

```
 k-point     1 :       0.2300   -0.2300    0.4580
  band No.  band energies     occupation
    241       1.7579      2.00000
    242       1.8239      2.00000
    243       1.8566      2.00000
    244       1.9090      2.00000
    245       2.2768      2.00000
    246       3.0897      2.00000
    247       4.5765      0.00000
    248       4.7598      0.00000
    249       4.8774      0.00000
    250       4.9184      0.00000
    251       5.0308      0.00000
    252       5.1177      0.00000
```

The mean potential at the atoms differs from the perfect cell's so that −0.007 eV is added to each, and the perfect cell's highest filled level, 1.916 eV, is taken away. The shares are from VASP's projections on the atoms.

| Band | Level (eV) | Filling | Atoms spanned | Largest shares |
|---|---|---|---|---|
| 245 | 0.35 | 1.00 | 8 | O1 21%, O19 18%, O18 15% |
| 246 | 1.17 | 1.00 | 6.4 | O1 23%, O18 23%, Hg43 21% |
| 247 | 2.65 | 0.00 | 25.9 | Hg47 8%, O17 7%, Pb56 6% |

VASP's potentials at the atoms were these, in eV.

```
       1 -73.6368       2 -75.5338       3 -74.8353       4 -74.9835       5 -75.3411
       6 -75.3734       7 -74.6420       8 -74.9085       9 -75.3781      10 -75.5569
      11 -74.6172      12 -74.8255      13 -75.3578      14 -75.5396      15 -74.7856
      16 -75.0998      17 -75.4032      18 -73.8062      19 -74.1438      20 -74.7903
      21 -75.3327      22 -75.5750      23 -74.6807      24 -74.9548      25 -75.2491
      26 -75.5096      27 -74.7892      28 -74.9768      29 -40.4968      30 -41.2044
      31 -40.3944      32 -40.6537      33 -40.9186      34 -40.7400      35 -40.8664
      36 -40.8434      37 -40.6653      38 -40.6166      39 -40.2405      40 -40.6618
      41 -40.4815      42 -40.5811      43 -44.7631      44 -46.3019      45 -46.2589
      46 -46.2169      47 -46.3417      48 -46.2046      49 -46.1117      50 -99.8961
      51 -99.7163      52 -99.7332      53 -99.8929      54 -99.4552      55 -99.9190
      56 -99.8673
```

O18, 5.1 Å away, lies 1.7 V from the far atoms' median. So the alignment leaves out Ba38, O18, Ba40 and Pb54. O1, 5.5 Å away, lies 1.6 V from the far atoms' median. So the alignment leaves out O1, Sr31 and Ba39.

The point-charge model gives +0.711 eV for the images. Beyond 4.93 Å the 24 remaining far atoms' potentials differ from the model's by −0.055 V, with a scatter of 0.167 V. So E_corr = 0.711 − (−2)(−0.055) = +0.600 eV.

E_defect − E_perfect = −1272.9403 − (−1291.8194) = 18.879 eV.

With the second sampling of k the same atoms gave this.

```
   1 F= -.12730667E+04 E0= -.12730667E+04  d E =-.570787E-16
```

There the difference is −1273.0666 − (−1292.0116) = 18.945 eV. The error bar is √(0.066² + 0.334² + 0.001²), which is rounded to 0.34 eV.

Against the pure elements, with E_F = 0, E_f = 18.879 + (0.600) + (−26.193) − (−14.833) + (−2)(1.495) = 5.13 ± 0.34 eV. It becomes 5.13 + (−4.67) − (−4.98) = 5.44 eV when O-rich and 5.13 + (−4.17) − (−4.48) = 5.44 eV when O-poor.

##### Its transition levels

Its lowest states cross where E_F = (−0.37 − (−0.87))/2 = 0.25 eV, from +2 to 0 and E_F = (5.13 − (−0.37))/2 = 2.75 eV, from 0 to −2.

#### The Sr-on-Hg antisite, on site Hg1

##### Charge +2, started with one Pb oxidised by two

VASP printed this energy after each step of the relaxation, in eV, and then these last iterations.

```
   1 F= -.12593905E+04 E0= -.12593905E+04  d E =-.110777E-05
   1 F= -.12620376E+04 E0= -.12620376E+04  d E =-.126204E+04
   2 F= -.12632078E+04 E0= -.12632078E+04  d E =-.126321E+04
   3 F= -.12637890E+04 E0= -.12637890E+04  d E =-.126379E+04
   4 F= -.12639823E+04 E0= -.12639823E+04  d E =-.126398E+04
   5 F= -.12642121E+04 E0= -.12642121E+04  d E =-.126421E+04
   6 F= -.12642813E+04 E0= -.12642813E+04  d E =-.126428E+04
   7 F= -.12643708E+04 E0= -.12643708E+04  d E =-.126437E+04
   8 F= -.12643278E+04 E0= -.12643278E+04  d E =-.126433E+04
   9 F= -.12644476E+04 E0= -.12644476E+04  d E =-.126445E+04
  10 F= -.12645062E+04 E0= -.12645062E+04  d E =-.126451E+04
  11 F= -.12645225E+04 E0= -.12645225E+04  d E =-.126452E+04
  12 F= -.12645474E+04 E0= -.12645474E+04  d E =-.126455E+04
  13 F= -.12645468E+04 E0= -.12645468E+04  d E =-.126455E+04
  14 F= -.12645660E+04 E0= -.12645660E+04  d E =-.126457E+04
  15 F= -.12645664E+04 E0= -.12645664E+04  d E =-.126457E+04
  16 F= -.12645746E+04 E0= -.12645746E+04  d E =-.126457E+04
  17 F= -.12645738E+04 E0= -.12645738E+04  d E =-.126457E+04
  18 F= -.12645790E+04 E0= -.12645790E+04  d E =-.126458E+04
  19 F= -.12645794E+04 E0= -.12645794E+04  d E =-.126458E+04
  20 F= -.12645819E+04 E0= -.12645819E+04  d E =-.126458E+04
  21 F= -.12645817E+04 E0= -.12645817E+04  d E =-.126458E+04
   1 F= -.12645829E+04 E0= -.12645829E+04  d E =-.256424E-14

       N       E                     dE             d eps       ncg     rms          rms(c)
...
DAV:   3    -0.126458223860E+04    0.43216E-01   -0.17347E-01   648   0.156E+00    0.472E-01
DAV:   4    -0.126458385310E+04   -0.16145E-02   -0.54881E-02   656   0.714E-01    0.345E-01
DAV:   5    -0.126458316572E+04    0.68738E-03   -0.12518E-02   744   0.314E-01    0.174E-01
DAV:   6    -0.126458309202E+04    0.73704E-04   -0.23218E-03   608   0.139E-01    0.113E-01
DAV:   7    -0.126458292871E+04    0.16331E-03   -0.79324E-04   496   0.107E-01    0.413E-02
DAV:   8    -0.126458294227E+04   -0.13561E-04   -0.44540E-04   424   0.649E-02
   1 F= -.12645829E+04 E0= -.12645829E+04  d E =-.256424E-14

  free  energy   TOTEN  =     -1264.58294227 eV
  energy  without entropy=    -1264.58294227  energy(sigma->0) =    -1264.58294227
```

It has 2 holes more than the nominal charges would give. It started from the atoms of charge 0, with that cation's neighbours drawn in. In 23 steps F fell by 5.19 eV, E0 ended at −1264.5829 eV, and the largest force ended at 0.059 eV/Å. Its electrons are even in number, and this run had no unpaired spins. The relaxation and the second sampling of k took 26 min of wall time on 16 CPU cores.

Its atoms are O 1 to 28, Sr 29 to 36, Ba 37 to 43, Hg 44 to 49 and Pb 50 to 56. These are the relaxed atoms nearest to the defect, and any others that moved far.

| Atom | From the defect (Å) | Offset x, y, z (Å) | Moved (Å) |
|---|---|---|---|
| Sr30 (the defect's) | 0.00 | 0.00 0.00 0.00 | 0.55 |
| O1 | 2.25 | −0.72 0.10 −2.12 | 0.27 |
| O18 | 2.38 | −0.13 0.06 2.38 | 0.29 |
| O4 | 2.66 | 2.07 −1.52 −0.70 | 0.34 |
| O8 | 2.68 | 2.02 1.63 −0.66 | 0.32 |
| Sr29 | 3.49 | 0.64 −1.80 −2.92 | 0.20 |
| Sr31 | 3.53 | 0.63 1.97 −2.86 | 0.13 |
| Ba41 | 3.56 | 2.14 −1.86 2.16 | 0.19 |
| Ba39 | 3.60 | 2.07 1.94 2.21 | 0.16 |
| Pb50 | 3.61 | 3.53 0.07 −0.76 | 0.17 |
| Hg49 | 3.74 | −0.45 −3.71 0.07 | 0.11 |
| Hg44 | 3.87 | −0.53 3.83 0.18 | 0.07 |
| O23 | 3.91 | −3.19 −1.82 1.34 | 0.18 |
| Pb53 | 3.93 | −3.32 1.93 −0.84 | 0.23 |
| O3 | 4.08 | 3.87 0.04 1.30 | 0.33 |
| O9 | 5.56 | 5.14 1.53 −1.45 | 1.12 |
| O17 | 5.60 | 5.25 −1.32 −1.45 | 1.08 |
| Hg47 | 6.34 | 6.09 −1.72 0.36 | 0.37 |
| Hg45 | 6.34 | 6.06 1.83 0.35 | 0.39 |

VASP's levels round the last filled one were these, in eV.

```
 k-point     1 :       0.2300   -0.2300    0.4580
  band No.  band energies     occupation
    238       1.7603      2.00000
    239       1.8837      2.00000
    240       2.0141      2.00000
    241       2.0673      2.00000
    242       2.0879      2.00000
    243       2.3674      2.00000
    244       3.2512      0.00000
    245       4.6582      0.00000
    246       4.8675      0.00000
    247       4.9928      0.00000
    248       5.0850      0.00000
    249       5.1421      0.00000
```

The mean potential at the atoms differs from the perfect cell's so that −0.039 eV is added to each, and the perfect cell's highest filled level, 1.916 eV, is taken away. The shares are from VASP's projections on the atoms.

| Band | Level (eV) | Filling | Atoms spanned | Largest shares |
|---|---|---|---|---|
| 241 | 0.11 | 1.00 | 7.9 | O1 30%, Pb53 11%, O28 9% |
| 242 | 0.13 | 1.00 | 11.1 | O1 22%, O24 13%, Pb55 8% |
| 243 | 0.41 | 1.00 | 6.4 | O18 25%, O1 23%, O19 13% |
| 244 | 1.30 | 0.00 | 6.9 | Pb50 29%, O4 12%, O8 12% |

VASP's potentials at the atoms were these, in eV.

```
       1 -73.3565       2 -75.4292       3 -75.1465       4 -75.5281       5 -75.2331
       6 -75.4791       7 -74.7200       8 -75.5103       9 -76.2701      10 -75.3893
      11 -74.3855      12 -74.5747      13 -75.3098      14 -75.3975      15 -74.4805
      16 -74.7756      17 -76.2267      18 -73.7652      19 -74.2317      20 -74.6614
      21 -75.3671      22 -75.5379      23 -74.4540      24 -74.6741      25 -75.1781
      26 -75.2921      27 -74.8281      28 -74.8152      29 -40.2866      30 -41.2106
      31 -40.3811      32 -40.8624      33 -40.6679      34 -40.6425      35 -41.0042
      36 -40.4690      37 -40.3517      38 -40.4577      39 -40.6790      40 -39.8210
      41 -40.7524      42 -40.2724      43 -40.2676      44 -46.0458      45 -46.1541
      46 -46.1312      47 -46.2153      48 -46.0129      49 -46.1609      50-100.3340
      51 -99.7815      52 -99.3323      53 -99.4721      54 -99.2504      55 -99.4384
      56 -99.8574
```

O18, 2.4 Å away, lies 2.1 V from the far atoms' median. So the alignment leaves out Pb54.

The point-charge model gives +0.711 eV for the images. Beyond 4.93 Å the 29 remaining far atoms' potentials differ from the model's by +0.153 V, with a scatter of 0.323 V. So E_corr = 0.711 − (+2)(0.153) = +0.405 eV.

E_defect − E_perfect = −1264.5829 − (−1291.8194) = 27.236 eV.

With the second sampling of k the same atoms gave this.

```
   1 F= -.12646862E+04 E0= -.12646862E+04  d E =-.714370E-22
```

There the difference is −1264.6862 − (−1292.0116) = 27.325 eV. The error bar is √(0.089² + 0.646² + 0.001²), which is rounded to 0.65 eV.

Against the pure elements, with E_F = 0, E_f = 27.236 + (0.405) − (−14.833) + (−49.056) + (+2)(1.495) = −3.59 ± 0.65 eV. It becomes −3.59 − (−4.98) + (0.06) = 1.45 eV when O-rich and −3.59 − (−4.48) + (0.06) = 0.95 eV when O-poor.

##### Charge 0

VASP printed this energy after each step of the relaxation, in eV, and then these last iterations.

```
   1 F= -.12606949E+04 E0= -.12606949E+04  d E =-.176084E-22
   1 F= -.12606838E+04 E0= -.12606838E+04  d E =-.126068E+04
   2 F= -.12607801E+04 E0= -.12607801E+04  d E =-.126078E+04
   3 F= -.12607723E+04 E0= -.12607723E+04  d E =-.126077E+04
   4 F= -.12607987E+04 E0= -.12607987E+04  d E =-.126080E+04
   5 F= -.12607987E+04 E0= -.12607987E+04  d E =-.126080E+04
   6 F= -.12608047E+04 E0= -.12608047E+04  d E =-.126080E+04
   7 F= -.12608039E+04 E0= -.12608039E+04  d E =-.126080E+04
   8 F= -.12608074E+04 E0= -.12608074E+04  d E =-.126081E+04
   1 F= -.12608070E+04 E0= -.12608070E+04  d E =-.135770E-13
   1 F= -.12608083E+04 E0= -.12608083E+04  d E =-.135259E-13

       N       E                     dE             d eps       ncg     rms          rms(c)
...
DAV:   3    -0.126080651092E+04    0.64378E-01   -0.26171E-01   616   0.193E+00    0.500E-01
DAV:   4    -0.126080942173E+04   -0.29108E-02   -0.75583E-02   712   0.819E-01    0.385E-01
DAV:   5    -0.126080870598E+04    0.71575E-03   -0.17466E-02   720   0.366E-01    0.213E-01
DAV:   6    -0.126080851410E+04    0.19188E-03   -0.25684E-03   592   0.157E-01    0.135E-01
DAV:   7    -0.126080831087E+04    0.20323E-03   -0.13923E-03   496   0.152E-01    0.450E-02
DAV:   8    -0.126080834412E+04   -0.33257E-04   -0.63314E-04   504   0.685E-02
   1 F= -.12608083E+04 E0= -.12608083E+04  d E =-.135259E-13

  free  energy   TOTEN  =     -1260.80834412 eV
  energy  without entropy=    -1260.80834412  energy(sigma->0) =    -1260.80834412
```

At this charge every ion could keep its nominal one. It started from PET-MAD's structure, slightly shaken. In 11 steps F fell by 0.11 eV, E0 ended at −1260.8083 eV, and the largest force ended at 0.022 eV/Å. Its electrons are even in number, and this run had no unpaired spins. The relaxation and the second sampling of k took 56 min of wall time on 16 CPU cores.

Its atoms are O 1 to 28, Sr 29 to 36, Ba 37 to 43, Hg 44 to 49 and Pb 50 to 56. These are the relaxed atoms nearest to the defect, and any others that moved far.

| Atom | From the defect (Å) | Offset x, y, z (Å) | Moved (Å) |
|---|---|---|---|
| Sr30 (the defect's) | 0.00 | 0.00 0.00 0.00 | 0.22 |
| O1 | 2.29 | −0.55 0.07 −2.22 | 0.25 |
| O18 | 2.37 | 0.20 −0.01 2.36 | 0.39 |
| O4 | 2.58 | 1.90 −1.66 −0.55 | 0.54 |
| O8 | 2.60 | 1.89 1.70 −0.53 | 0.56 |
| Pb50 | 3.54 | 3.45 0.01 −0.76 | 0.25 |
| Sr29 | 3.55 | 0.83 −1.82 −2.93 | 0.12 |
| Sr31 | 3.59 | 0.83 1.94 −2.90 | 0.08 |
| O15 | 3.60 | −2.85 1.88 1.13 | 0.22 |
| O23 | 3.62 | −2.90 −1.83 1.16 | 0.17 |
| Ba39 | 3.67 | 2.22 1.90 2.21 | 0.24 |
| Ba41 | 3.68 | 2.23 −1.93 2.19 | 0.23 |
| Hg49 | 3.80 | −0.21 −3.79 0.02 | 0.03 |
| Pb55 | 3.84 | −3.22 −1.85 −0.96 | 0.08 |

VASP's levels round the last filled one were these, in eV.

```
 k-point     1 :       0.2300   -0.2300    0.4580
  band No.  band energies     occupation
    239       1.6935      2.00000
    240       1.7615      2.00000
    241       1.8806      2.00000
    242       1.9488      2.00000
    243       2.0005      2.00000
    244       2.3055      2.00000
    245       4.7479      0.00000
    246       4.8400      0.00000
    247       5.0111      0.00000
    248       5.1138      0.00000
    249       5.1325      0.00000
    250       5.2661      0.00000
```

The mean potential at the atoms differs from the perfect cell's so that −0.078 eV is added to each, and the perfect cell's highest filled level, 1.916 eV, is taken away. The shares are from VASP's projections on the atoms.

| Band | Level (eV) | Filling | Atoms spanned | Largest shares |
|---|---|---|---|---|
| 244 | 0.31 | 1.00 | 5.3 | O18 30%, O1 27%, O19 12% |
| 245 | 2.75 | 0.00 | 29.3 | Hg45 7%, Hg48 6%, Pb51 6% |

E_defect − E_perfect = −1260.8083 − (−1291.8194) = 31.011 eV.

With the second sampling of k the same atoms gave this.

```
   1 F= -.12609864E+04 E0= -.12609864E+04  d E =-.468544E-11
```

There the difference is −1260.9864 − (−1292.0116) = 31.025 eV. The error bar is √(0.014² + 0.001²), which is rounded to 0.02 eV.

Against the pure elements, with E_F = 0, E_f = 31.011 − (−14.833) + (−49.056) = −3.21 ± 0.02 eV. It becomes −3.21 − (−4.98) + (0.06) = 1.83 eV when O-rich and −3.21 − (−4.48) + (0.06) = 1.33 eV when O-poor.

##### Its transition levels

Its lowest states cross where E_F = (−3.21 − (−3.59))/2 = 0.19 eV, from +2 to 0.

#### The Sr-on-Pb antisite, on site Pb1

##### Charge +2, started with one Pb oxidised by two

VASP printed this energy after each step of the relaxation, in eV, and then these last iterations.

```
   1 F= -.12533883E+04 E0= -.12533883E+04  d E =-.176416E-32
   1 F= -.12555518E+04 E0= -.12555518E+04  d E =-.125555E+04
   2 F= -.12566577E+04 E0= -.12566577E+04  d E =-.125666E+04
   3 F= -.12569779E+04 E0= -.12569779E+04  d E =-.125698E+04
   4 F= -.12572102E+04 E0= -.12572102E+04  d E =-.125721E+04
   5 F= -.12573733E+04 E0= -.12573733E+04  d E =-.125737E+04
   6 F= -.12575698E+04 E0= -.12575698E+04  d E =-.125757E+04
   7 F= -.12576200E+04 E0= -.12576200E+04  d E =-.125762E+04
   8 F= -.12577003E+04 E0= -.12577003E+04  d E =-.125770E+04
   9 F= -.12577471E+04 E0= -.12577471E+04  d E =-.125775E+04
  10 F= -.12577932E+04 E0= -.12577932E+04  d E =-.125779E+04
  11 F= -.12578107E+04 E0= -.12578107E+04  d E =-.125781E+04
  12 F= -.12578242E+04 E0= -.12578242E+04  d E =-.125782E+04
  13 F= -.12578328E+04 E0= -.12578328E+04  d E =-.125783E+04
  14 F= -.12578353E+04 E0= -.12578353E+04  d E =-.125784E+04
  15 F= -.12578391E+04 E0= -.12578391E+04  d E =-.125784E+04
  16 F= -.12578399E+04 E0= -.12578399E+04  d E =-.125784E+04
  17 F= -.12578416E+04 E0= -.12578416E+04  d E =-.125784E+04
  18 F= -.12578419E+04 E0= -.12578419E+04  d E =-.125784E+04
   1 F= -.12578429E+04 E0= -.12578429E+04  d E =-.869546E-39

       N       E                     dE             d eps       ncg     rms          rms(c)
...
DAV:   3    -0.125783857396E+04    0.94007E-01   -0.36250E-01   584   0.188E+00    0.629E-01
DAV:   4    -0.125784355058E+04   -0.49766E-02   -0.93783E-02   616   0.788E-01    0.437E-01
DAV:   5    -0.125784317925E+04    0.37133E-03   -0.25804E-02   672   0.405E-01    0.248E-01
DAV:   6    -0.125784300355E+04    0.17571E-03   -0.36848E-03   632   0.186E-01    0.166E-01
DAV:   7    -0.125784291808E+04    0.85468E-04   -0.17096E-03   480   0.118E-01    0.624E-02
DAV:   8    -0.125784293757E+04   -0.19489E-04   -0.43075E-04   432   0.618E-02
   1 F= -.12578429E+04 E0= -.12578429E+04  d E =-.869546E-39

  free  energy   TOTEN  =     -1257.84293757 eV
  energy  without entropy=    -1257.84293757  energy(sigma->0) =    -1257.84293757
```

It has 2 holes more than the nominal charges would give. It started from the atoms of charge 0, with that cation's neighbours drawn in. In 20 steps F fell by 4.45 eV, E0 ended at −1257.8429 eV, and the largest force ended at 0.061 eV/Å. Its electrons are even in number, and this run had no unpaired spins. The relaxation and the second sampling of k took 21 min of wall time on 16 CPU cores.

Its atoms are O 1 to 28, Sr 29 to 36, Ba 37 to 43, Hg 44 to 50 and Pb 51 to 56. These are the relaxed atoms nearest to the defect, and any others that moved far.

| Atom | From the defect (Å) | Offset x, y, z (Å) | Moved (Å) |
|---|---|---|---|
| Sr30 (the defect's) | 0.00 | 0.00 0.00 0.00 | 0.35 |
| O3 | 2.31 | 0.11 −0.09 2.30 | 0.16 |
| O8 | 2.49 | −1.49 1.98 0.26 | 0.19 |
| O4 | 2.51 | −1.18 −2.21 0.02 | 0.55 |
| O9 | 2.75 | 2.14 1.56 −0.75 | 0.49 |
| O17 | 2.83 | 1.84 −2.08 −0.56 | 0.75 |
| O2 | 2.96 | −1.35 0.04 −2.63 | 0.19 |
| Hg46 | 3.36 | 2.62 1.72 1.21 | 0.22 |
| Hg48 | 3.53 | 2.58 −2.01 1.34 | 0.28 |
| Ba38 | 3.65 | 0.74 1.97 −2.99 | 0.31 |
| Ba37 | 3.67 | 0.64 −2.00 −3.02 | 0.29 |
| Ba39 | 3.79 | −1.50 1.82 2.97 | 0.19 |
| Ba41 | 3.83 | −1.45 −1.93 2.97 | 0.22 |
| Pb51 | 3.84 | −0.23 3.82 0.18 | 0.13 |
| Pb56 | 3.84 | 0.11 −3.84 0.13 | 0.35 |
| O27 | 4.46 | 0.34 −3.87 2.21 | 0.41 |
| O5 | 5.45 | 1.85 −5.10 −0.50 | 1.01 |
| O28 | 5.72 | −1.12 −5.61 0.06 | 0.55 |
| Hg45 | 5.99 | −4.33 3.92 1.34 | 0.34 |

VASP's levels round the last filled one were these, in eV.

```
 k-point     1 :       0.2300   -0.2300    0.4580
  band No.  band energies     occupation
    237       1.4732      2.00000
    238       1.5408      2.00000
    239       1.7303      2.00000
    240       1.7797      2.00000
    241       1.8691      2.00000
    242       2.0217      2.00000
    243       3.1380      0.00000
    244       4.4667      0.00000
    245       4.7569      0.00000
    246       4.8709      0.00000
    247       4.9087      0.00000
    248       5.0064      0.00000
```

The mean potential at the atoms differs from the perfect cell's so that +0.152 eV is added to each, and the perfect cell's highest filled level, 1.916 eV, is taken away. The shares are from VASP's projections on the atoms.

| Band | Level (eV) | Filling | Atoms spanned | Largest shares |
|---|---|---|---|---|
| 241 | 0.10 | 1.00 | 9.8 | O12 21%, Pb54 14%, O20 13% |
| 242 | 0.26 | 1.00 | 7.2 | O8 20%, Pb51 19%, O20 19% |
| 243 | 1.37 | 0.00 | 6.6 | Pb56 29%, O4 17%, O5 13% |

VASP's potentials at the atoms were these, in eV.

```
       1 -75.4239       2 -75.7405       3 -73.9006       4 -75.5469       5 -76.5266
       6 -75.5307       7 -74.4327       8 -74.4099       9 -75.6125      10 -75.6613
      11 -74.6056      12 -74.8218      13 -75.3823      14 -75.3847      15 -74.9130
      16 -74.9431      17 -76.0054      18 -75.5790      19 -74.5291      20 -74.7248
      21 -75.3396      22 -75.4073      23 -74.6702      24 -74.8891      25 -75.3012
      26 -75.4653      27 -75.3479      28 -75.5062      29 -40.6994      30 -41.1257
      31 -40.9444      32 -41.1507      33 -40.4787      34 -41.0653      35 -41.0337
      36 -40.6520      37 -40.6017      38 -41.0751      39 -40.4277      40 -40.4337
      41 -40.9116      42 -40.3895      43 -40.4812      44 -46.3148      45 -46.3146
      46 -46.1316      47 -46.3973      48 -46.0804      49 -46.1680      50 -46.2458
      51 -99.3276      52 -99.5803      53 -99.8973      54 -99.4965      55 -99.6635
      56-100.4773
```

The point-charge model gives +0.711 eV for the images. Beyond 4.93 Å the 30 far atoms' potentials differ from the model's by +0.253 V, with a scatter of 0.261 V. So E_corr = 0.711 − (+2)(0.253) = +0.204 eV.

E_defect − E_perfect = −1257.8429 − (−1291.8194) = 33.976 eV.

With the second sampling of k the same atoms gave this.

```
   1 F= -.12579389E+04 E0= -.12579389E+04  d E =-.230721E-11
```

There the difference is −1257.9389 − (−1292.0116) = 34.073 eV. The error bar is √(0.096² + 0.521² + 0.001²), which is rounded to 0.53 eV.

Against the pure elements, with E_F = 0, E_f = 33.976 + (0.204) − (−14.833) + (−55.900) + (+2)(1.495) = −3.90 ± 0.53 eV. It becomes −3.90 − (−4.98) + (−1.51) = −0.42 eV when O-rich and −3.90 − (−4.48) + (−1.01) = −0.42 eV when O-poor.

##### Charge 0

VASP printed this energy after each step of the relaxation, in eV, and then these last iterations.

```
   1 F= -.12534867E+04 E0= -.12534867E+04  d E =-.436714E-43
   1 F= -.12535006E+04 E0= -.12535006E+04  d E =-.125350E+04
   2 F= -.12535540E+04 E0= -.12535540E+04  d E =-.125355E+04
   3 F= -.12535548E+04 E0= -.12535548E+04  d E =-.125355E+04
   4 F= -.12535689E+04 E0= -.12535689E+04  d E =-.125357E+04
   5 F= -.12535679E+04 E0= -.12535679E+04  d E =-.125357E+04
   6 F= -.12535722E+04 E0= -.12535722E+04  d E =-.125357E+04
   7 F= -.12535709E+04 E0= -.12535709E+04  d E =-.125357E+04
   8 F= -.12535730E+04 E0= -.12535730E+04  d E =-.125357E+04
   1 F= -.12535726E+04 E0= -.12535726E+04  d E =-.233271E-41

       N       E                     dE             d eps       ncg     rms          rms(c)
...
DAV:   2    -0.125359412717E+04    0.51631E-01   -0.24041E-01   584   0.145E+00    0.921E-01
DAV:   3    -0.125357242472E+04    0.21702E-01   -0.10007E-01   672   0.114E+00    0.397E-01
DAV:   4    -0.125357281389E+04   -0.38916E-03   -0.26171E-02   656   0.512E-01    0.267E-01
DAV:   5    -0.125357272826E+04    0.85627E-04   -0.11304E-02   704   0.277E-01    0.160E-01
DAV:   6    -0.125357259424E+04    0.13401E-03   -0.15749E-03   672   0.139E-01    0.881E-02
DAV:   7    -0.125357256995E+04    0.24294E-04   -0.32909E-04   384   0.819E-02
   1 F= -.12535726E+04 E0= -.12535726E+04  d E =-.233271E-41

  free  energy   TOTEN  =     -1253.57256995 eV
  energy  without entropy=    -1253.57256995  energy(sigma->0) =    -1253.57256995
```

At this charge every ion could keep its nominal one. It started from PET-MAD's structure, slightly shaken. In 10 steps F fell by 0.09 eV, E0 ended at −1253.5726 eV, and the largest force ended at 0.046 eV/Å. Its electrons are even in number, and this run had no unpaired spins. The relaxation and the second sampling of k took 12 min of wall time on 16 CPU cores.

Its atoms are O 1 to 28, Sr 29 to 36, Ba 37 to 43, Hg 44 to 50 and Pb 51 to 56. These are the relaxed atoms nearest to the defect, and any others that moved far.

| Atom | From the defect (Å) | Offset x, y, z (Å) | Moved (Å) |
|---|---|---|---|
| Sr30 (the defect's) | 0.00 | 0.00 0.00 0.00 | 0.32 |
| O3 | 2.28 | 0.11 0.02 2.28 | 0.17 |
| O4 | 2.46 | −1.40 −2.02 0.16 | 0.24 |
| O8 | 2.46 | −1.40 2.02 0.16 | 0.26 |
| O17 | 2.89 | 2.20 −1.72 −0.75 | 0.39 |
| O9 | 2.93 | 2.22 1.75 −0.77 | 0.34 |
| O2 | 3.04 | −1.40 0.00 −2.70 | 0.14 |
| Hg46 | 3.46 | 2.67 1.84 1.19 | 0.14 |
| Hg48 | 3.48 | 2.67 −1.89 1.20 | 0.15 |
| Ba38 | 3.57 | 0.62 1.98 −2.90 | 0.16 |
| Ba37 | 3.58 | 0.61 −2.00 −2.90 | 0.14 |
| Ba41 | 3.77 | −1.51 −1.86 2.90 | 0.21 |
| Ba39 | 3.78 | −1.53 1.87 2.91 | 0.18 |
| Pb56 | 3.87 | −0.15 −3.86 0.14 | 0.12 |

VASP's levels round the last filled one were these, in eV.

```
 k-point     1 :       0.2300   -0.2300    0.4580
  band No.  band energies     occupation
    238       1.6167      2.00000
    239       1.6548      2.00000
    240       1.6683      2.00000
    241       1.7674      2.00000
    242       1.8251      2.00000
    243       1.9015      2.00000
    244       4.5675      0.00000
    245       4.7893      0.00000
    246       4.8734      0.00000
    247       4.8976      0.00000
    248       4.9687      0.00000
    249       5.0635      0.00000
```

The mean potential at the atoms differs from the perfect cell's so that +0.101 eV is added to each, and the perfect cell's highest filled level, 1.916 eV, is taken away. The shares are from VASP's projections on the atoms.

| Band | Level (eV) | Filling | Atoms spanned | Largest shares |
|---|---|---|---|---|
| 243 | 0.09 | 1.00 | 11.7 | O20 15%, Pb51 14%, O8 14% |
| 244 | 2.75 | 0.00 | 29.2 | Hg44 8%, O1 6%, Hg47 5% |

E_defect − E_perfect = −1253.5726 − (−1291.8194) = 38.247 eV.

With the second sampling of k the same atoms gave this.

```
   1 F= -.12537037E+04 E0= -.12537037E+04  d E =-.400514E-15
```

There the difference is −1253.7037 − (−1292.0116) = 38.308 eV. The error bar is √(0.061² + 0.001²), which is rounded to 0.06 eV.

Against the pure elements, with E_F = 0, E_f = 38.247 − (−14.833) + (−55.900) = −2.82 ± 0.06 eV. It becomes −2.82 − (−4.98) + (−1.51) = 0.65 eV when O-rich and −2.82 − (−4.48) + (−1.01) = 0.65 eV when O-poor.

##### Its transition levels

Its lowest states cross where E_F = (−2.82 − (−3.90))/2 = 0.54 eV, from +2 to 0.

#### The Hg vacancy, on site Hg1

##### Charge 0

VASP printed this energy after each step of the relaxation, in eV, and then these last iterations.

```
   1 F= -.12398529E+04 E0= -.12398529E+04  d E =-.129605E-12  mag=     0.0001
   1 F= -.12398258E+04 E0= -.12398258E+04  d E =-.123983E+04  mag=     0.0000
   2 F= -.12402977E+04 E0= -.12402977E+04  d E =-.124030E+04  mag=     0.0000
   3 F= -.12402898E+04 E0= -.12402898E+04  d E =-.124029E+04  mag=    -0.0000
   4 F= -.12403501E+04 E0= -.12403501E+04  d E =-.124035E+04  mag=    -0.0000
   5 F= -.12403408E+04 E0= -.12403408E+04  d E =-.124034E+04  mag=    -0.0000
   6 F= -.12403661E+04 E0= -.12403661E+04  d E =-.124037E+04  mag=    -0.0000
   7 F= -.12403644E+04 E0= -.12403644E+04  d E =-.124036E+04  mag=    -0.0000
   8 F= -.12403697E+04 E0= -.12403697E+04  d E =-.124037E+04  mag=    -0.0000
   9 F= -.12403687E+04 E0= -.12403687E+04  d E =-.124037E+04  mag=     0.0000
  10 F= -.12403703E+04 E0= -.12403703E+04  d E =-.124037E+04  mag=     0.0000
   1 F= -.12403698E+04 E0= -.12403698E+04  d E =-.120564E-41  mag=     0.0000

       N       E                     dE             d eps       ncg     rms          rms(c)
...
DAV:   2    -0.124039192680E+04    0.49739E-01   -0.21596E-01  1096   0.136E+00    0.847E-01
DAV:   3    -0.124036968842E+04    0.22238E-01   -0.91672E-02  1424   0.116E+00    0.341E-01
DAV:   4    -0.124037029380E+04   -0.60539E-03   -0.26191E-02  1264   0.469E-01    0.251E-01
DAV:   5    -0.124036997336E+04    0.32044E-03   -0.91967E-03  1520   0.244E-01    0.142E-01
DAV:   6    -0.124036987994E+04    0.93423E-04   -0.11176E-03  1216   0.110E-01    0.772E-02
DAV:   7    -0.124036980969E+04    0.70248E-04   -0.25697E-04   672   0.851E-02
   1 F= -.12403698E+04 E0= -.12403698E+04  d E =-.120564E-41  mag=     0.0000

  free  energy   TOTEN  =     -1240.36980969 eV
  energy  without entropy=    -1240.36980969  energy(sigma->0) =    -1240.36980969
```

It has 2 holes more than the nominal charges would give. It started from PET-MAD's structure, with the bonds round one or two ions bent to hold the extra charge, slightly shaken. In 12 steps F fell by 0.52 eV, E0 ended at −1240.3698 eV, and the largest force ended at 0.039 eV/Å. The cell's moment is 0.00 μB. The relaxation and the second sampling of k took 22 min of wall time on 16 CPU cores.

Its atoms are O 1 to 28, Sr 29 to 35, Ba 36 to 42, Hg 43 to 48 and Pb 49 to 55. These are the relaxed atoms nearest to the defect, and any others that moved far or hold much spin, with the moments that VASP found in their spheres.

| Atom | From the defect (Å) | Offset x, y, z (Å) | Moved (Å) | Moment (μB) |
|---|---|---|---|---|
| O1 | 2.15 | −0.37 −0.13 −2.11 | 0.20 | 0.00 |
| O18 | 2.99 | 0.84 −0.04 2.87 | 1.03 | 0.00 |
| Sr30 | 3.37 | 1.02 1.74 −2.71 | 0.24 | 0.00 |
| O8 | 3.47 | 2.75 1.93 −0.87 | 0.23 | 0.00 |
| O4 | 3.48 | 2.75 −1.94 −0.90 | 0.23 | 0.00 |
| Pb54 | 3.49 | −2.84 −1.82 −0.89 | 0.21 | 0.00 |
| Sr29 | 3.51 | 1.09 −1.87 −2.76 | 0.11 | 0.00 |
| O23 | 3.58 | −2.78 −1.89 1.23 | 0.07 | 0.00 |
| Pb52 | 3.59 | −2.91 1.90 −0.88 | 0.12 | 0.00 |
| O15 | 3.63 | −2.83 1.90 1.25 | 0.04 | 0.00 |
| Ba38 | 3.66 | 2.55 1.88 1.83 | 0.16 | 0.00 |
| Ba40 | 3.67 | 2.57 −1.92 1.79 | 0.20 | 0.00 |
| Sr33 | 3.74 | −1.15 −1.96 2.98 | 0.05 | 0.00 |
| Sr31 | 3.76 | −1.17 1.96 2.98 | 0.06 | 0.00 |
| Pb53 | 5.05 | 1.15 −0.02 4.92 | 0.47 | 0.00 |
| O19 | 5.32 | −0.37 −1.94 −4.93 | 0.37 | 0.00 |

VASP's levels round the last filled one were these, in eV. The second spin's were the same.

```
 spin component 1
 k-point     1 :       0.2300   -0.2300    0.4580
  band No.  band energies     occupation
    234       1.5871      1.00000
    235       1.6779      1.00000
    236       1.7449      1.00000
    237       2.1112      1.00000
    238       2.1306      1.00000
    239       2.2041      1.00000
    240       3.3446      0.00000
    241       4.5982      0.00000
    242       4.6931      0.00000
    243       4.9179      0.00000
    244       5.0476      0.00000
    245       5.1220      0.00000
```

The mean potential at the atoms differs from the perfect cell's so that +0.173 eV is added to each, and the perfect cell's highest filled level, 1.916 eV, is taken away. The shares are from VASP's projections on the atoms.

| Band | Level (eV) | Filling | Atoms spanned | Largest shares |
|---|---|---|---|---|
| 237 | 0.37 | 1.00 | 2.3 | O1 66%, O28 6%, Pb52 5% |
| 238 | 0.39 | 1.00 | 2.1 | O1 68%, Ba39 6%, Sr29 4% |
| 239 | 0.46 | 1.00 | 2.5 | O1 61%, Pb54 9%, O24 8% |
| 240 | 1.60 | 0.00 | 5.4 | Pb53 29%, O19 22%, O18 20% |

E_defect − E_perfect = −1240.3698 − (−1291.8194) = 51.450 eV.

With the second sampling of k the same atoms gave this.

```
   1 F= -.12405096E+04 E0= -.12405096E+04  d E =-.182568E-11  mag=     0.0000
```

There the difference is −1240.5096 − (−1292.0116) = 51.502 eV. The error bar is √(0.052² + 0.001²), which is rounded to 0.05 eV.

Against the pure elements, with E_F = 0, E_f = 51.450 + (−49.056) = 2.39 ± 0.05 eV. It becomes 2.39 + (0.06) = 2.45 eV when O-rich and 2.39 + (0.06) = 2.45 eV when O-poor.

##### Charge −1

VASP printed this energy after each step of the relaxation, in eV, and then these last iterations.

```
   1 F= -.12363861E+04 E0= -.12363861E+04  d E =-.547633E-33  mag=     1.0000
   1 F= -.12371957E+04 E0= -.12371957E+04  d E =-.123720E+04  mag=     1.0004
   2 F= -.12373794E+04 E0= -.12373794E+04  d E =-.123738E+04  mag=     1.0001
   3 F= -.12375295E+04 E0= -.12375295E+04  d E =-.123753E+04  mag=     0.9999
   4 F= -.12373656E+04 E0= -.12373656E+04  d E =-.123737E+04  mag=     0.9999
   5 F= -.12376125E+04 E0= -.12376125E+04  d E =-.123761E+04  mag=     1.0002
   6 F= -.12376777E+04 E0= -.12376777E+04  d E =-.123768E+04  mag=     0.9874
   7 F= -.12376989E+04 E0= -.12376989E+04  d E =-.123770E+04  mag=     1.0100
   8 F= -.12377130E+04 E0= -.12377130E+04  d E =-.123771E+04  mag=     1.0065
   9 F= -.12377184E+04 E0= -.12377184E+04  d E =-.123772E+04  mag=     1.0056
  10 F= -.12377213E+04 E0= -.12377213E+04  d E =-.123772E+04  mag=     1.0169
  11 F= -.12377230E+04 E0= -.12377230E+04  d E =-.123772E+04  mag=     1.0006
  12 F= -.12377235E+04 E0= -.12377235E+04  d E =-.123772E+04  mag=     0.9998
  13 F= -.12377239E+04 E0= -.12377239E+04  d E =-.123772E+04  mag=     1.0000
  14 F= -.12377243E+04 E0= -.12377243E+04  d E =-.123772E+04  mag=     0.9997
  15 F= -.12377244E+04 E0= -.12377244E+04  d E =-.123772E+04  mag=     0.9998
  16 F= -.12377246E+04 E0= -.12377246E+04  d E =-.123772E+04  mag=     1.0001
   1 F= -.12377246E+04 E0= -.12377246E+04  d E =-.177636E-39  mag=     1.0000

       N       E                     dE             d eps       ncg     rms          rms(c)
...
DAV:   2    -0.123773415816E+04    0.19230E-01   -0.90783E-02  1120   0.920E-01    0.529E-01
DAV:   3    -0.123772473283E+04    0.94253E-02   -0.27249E-02  1224   0.688E-01    0.211E-01
DAV:   4    -0.123772485591E+04   -0.12308E-03   -0.15725E-02  1360   0.422E-01    0.176E-01
DAV:   5    -0.123772465342E+04    0.20249E-03   -0.27373E-03  1472   0.152E-01    0.991E-02
DAV:   6    -0.123772461528E+04    0.38131E-04   -0.12921E-03   968   0.935E-02    0.558E-02
DAV:   7    -0.123772460394E+04    0.11340E-04   -0.20043E-04   560   0.604E-02
   1 F= -.12377246E+04 E0= -.12377246E+04  d E =-.177636E-39  mag=     1.0000

  free  energy   TOTEN  =     -1237.72460394 eV
  energy  without entropy=    -1237.72460394  energy(sigma->0) =    -1237.72460394
```

It has 1 hole more than the nominal charges would give. It started from the perfect crystal's positions, with the bonds round one or two ions bent to hold the extra charge, slightly shaken. In 18 steps F fell by 1.34 eV, E0 ended at −1237.7246 eV, and the largest force ended at 0.024 eV/Å. The cell's moment is 1.00 μB. The relaxation and the second sampling of k took 37 min of wall time on 16 CPU cores.

Its atoms are O 1 to 28, Sr 29 to 35, Ba 36 to 42, Hg 43 to 48 and Pb 49 to 55. These are the relaxed atoms nearest to the defect, and any others that moved far or hold much spin, with the moments that VASP found in their spheres.

| Atom | From the defect (Å) | Offset x, y, z (Å) | Moved (Å) | Moment (μB) |
|---|---|---|---|---|
| O1 | 2.11 | −0.40 −0.06 −2.07 | 0.16 | 0.03 |
| O18 | 2.76 | 0.65 −0.02 2.68 | 0.78 | 0.28 |
| Sr30 | 3.40 | 1.01 1.77 −2.71 | 0.22 | 0.00 |
| O8 | 3.43 | 2.70 1.95 −0.85 | 0.17 | 0.00 |
| O4 | 3.45 | 2.72 −1.92 −0.88 | 0.20 | 0.00 |
| Sr29 | 3.46 | 1.04 −1.83 −2.74 | 0.16 | 0.00 |
| Pb54 | 3.53 | −2.88 −1.83 −0.90 | 0.17 | 0.00 |
| Pb52 | 3.59 | −2.92 1.89 −0.88 | 0.11 | 0.00 |
| O23 | 3.60 | −2.81 −1.88 1.23 | 0.05 | 0.00 |
| O15 | 3.64 | −2.85 1.89 1.25 | 0.04 | 0.00 |
| Ba40 | 3.64 | 2.52 −1.89 1.81 | 0.15 | 0.00 |
| Ba38 | 3.64 | 2.51 1.88 1.85 | 0.11 | 0.00 |
| Sr31 | 3.71 | −1.14 1.89 2.98 | 0.03 | 0.00 |
| Sr33 | 3.72 | −1.14 −1.90 2.98 | 0.03 | 0.00 |
| Pb53 | 5.05 | 1.39 −0.01 4.86 | 0.25 | 0.14 |
| O19 | 5.13 | −0.51 −1.94 −4.72 | 0.11 | 0.26 |

VASP's levels round the last filled one were these, in eV.

```
 spin component 1
 k-point     1 :       0.2300   -0.2300    0.4580
  band No.  band energies     occupation
    235       1.6504      1.00000
    236       1.7061      1.00000
    237       1.9392      1.00000
    238       2.1017      1.00000
    239       2.1453      1.00000
    240       2.1735      1.00000
    241       4.5591      0.00000
    242       4.6705      0.00000
    243       4.8402      0.00000
    244       4.9768      0.00000
    245       5.0175      0.00000
    246       5.1604      0.00000
 spin component 2
 k-point     1 :       0.2300   -0.2300    0.4580
  band No.  band energies     occupation
    234       1.5896      1.00000
    235       1.6621      1.00000
    236       1.7184      1.00000
    237       2.1269      1.00000
    238       2.1485      1.00000
    239       2.1802      1.00000
    240       3.0673      0.00000
    241       4.5703      0.00000
    242       4.6831      0.00000
    243       4.8525      0.00000
    244       4.9923      0.00000
    245       5.0394      0.00000
```

The mean potential at the atoms differs from the perfect cell's so that +0.145 eV is added to each, and the perfect cell's highest filled level, 1.916 eV, is taken away. The shares are from VASP's projections on the atoms.

| Spin | Band | Level (eV) | Filling | Atoms spanned | Largest shares |
|---|---|---|---|---|---|
| up | 237 | 0.17 | 1.00 | 8.8 | O1 24%, Pb53 16%, O18 11% |
| up | 238 | 0.33 | 1.00 | 2.3 | O1 65%, O28 5%, Pb52 4% |
| up | 239 | 0.37 | 1.00 | 2.9 | O1 58%, Pb54 6%, O24 6% |
| up | 240 | 0.40 | 1.00 | 4 | O1 47%, Pb53 10%, O19 9% |
| up | 241 | 2.79 | 0.00 | 27.7 | Hg44 8%, O9 6%, Hg47 6% |
| down | 237 | 0.36 | 1.00 | 2.4 | O1 64%, O28 5%, Pb52 5% |
| down | 238 | 0.38 | 1.00 | 2.3 | O1 66%, Ba39 4%, O16 3% |
| down | 239 | 0.41 | 1.00 | 2.1 | O1 69%, Pb54 5%, O24 5% |
| down | 240 | 1.30 | 0.00 | 4.8 | O18 27%, O19 27%, Pb53 24% |

VASP's potentials at the atoms were these, in eV.

```
       1 -73.3093       2 -75.5512       3 -74.9008       4 -74.9989       5 -75.4380
       6 -75.5598       7 -74.8108       8 -75.0383       9 -75.4959      10 -75.6706
      11 -74.7304      12 -75.1048      13 -75.4737      14 -75.6124      15 -74.7886
      16 -75.0608      17 -75.4343      18 -74.9798      19 -75.0218      20 -75.1466
      21 -75.4901      22 -75.5991      23 -74.8313      24 -74.8687      25 -75.4762
      26 -75.5417      27 -74.7895      28 -74.9021      29 -40.5958      30 -40.5780
      31 -40.9259      32 -40.9301      33 -40.8361      34 -40.9087      35 -40.8679
      36 -40.7476      37 -40.7369      38 -40.7517      39 -40.3337      40 -40.7424
      41 -40.7696      42 -40.7409      43 -46.3663      44 -46.3613      45 -46.2861
      46 -46.3194      47 -46.3165      48 -46.3514      49 -99.9359      50 -99.9080
      51 -99.8204      52 -99.8212      53-100.0033      54 -99.8378      55 -99.8189
```

The point-charge model gives +0.178 eV for the images. Beyond 4.93 Å the 28 far atoms' potentials differ from the model's by +0.149 V, with a scatter of 0.079 V. So E_corr = 0.178 − (−1)(0.149) = +0.327 eV.

E_defect − E_perfect = −1237.7246 − (−1291.8194) = 54.095 eV.

With the second sampling of k the same atoms gave this.

```
   1 F= -.12378745E+04 E0= -.12378745E+04  d E =-.336446E-11  mag=     1.0000
```

There the difference is −1237.8745 − (−1292.0116) = 54.137 eV. The error bar is √(0.042² + 0.079² + 0.000²), which is rounded to 0.09 eV.

Against the pure elements, with E_F = 0, E_f = 54.095 + (0.327) + (−49.056) + (−1)(1.495) = 3.87 ± 0.09 eV. It becomes 3.87 + (0.06) = 3.93 eV when O-rich and 3.87 + (0.06) = 3.93 eV when O-poor.

##### Charge −2

VASP printed this energy after each step of the relaxation, in eV, and then these last iterations.

```
   1 F= -.12336091E+04 E0= -.12336091E+04  d E =-.370714E-29
   1 F= -.12347808E+04 E0= -.12347808E+04  d E =-.123478E+04
   2 F= -.12349577E+04 E0= -.12349577E+04  d E =-.123496E+04
   3 F= -.12349725E+04 E0= -.12349725E+04  d E =-.123497E+04
   4 F= -.12350472E+04 E0= -.12350472E+04  d E =-.123505E+04
   5 F= -.12350437E+04 E0= -.12350437E+04  d E =-.123504E+04
   6 F= -.12350588E+04 E0= -.12350588E+04  d E =-.123506E+04
   7 F= -.12350564E+04 E0= -.12350564E+04  d E =-.123506E+04
   8 F= -.12350622E+04 E0= -.12350622E+04  d E =-.123506E+04
   9 F= -.12350610E+04 E0= -.12350610E+04  d E =-.123506E+04
  10 F= -.12350630E+04 E0= -.12350630E+04  d E =-.123506E+04
   1 F= -.12350624E+04 E0= -.12350624E+04  d E =-.949257E-40
   1 F= -.12350633E+04 E0= -.12350633E+04  d E =-.355900E-37

       N       E                     dE             d eps       ncg     rms          rms(c)
DAV:   1    -0.123511142737E+04   -0.12351E+04   -0.24218E+00   544   0.364E+00    0.116E+00
DAV:   2    -0.123507451933E+04    0.36908E-01   -0.14446E-01   608   0.107E+00    0.708E-01
DAV:   3    -0.123506318842E+04    0.11331E-01   -0.97751E-02   680   0.971E-01    0.337E-01
DAV:   4    -0.123506336915E+04   -0.18073E-03   -0.15853E-02   608   0.360E-01    0.244E-01
DAV:   5    -0.123506336487E+04    0.42829E-05   -0.90526E-03   672   0.218E-01    0.121E-01
DAV:   6    -0.123506334464E+04    0.20229E-04   -0.10707E-03   544   0.968E-02
   1 F= -.12350633E+04 E0= -.12350633E+04  d E =-.355900E-37

  free  energy   TOTEN  =     -1235.06334464 eV
  energy  without entropy=    -1235.06334464  energy(sigma->0) =    -1235.06334464
```

At this charge every ion could keep its nominal one. It started from the perfect crystal's positions, slightly shaken. In 13 steps F fell by 1.45 eV, E0 ended at −1235.0633 eV, and the largest force ended at 0.019 eV/Å. Its electrons are even in number, and this run had no unpaired spins. The relaxation and the second sampling of k took 16 min of wall time on 16 CPU cores.

Its atoms are O 1 to 28, Sr 29 to 35, Ba 36 to 42, Hg 43 to 48 and Pb 49 to 55. These are the relaxed atoms nearest to the defect, and any others that moved far.

| Atom | From the defect (Å) | Offset x, y, z (Å) | Moved (Å) |
|---|---|---|---|
| O1 | 2.09 | −0.43 0.04 −2.04 | 0.17 |
| O18 | 2.57 | 0.56 −0.02 2.50 | 0.58 |
| Sr29 | 3.38 | 0.96 −1.78 −2.71 | 0.25 |
| O8 | 3.40 | 2.68 1.93 −0.83 | 0.13 |
| O4 | 3.41 | 2.68 −1.92 −0.85 | 0.14 |
| Sr30 | 3.42 | 1.01 1.81 −2.72 | 0.20 |
| Pb54 | 3.55 | −2.89 −1.85 −0.89 | 0.14 |
| Pb52 | 3.57 | −2.91 1.87 −0.87 | 0.11 |
| Ba40 | 3.60 | 2.45 −1.86 1.86 | 0.12 |
| Ba38 | 3.60 | 2.45 1.85 1.88 | 0.10 |
| O23 | 3.62 | −2.83 −1.88 1.23 | 0.04 |
| O15 | 3.64 | −2.86 1.87 1.25 | 0.05 |
| Sr31 | 3.64 | −1.09 1.82 2.96 | 0.11 |
| Sr33 | 3.66 | −1.09 −1.84 2.97 | 0.09 |

VASP's levels round the last filled one were these, in eV.

```
 k-point     1 :       0.2300   -0.2300    0.4580
  band No.  band energies     occupation
    235       1.6951      2.00000
    236       1.7517      2.00000
    237       2.0980      2.00000
    238       2.1195      2.00000
    239       2.1657      2.00000
    240       2.3866      2.00000
    241       4.5108      0.00000
    242       4.6433      0.00000
    243       4.7708      0.00000
    244       4.8936      0.00000
    245       4.9388      0.00000
    246       5.1274      0.00000
```

The mean potential at the atoms differs from the perfect cell's so that +0.125 eV is added to each, and the perfect cell's highest filled level, 1.916 eV, is taken away. The shares are from VASP's projections on the atoms.

| Band | Level (eV) | Filling | Atoms spanned | Largest shares |
|---|---|---|---|---|
| 237 | 0.31 | 1.00 | 3.4 | O1 52%, O18 8%, O28 6% |
| 238 | 0.33 | 1.00 | 2.4 | O1 63%, O24 4%, Pb54 4% |
| 239 | 0.38 | 1.00 | 2.1 | O1 68%, Ba39 4%, Pb54 3% |
| 240 | 0.60 | 1.00 | 5.3 | O18 30%, O19 19%, O1 19% |
| 241 | 2.72 | 0.00 | 27.6 | Hg44 8%, Hg47 6%, Hg46 6% |

VASP's potentials at the atoms were these, in eV.

```
       1 -73.2516       2 -75.6377       3 -74.9376       4 -75.0396       5 -75.4640
       6 -75.6157       7 -74.7622       8 -75.0551       9 -75.5002      10 -75.6759
      11 -74.7618      12 -74.9471      13 -75.4887      14 -75.6666      15 -74.8376
      16 -75.1530      17 -75.5143      18 -73.6855      19 -74.2859      20 -74.9647
      21 -75.4861      22 -75.6758      23 -74.8589      24 -74.9331      25 -75.5125
      26 -75.6196      27 -74.8401      28 -74.9408      29 -40.6014      30 -40.5813
      31 -40.7459      32 -41.0135      33 -40.7036      34 -40.9481      35 -40.9013
      36 -40.8566      37 -40.8087      38 -40.7373      39 -40.2516      40 -40.7252
      41 -40.6073      42 -40.8364      43 -46.4253      44 -46.4317      45 -46.4026
      46 -46.4447      47 -46.4161      48 -46.4272      49-100.0153      50 -99.8762
      51 -99.8447      52 -99.9378      53 -99.6418      54 -99.9373      55 -99.8980
```

O18, 2.6 Å away, lies 1.5 V from the far atoms' median. So the alignment leaves out Pb53.

The point-charge model gives +0.711 eV for the images. Beyond 4.93 Å the 27 remaining far atoms' potentials differ from the model's by +0.077 V, with a scatter of 0.123 V. So E_corr = 0.711 − (−2)(0.077) = +0.865 eV.

E_defect − E_perfect = −1235.0633 − (−1291.8194) = 56.756 eV.

With the second sampling of k the same atoms gave this.

```
   1 F= -.12352266E+04 E0= -.12352266E+04  d E =-.274035E-12
```

There the difference is −1235.2266 − (−1292.0116) = 56.785 eV. The error bar is √(0.029² + 0.245² + 0.000²), which is rounded to 0.25 eV.

Against the pure elements, with E_F = 0, E_f = 56.756 + (0.865) + (−49.056) + (−2)(1.495) = 5.57 ± 0.25 eV. It becomes 5.57 + (0.06) = 5.63 eV when O-rich and 5.57 + (0.06) = 5.63 eV when O-poor.

##### Its transition levels

Its lowest states cross where E_F = (3.87 − (2.39))/1 = 1.48 eV, from 0 to −1 and E_F = (5.57 − (3.87))/1 = 1.70 eV, from −1 to −2.

#### The Hg interstitial, from void 2

##### Charge +2

VASP printed this energy after each step of the relaxation, in eV, and then these last iterations.

```
   1 F= -.13429493E+04 E0= -.13429488E+04  d E =-.822902E-03
   1 F= -.13438143E+04 E0= -.13438143E+04  d E =-.134381E+04
   2 F= -.13439641E+04 E0= -.13439641E+04  d E =-.134396E+04
   3 F= -.13442484E+04 E0= -.13442484E+04  d E =-.134425E+04
   4 F= -.13439933E+04 E0= -.13439933E+04  d E =-.134399E+04
   5 F= -.13444263E+04 E0= -.13444263E+04  d E =-.134443E+04
   6 F= -.13444395E+04 E0= -.13444395E+04  d E =-.134444E+04
   7 F= -.13445223E+04 E0= -.13445223E+04  d E =-.134452E+04
   8 F= -.13445166E+04 E0= -.13445166E+04  d E =-.134452E+04
   9 F= -.13445356E+04 E0= -.13445356E+04  d E =-.134454E+04
  10 F= -.13445325E+04 E0= -.13445325E+04  d E =-.134453E+04
  11 F= -.13445402E+04 E0= -.13445402E+04  d E =-.134454E+04
  12 F= -.13445392E+04 E0= -.13445392E+04  d E =-.134454E+04
  13 F= -.13445411E+04 E0= -.13445411E+04  d E =-.134454E+04
  14 F= -.13445405E+04 E0= -.13445405E+04  d E =-.134454E+04
  15 F= -.13445415E+04 E0= -.13445415E+04  d E =-.134454E+04
   1 F= -.13445410E+04 E0= -.13445410E+04  d E =-.567910E-12

       N       E                     dE             d eps       ncg     rms          rms(c)
...
DAV:   2    -0.134456923394E+04    0.65612E-01   -0.29209E-01   568   0.157E+00    0.104E+00
DAV:   3    -0.134454104712E+04    0.28187E-01   -0.93184E-02   632   0.104E+00    0.451E-01
DAV:   4    -0.134454152510E+04   -0.47798E-03   -0.40561E-02   688   0.563E-01    0.302E-01
DAV:   5    -0.134454106444E+04    0.46066E-03   -0.89561E-03   744   0.270E-01    0.158E-01
DAV:   6    -0.134454106202E+04    0.24174E-05   -0.18401E-03   584   0.120E-01    0.936E-02
DAV:   7    -0.134454098903E+04    0.72995E-04   -0.33676E-04   384   0.719E-02
   1 F= -.13445410E+04 E0= -.13445410E+04  d E =-.567910E-12

  free  energy   TOTEN  =     -1344.54098903 eV
  energy  without entropy=    -1344.54098903  energy(sigma->0) =    -1344.54098903
```

At this charge every ion could keep its nominal one. It started from PET-MAD's structure, slightly shaken. In 17 steps F fell by 1.59 eV, E0 ended at −1344.5410 eV, and the largest force ended at 0.047 eV/Å. Its electrons are even in number, and this run had no unpaired spins. The relaxation and the second sampling of k took 37 min of wall time on 16 CPU cores.

Its atoms are O 1 to 28, Sr 29 to 35, Ba 36 to 42, Hg 43 to 50 and Pb 51 to 57. These are the relaxed atoms nearest to the defect, and any others that moved far.

| Atom | From the defect (Å) | Offset x, y, z (Å) | Moved (Å) |
|---|---|---|---|
| Hg50 (the defect's) | 0.00 | 0.00 0.00 0.00 |  |
| O9 | 2.23 | 1.26 1.82 −0.29 | 0.20 |
| O17 | 2.27 | 1.25 −1.87 −0.30 | 0.21 |
| Pb51 | 2.60 | −2.35 −0.04 1.10 | 0.72 |
| O15 | 2.86 | 0.72 −0.04 −2.77 | 0.12 |
| Sr31 | 3.04 | 2.73 −0.03 −1.33 | 0.36 |
| Hg45 | 3.04 | 1.53 1.98 1.74 | 0.23 |
| Hg47 | 3.05 | 1.51 −2.02 1.72 | 0.19 |
| Ba37 | 3.24 | −0.87 1.97 −2.42 | 0.31 |
| Ba36 | 3.27 | −0.86 −2.04 −2.40 | 0.28 |
| O3 | 3.51 | −1.68 −0.06 3.08 | 0.22 |
| O2 | 3.62 | −2.96 −0.02 −2.07 | 0.08 |
| O12 | 3.98 | 3.87 −0.05 0.92 | 0.06 |
| O8 | 3.98 | −3.35 1.85 1.11 | 0.38 |
| O4 | 4.00 | −3.34 −1.92 1.08 | 0.36 |
| O28 | 5.43 | −0.49 1.95 −5.04 | 0.31 |

These pairs are much closer than any of their kind in the perfect crystal: Pb–Hg at 2.60 Å, Sr–Hg at 3.04 Å, Hg–Hg at 3.04 Å and Hg–Hg at 3.05 Å.

VASP's levels round the last filled one were these, in eV.

```
 k-point     1 :       0.2300   -0.2300    0.4580
  band No.  band energies     occupation
    245       1.6501      2.00000
    246       1.7295      2.00000
    247       1.8920      2.00000
    248       1.9785      2.00000
    249       2.0061      2.00000
    250       2.0710      2.00000
    251       3.7236      0.00000
    252       4.8220      0.00000
    253       4.9284      0.00000
    254       4.9559      0.00000
    255       5.0952      0.00000
    256       5.1972      0.00000
```

The mean potential at the atoms differs from the perfect cell's so that −0.099 eV is added to each, and the perfect cell's highest filled level, 1.916 eV, is taken away. The shares are from VASP's projections on the atoms.

| Band | Level (eV) | Filling | Atoms spanned | Largest shares |
|---|---|---|---|---|
| 250 | 0.06 | 1.00 | 8.8 | O24 21%, O12 19%, Pb53 13% |
| 251 | 1.71 | 0.00 | 10.1 | Pb51 18%, Hg50 16%, O8 10% |

VASP's potentials at the atoms were these, in eV.

```
       1 -74.9798       2 -75.2724       3 -74.7577       4 -75.4432       5 -75.0871
       6 -75.1812       7 -74.5519       8 -75.4768       9 -75.9531      10 -75.2439
      11 -74.3955      12 -74.6086      13 -75.1487      14 -75.2620      15 -74.6740
      16 -74.6966      17 -75.9690      18 -75.1757      19 -74.4794      20 -74.7467
      21 -75.0654      22 -75.3969      23 -74.4097      24 -74.6290      25 -75.0104
      26 -75.1545      27 -74.5338      28 -74.8089      29 -40.3402      30 -40.4113
      31 -40.6034      32 -40.5936      33 -40.3915      34 -40.3605      35 -40.3316
      36 -40.3812      37 -40.4459      38 -40.3083      39 -40.0844      40 -40.2039
      41 -40.1592      42 -40.1089      43 -45.8023      44 -45.8727      45 -46.0021
      46 -46.0420      47 -46.1975      48 -45.8550      49 -45.8573      50 -46.3684
      51-100.2339      52 -99.6590      53 -99.3529      54 -99.5933      55 -99.4404
      56 -99.4153      57 -99.6665
```

The point-charge model gives +0.711 eV for the images. Beyond 4.93 Å the 33 far atoms' potentials differ from the model's by −0.105 V, with a scatter of 0.086 V. So E_corr = 0.711 − (+2)(−0.105) = +0.921 eV.

E_defect − E_perfect = −1344.5410 − (−1291.8194) = −52.722 eV.

With the second sampling of k the same atoms gave this.

```
   1 F= -.13446978E+04 E0= -.13446978E+04  d E =-.255274E-15
```

There the difference is −1344.6978 − (−1292.0116) = −52.686 eV. The error bar is √(0.035² + 0.171² + 0.002²), which is rounded to 0.18 eV.

Against the pure elements, with E_F = 0, E_f = −52.722 + (0.921) − (−49.056) + (+2)(1.495) = 0.25 ± 0.18 eV. It becomes 0.25 − (0.06) = 0.19 eV when O-rich and 0.25 − (0.06) = 0.19 eV when O-poor.

##### Charge +1

VASP printed this energy after each step of the relaxation, in eV, and then these last iterations.

```
   1 F= -.13402819E+04 E0= -.13402819E+04  d E =-.134703E-15  mag=     1.0000
   1 F= -.13410006E+04 E0= -.13410006E+04  d E =-.134100E+04  mag=     0.9999
   2 F= -.13408983E+04 E0= -.13408983E+04  d E =-.134090E+04  mag=     1.0000
   3 F= -.13413005E+04 E0= -.13413005E+04  d E =-.134130E+04  mag=     1.0001
   4 F= -.13413127E+04 E0= -.13413127E+04  d E =-.134131E+04  mag=     1.0000
   5 F= -.13413454E+04 E0= -.13413454E+04  d E =-.134135E+04  mag=     1.0000
   6 F= -.13413450E+04 E0= -.13413450E+04  d E =-.134135E+04  mag=     1.0000
   7 F= -.13413588E+04 E0= -.13413588E+04  d E =-.134136E+04  mag=     1.0000
   8 F= -.13413572E+04 E0= -.13413572E+04  d E =-.134136E+04  mag=     1.0000
   9 F= -.13413611E+04 E0= -.13413611E+04  d E =-.134136E+04  mag=     1.0000
  10 F= -.13413593E+04 E0= -.13413593E+04  d E =-.134136E+04  mag=     1.0000
  11 F= -.13413621E+04 E0= -.13413621E+04  d E =-.134136E+04  mag=     1.0000
   1 F= -.13413617E+04 E0= -.13413617E+04  d E =-.542882E-35  mag=     1.0000

       N       E                     dE             d eps       ncg     rms          rms(c)
...
DAV:   2    -0.134139101995E+04    0.74791E-01   -0.32169E-01  1208   0.167E+00    0.100E+00
DAV:   3    -0.134136178086E+04    0.29239E-01   -0.11424E-01  1304   0.111E+00    0.452E-01
DAV:   4    -0.134136234193E+04   -0.56107E-03   -0.39320E-02  1408   0.581E-01    0.313E-01
DAV:   5    -0.134136186813E+04    0.47381E-03   -0.11853E-02  1440   0.294E-01    0.147E-01
DAV:   6    -0.134136177750E+04    0.90624E-04   -0.16630E-03  1088   0.134E-01    0.919E-02
DAV:   7    -0.134136170809E+04    0.69414E-04   -0.71772E-04   856   0.913E-02
   1 F= -.13413617E+04 E0= -.13413617E+04  d E =-.542882E-35  mag=     1.0000

  free  energy   TOTEN  =     -1341.36170809 eV
  energy  without entropy=    -1341.36170809  energy(sigma->0) =    -1341.36170809
```

It has 1 electron more than the nominal charges would give. It started from PET-MAD's structure, with the bonds round one or two ions bent to hold the extra charge, slightly shaken. In 13 steps F fell by 1.08 eV, E0 ended at −1341.3617 eV, and the largest force ended at 0.044 eV/Å. The cell's moment is 1.00 μB. The relaxation and the second sampling of k took 22 min of wall time on 16 CPU cores.

Its atoms are O 1 to 28, Sr 29 to 35, Ba 36 to 42, Hg 43 to 50 and Pb 51 to 57. These are the relaxed atoms nearest to the defect, and any others that moved far or hold much spin, with the moments that VASP found in their spheres.

| Atom | From the defect (Å) | Offset x, y, z (Å) | Moved (Å) | Moment (μB) |
|---|---|---|---|---|
| Hg50 (the defect's) | 0.00 | 0.00 0.00 0.00 |  | 0.10 |
| O9 | 2.36 | 1.31 1.86 −0.61 | 0.20 | 0.08 |
| O17 | 2.42 | 1.31 −1.93 −0.64 | 0.21 | 0.07 |
| Pb51 | 2.67 | −2.57 −0.06 0.75 | 0.97 | 0.12 |
| Hg47 | 2.95 | 1.58 −2.08 1.36 | 0.24 | 0.00 |
| Hg45 | 2.95 | 1.60 2.04 1.41 | 0.28 | 0.00 |
| Sr31 | 3.15 | 2.70 −0.03 −1.61 | 0.27 | 0.00 |
| O3 | 3.21 | −1.71 −0.06 2.71 | 0.28 | 0.04 |
| O15 | 3.31 | 0.84 −0.06 −3.20 | 0.02 | 0.00 |
| Ba37 | 3.34 | −0.76 1.90 −2.64 | 0.18 | 0.00 |
| Ba36 | 3.38 | −0.74 −2.00 −2.62 | 0.16 | 0.00 |
| O2 | 3.79 | −2.91 −0.05 −2.42 | 0.04 | 0.01 |
| O12 | 4.01 | 3.96 −0.04 0.59 | 0.06 | 0.00 |
| O8 | 4.03 | −3.35 2.09 0.82 | 0.50 | 0.16 |
| O4 | 4.08 | −3.35 −2.20 0.81 | 0.49 | 0.16 |

These pairs are much closer than any of their kind in the perfect crystal: Pb–Hg at 2.67 Å, Hg–Hg at 2.95 Å and Hg–Hg at 2.95 Å.

VASP's levels round the last filled one were these, in eV.

```
 spin component 1
 k-point     1 :       0.2300   -0.2300    0.4580
  band No.  band energies     occupation
    246       1.7939      1.00000
    247       1.9237      1.00000
    248       1.9452      1.00000
    249       1.9664      1.00000
    250       2.0265      1.00000
    251       2.7068      1.00000
    252       4.6113      0.00000
    253       4.8231      0.00000
    254       4.9703      0.00000
    255       5.0624      0.00000
    256       5.1972      0.00000
    257       5.2734      0.00000
 spin component 2
 k-point     1 :       0.2300   -0.2300    0.4580
  band No.  band energies     occupation
    245       1.7928      1.00000
    246       1.8275      1.00000
    247       1.9441      1.00000
    248       1.9590      1.00000
    249       1.9829      1.00000
    250       2.0340      1.00000
    251       3.2249      0.00000
    252       4.7150      0.00000
    253       4.8432      0.00000
    254       5.0026      0.00000
    255       5.0861      0.00000
    256       5.2089      0.00000
```

The mean potential at the atoms differs from the perfect cell's so that −0.121 eV is added to each, and the perfect cell's highest filled level, 1.916 eV, is taken away. The shares are from VASP's projections on the atoms.

| Spin | Band | Level (eV) | Filling | Atoms spanned | Largest shares |
|---|---|---|---|---|---|
| up | 251 | 0.67 | 1.00 | 9.4 | Pb51 19%, Hg50 16%, O4 12% |
| up | 252 | 2.57 | 0.00 | 15.3 | Hg50 15%, Pb51 10%, Hg45 10% |
| down | 250 | 0.00 | 1.00 | 14.2 | O24 15%, O12 14%, O16 9% |
| down | 251 | 1.19 | 0.00 | 9.3 | Pb51 19%, O4 14%, O8 14% |
| down | 252 | 2.68 | 0.00 | 18.2 | Hg50 13%, Hg45 9%, Pb51 9% |

VASP's potentials at the atoms were these, in eV.

```
       1 -75.1119       2 -75.2983       3 -74.5977       4 -75.0850       5 -75.0180
       6 -75.1506       7 -74.4606       8 -75.1150       9 -75.6621      10 -75.1828
      11 -74.4752      12 -74.6568      13 -75.1410      14 -75.3075      15 -74.5729
      16 -74.6892      17 -75.6306      18 -75.2468      19 -74.5295      20 -74.7634
      21 -75.0693      22 -75.3991      23 -74.4734      24 -74.7273      25 -74.9644
      26 -75.2065      27 -74.4385      28 -74.7602      29 -40.4492      30 -40.4961
      31 -40.5678      32 -40.7198      33 -40.4173      34 -40.3319      35 -40.3484
      36 -40.4358      37 -40.4325      38 -40.2828      39 -40.2104      40 -40.2000
      41 -40.2151      42 -40.1933      43 -45.9907      44 -45.7556      45 -46.0479
      46 -46.0245      47 -46.1894      48 -45.8830      49 -45.7359      50 -46.0119
      51 -99.9391      52 -99.5155      53 -99.4615      54 -99.5371      55 -99.5020
      56 -99.4938      57 -99.4867
```

The point-charge model gives +0.178 eV for the images. Beyond 4.93 Å the 33 far atoms' potentials differ from the model's by −0.137 V, with a scatter of 0.083 V. So E_corr = 0.178 − (+1)(−0.137) = +0.315 eV.

E_defect − E_perfect = −1341.3617 − (−1291.8194) = −49.542 eV.

With the second sampling of k the same atoms gave this.

```
   1 F= -.13415344E+04 E0= -.13415344E+04  d E =-.886966E-18  mag=     1.0000
```

There the difference is −1341.5344 − (−1292.0116) = −49.523 eV. The error bar is √(0.020² + 0.083² + 0.001²), which is rounded to 0.09 eV.

Against the pure elements, with E_F = 0, E_f = −49.542 + (0.315) − (−49.056) + (+1)(1.495) = 1.32 ± 0.09 eV. It becomes 1.32 − (0.06) = 1.27 eV when O-rich and 1.32 − (0.06) = 1.27 eV when O-poor.

##### Charge 0

VASP printed this energy after each step of the relaxation, in eV, and then these last iterations.

```
   1 F= -.13383390E+04 E0= -.13383390E+04  d E =-.450758E-12
   1 F= -.13384054E+04 E0= -.13384054E+04  d E =-.133841E+04
   2 F= -.13384510E+04 E0= -.13384510E+04  d E =-.133845E+04
   3 F= -.13384589E+04 E0= -.13384589E+04  d E =-.133846E+04
   4 F= -.13384735E+04 E0= -.13384735E+04  d E =-.133847E+04
   5 F= -.13384752E+04 E0= -.13384752E+04  d E =-.133848E+04
   6 F= -.13384793E+04 E0= -.13384793E+04  d E =-.133848E+04
   7 F= -.13384794E+04 E0= -.13384794E+04  d E =-.133848E+04
   8 F= -.13384814E+04 E0= -.13384814E+04  d E =-.133848E+04
   9 F= -.13384811E+04 E0= -.13384811E+04  d E =-.133848E+04
  10 F= -.13384820E+04 E0= -.13384820E+04  d E =-.133848E+04
   1 F= -.13384818E+04 E0= -.13384818E+04  d E =-.140261E-15

       N       E                     dE             d eps       ncg     rms          rms(c)
DAV:   1    -0.133852975560E+04   -0.13385E+04   -0.24459E+00   608   0.393E+00    0.116E+00
DAV:   2    -0.133849633651E+04    0.33419E-01   -0.16430E-01   600   0.120E+00    0.719E-01
DAV:   3    -0.133848188850E+04    0.14448E-01   -0.50518E-02   696   0.886E-01    0.327E-01
DAV:   4    -0.133848213091E+04   -0.24240E-03   -0.23765E-02   744   0.506E-01    0.233E-01
DAV:   5    -0.133848182048E+04    0.31043E-03   -0.71063E-03   728   0.229E-01    0.111E-01
DAV:   6    -0.133848180569E+04    0.14790E-04   -0.10653E-03   536   0.937E-02
   1 F= -.13384818E+04 E0= -.13384818E+04  d E =-.140261E-15

  free  energy   TOTEN  =     -1338.48180569 eV
  energy  without entropy=    -1338.48180569  energy(sigma->0) =    -1338.48180569
```

It has 2 electrons more than the nominal charges would give. It started from PET-MAD's structure, slightly shaken. In 12 steps F fell by 0.14 eV, E0 ended at −1338.4818 eV, and the largest force ended at 0.034 eV/Å. Its electrons are even in number, and this run had no unpaired spins. The relaxation and the second sampling of k took 12 min of wall time on 16 CPU cores.

Its atoms are O 1 to 28, Sr 29 to 35, Ba 36 to 42, Hg 43 to 50 and Pb 51 to 57. These are the relaxed atoms nearest to the defect, and any others that moved far.

| Atom | From the defect (Å) | Offset x, y, z (Å) | Moved (Å) |
|---|---|---|---|
| Hg50 (the defect's) | 0.00 | 0.00 0.00 0.00 |  |
| O9 | 2.49 | 1.40 1.92 −0.76 | 0.23 |
| O17 | 2.57 | 1.40 −2.00 −0.82 | 0.25 |
| Pb51 | 2.73 | −2.66 −0.07 0.58 | 1.12 |
| Hg47 | 2.93 | 1.65 −2.11 1.18 | 0.27 |
| Hg45 | 2.93 | 1.66 2.08 1.24 | 0.30 |
| O3 | 3.07 | −1.71 −0.06 2.55 | 0.34 |
| Sr31 | 3.22 | 2.72 −0.02 −1.72 | 0.20 |
| Ba37 | 3.36 | −0.67 1.87 −2.71 | 0.09 |
| Ba36 | 3.42 | −0.65 −1.99 −2.70 | 0.09 |
| O15 | 3.49 | 0.92 −0.08 −3.37 | 0.04 |
| O2 | 3.85 | −2.84 −0.07 −2.59 | 0.04 |
| Pb52 | 4.03 | −1.60 3.68 0.42 | 0.10 |
| O8 | 4.06 | −3.29 2.29 0.68 | 0.62 |
| O4 | 4.13 | −3.29 −2.39 0.67 | 0.63 |

These pairs are much closer than any of their kind in the perfect crystal: Pb–Hg at 2.73 Å, Hg–Hg at 2.93 Å, Hg–Hg at 2.93 Å and Hg–Pb at 3.07 Å.

VASP's levels round the last filled one were these, in eV.

```
 k-point     1 :       0.2300   -0.2300    0.4580
  band No.  band energies     occupation
    246       1.8926      2.00000
    247       1.9278      2.00000
    248       1.9711      2.00000
    249       2.0157      2.00000
    250       2.0325      2.00000
    251       2.6001      2.00000
    252       4.4597      0.00000
    253       4.8291      0.00000
    254       5.0152      0.00000
    255       5.0691      0.00000
    256       5.1813      0.00000
    257       5.2761      0.00000
```

The mean potential at the atoms differs from the perfect cell's so that −0.147 eV is added to each, and the perfect cell's highest filled level, 1.916 eV, is taken away. The shares are from VASP's projections on the atoms.

| Band | Level (eV) | Filling | Atoms spanned | Largest shares |
|---|---|---|---|---|
| 251 | 0.54 | 1.00 | 10.3 | Pb51 16%, O4 14%, O8 14% |
| 252 | 2.40 | 0.00 | 13.7 | Hg50 16%, Pb51 14%, Hg45 8% |

E_defect − E_perfect = −1338.4818 − (−1291.8194) = −46.662 eV.

With the second sampling of k the same atoms gave this.

```
   1 F= -.13386586E+04 E0= -.13386586E+04  d E =-.261457E-49
```

There the difference is −1338.6586 − (−1292.0116) = −46.647 eV. The error bar is √(0.015² + 0.001²), which is rounded to 0.02 eV.

Against the pure elements, with E_F = 0, E_f = −46.662 − (−49.056) = 2.39 ± 0.02 eV. It becomes 2.39 − (0.06) = 2.34 eV when O-rich and 2.39 − (0.06) = 2.34 eV when O-poor.

##### Its transition levels

Its lowest states cross where E_F = (2.39 − (0.25))/2 = 1.07 eV, from +2 to 0.

#### The Hg-on-Ba antisite, on site Ba1

##### Charge +2, started with one Pb oxidised by two

VASP printed this energy after each step of the relaxation, in eV, and then these last iterations.

```
   1 F= -.13082697E+04 E0= -.13082697E+04  d E =-.838143E-31
   1 F= -.13103553E+04 E0= -.13103553E+04  d E =-.131036E+04
   2 F= -.13113614E+04 E0= -.13113614E+04  d E =-.131136E+04
   3 F= -.13117640E+04 E0= -.13117640E+04  d E =-.131176E+04
   4 F= -.13120048E+04 E0= -.13120048E+04  d E =-.131200E+04
   5 F= -.13122430E+04 E0= -.13122430E+04  d E =-.131224E+04
   6 F= -.13123648E+04 E0= -.13123648E+04  d E =-.131236E+04
   7 F= -.13124453E+04 E0= -.13124453E+04  d E =-.131245E+04
   8 F= -.13124757E+04 E0= -.13124757E+04  d E =-.131248E+04
   9 F= -.13125302E+04 E0= -.13125302E+04  d E =-.131253E+04
  10 F= -.13125623E+04 E0= -.13125623E+04  d E =-.131256E+04
  11 F= -.13126075E+04 E0= -.13126075E+04  d E =-.131261E+04
  12 F= -.13126582E+04 E0= -.13126582E+04  d E =-.131266E+04
  13 F= -.13126843E+04 E0= -.13126843E+04  d E =-.131268E+04
  14 F= -.13127188E+04 E0= -.13127188E+04  d E =-.131272E+04
  15 F= -.13127240E+04 E0= -.13127240E+04  d E =-.131272E+04
  16 F= -.13127548E+04 E0= -.13127548E+04  d E =-.131275E+04
  17 F= -.13127576E+04 E0= -.13127576E+04  d E =-.131276E+04
  18 F= -.13127710E+04 E0= -.13127710E+04  d E =-.131277E+04
  19 F= -.13127777E+04 E0= -.13127777E+04  d E =-.131278E+04
  20 F= -.13127875E+04 E0= -.13127875E+04  d E =-.131279E+04
  21 F= -.13127977E+04 E0= -.13127977E+04  d E =-.131280E+04
  22 F= -.13128091E+04 E0= -.13128091E+04  d E =-.131281E+04
  23 F= -.13128344E+04 E0= -.13128344E+04  d E =-.131283E+04
  24 F= -.13128770E+04 E0= -.13128770E+04  d E =-.131288E+04
  25 F= -.13129186E+04 E0= -.13129186E+04  d E =-.131292E+04
  26 F= -.13129509E+04 E0= -.13129509E+04  d E =-.131295E+04
  27 F= -.13129376E+04 E0= -.13129376E+04  d E =-.131294E+04
  28 F= -.13130332E+04 E0= -.13130332E+04  d E =-.131303E+04
  29 F= -.13130438E+04 E0= -.13130438E+04  d E =-.131304E+04
  30 F= -.13130800E+04 E0= -.13130800E+04  d E =-.131308E+04
  31 F= -.13130810E+04 E0= -.13130810E+04  d E =-.131308E+04
  32 F= -.13131020E+04 E0= -.13131020E+04  d E =-.131310E+04
  33 F= -.13131018E+04 E0= -.13131018E+04  d E =-.131310E+04
  34 F= -.13131125E+04 E0= -.13131125E+04  d E =-.131311E+04
  35 F= -.13131127E+04 E0= -.13131127E+04  d E =-.131311E+04
  36 F= -.13131156E+04 E0= -.13131156E+04  d E =-.131312E+04
   1 F= -.13131157E+04 E0= -.13131157E+04  d E =-.532973E-15

       N       E                     dE             d eps       ncg     rms          rms(c)
...
DAV:   2    -0.131317765285E+04    0.12943E+00   -0.60298E-01   568   0.228E+00    0.146E+00
DAV:   3    -0.131311947303E+04    0.58180E-01   -0.16083E-01   632   0.134E+00    0.656E-01
DAV:   4    -0.131311615569E+04    0.33173E-02   -0.77503E-02   672   0.852E-01    0.377E-01
DAV:   5    -0.131311598372E+04    0.17197E-03   -0.16225E-02   680   0.364E-01    0.221E-01
DAV:   6    -0.131311575825E+04    0.22547E-03   -0.29942E-03   576   0.169E-01    0.125E-01
DAV:   7    -0.131311566545E+04    0.92792E-04   -0.83778E-04   528   0.106E-01
   1 F= -.13131157E+04 E0= -.13131157E+04  d E =-.532973E-15

  free  energy   TOTEN  =     -1313.11566545 eV
  energy  without entropy=    -1313.11566545  energy(sigma->0) =    -1313.11566545
```

It has 2 holes more than the nominal charges would give. It started from the atoms of charge 0, with that cation's neighbours drawn in. In 38 steps F fell by 4.85 eV, E0 ended at −1313.1157 eV, and the largest force ended at 0.058 eV/Å. Its electrons are even in number, and this run had no unpaired spins. The relaxation and the second sampling of k took 45 min of wall time on 16 CPU cores.

Its atoms are O 1 to 28, Sr 29 to 35, Ba 36 to 41, Hg 42 to 49 and Pb 50 to 56. These are the relaxed atoms nearest to the defect, and any others that moved far.

| Atom | From the defect (Å) | Offset x, y, z (Å) | Moved (Å) |
|---|---|---|---|
| Hg42 (the defect's) | 0.00 | 0.00 0.00 0.00 | 0.26 |
| O23 | 2.30 | 1.23 −1.77 −0.81 | 0.28 |
| O15 | 2.30 | 1.36 1.63 −0.89 | 0.19 |
| O2 | 2.32 | −1.93 1.29 −0.15 | 0.68 |
| O17 | 2.39 | 1.64 −0.07 1.74 | 0.05 |
| O26 | 3.33 | −2.53 −2.16 −0.04 | 0.26 |
| Pb50 | 3.48 | −1.16 1.70 2.81 | 0.16 |
| Hg46 | 3.54 | −2.45 1.45 −2.10 | 0.46 |
| Pb56 | 3.60 | −1.13 −1.93 2.82 | 0.10 |
| O16 | 3.62 | 0.50 −0.21 −3.58 | 0.96 |
| Ba36 | 3.64 | −0.19 3.62 −0.21 | 0.13 |
| Sr31 | 3.68 | 3.10 1.78 0.89 | 0.07 |
| Pb55 | 3.70 | 1.07 −2.06 −2.88 | 0.16 |
| Sr33 | 3.74 | 3.06 −1.93 0.97 | 0.08 |
| O25 | 5.52 | 2.96 −2.90 −3.64 | 1.45 |
| Hg49 | 5.61 | 3.92 −3.51 −1.94 | 0.49 |

VASP's levels round the last filled one were these, in eV.

```
 k-point     1 :       0.2300   -0.2300    0.4580
  band No.  band energies     occupation
    240       1.5408      2.00000
    241       1.6332      2.00000
    242       1.7659      2.00000
    243       1.7986      2.00000
    244       1.8544      2.00000
    245       1.9081      2.00000
    246       3.1493      0.00000
    247       3.8820      0.00000
    248       4.4103      0.00000
    249       4.7135      0.00000
    250       4.9349      0.00000
    251       5.0659      0.00000
```

The mean potential at the atoms differs from the perfect cell's so that +0.160 eV is added to each, and the perfect cell's highest filled level, 1.916 eV, is taken away. The shares are from VASP's projections on the atoms.

| Band | Level (eV) | Filling | Atoms spanned | Largest shares |
|---|---|---|---|---|
| 245 | 0.15 | 1.00 | 14.7 | O4 15%, O27 10%, Pb56 9% |
| 246 | 1.39 | 0.00 | 8.1 | Pb55 23%, O16 17%, O24 14% |
| 247 | 2.13 | 0.00 | 8 | Hg42 31%, O2 10%, O23 8% |
| 248 | 2.65 | 0.00 | 14.1 | Hg49 19%, O25 10%, O6 10% |

VASP's potentials at the atoms were these, in eV.

```
       1 -75.0684       2 -76.2398       3 -74.6049       4 -74.7833       5 -75.3668
       6 -75.6918       7 -74.6159       8 -74.8514       9 -75.2650      10 -75.3819
      11 -74.7391      12 -74.9121      13 -75.4841      14 -75.4895      15 -75.1310
      16 -76.0905      17 -75.5310      18 -75.2643      19 -74.5981      20 -74.8238
      21 -75.2178      22 -75.4145      23 -75.9818      24 -75.8615      25 -76.6210
      26 -75.3163      27 -74.5028      28 -74.8845      29 -40.7992      30 -40.7766
      31 -40.6319      32 -40.6138      33 -40.8154      34 -40.6113      35 -40.8835
      36 -40.5402      37 -40.4770      38 -40.3438      39 -40.3440      40 -40.4362
      41 -40.7246      42 -45.2825      43 -45.8954      44 -46.1167      45 -46.1179
      46 -46.3625      47 -46.1230      48 -46.0810      49 -46.4875      50 -99.6148
      51 -99.5989      52 -99.8101      53 -99.8979      54 -99.5929      55-100.6960
      56 -99.5083
```

The point-charge model gives +0.711 eV for the images. Beyond 4.93 Å the 30 far atoms' potentials differ from the model's by +0.193 V, with a scatter of 0.273 V. So E_corr = 0.711 − (+2)(0.193) = +0.324 eV.

E_defect − E_perfect = −1313.1157 − (−1291.8194) = −21.296 eV.

With the second sampling of k the same atoms gave this.

```
   1 F= -.13132512E+04 E0= -.13132512E+04  d E =-.233825E-42
```

There the difference is −1313.2512 − (−1292.0116) = −21.240 eV. The error bar is √(0.057² + 0.545² + 0.001²), which is rounded to 0.55 eV.

Against the pure elements, with E_F = 0, E_f = −21.296 + (0.324) + (−26.193) − (−49.056) + (+2)(1.495) = 4.88 ± 0.55 eV. It becomes 4.88 + (−4.67) − (0.06) = 0.15 eV when O-rich and 4.88 + (−4.17) − (0.06) = 0.65 eV when O-poor.

##### Charge 0

VASP printed this energy after each step of the relaxation, in eV, and then these last iterations.

```
   1 F= -.13089354E+04 E0= -.13089354E+04  d E =-.704143E-33
   1 F= -.13089629E+04 E0= -.13089629E+04  d E =-.130896E+04
   2 F= -.13089943E+04 E0= -.13089943E+04  d E =-.130899E+04
   3 F= -.13089978E+04 E0= -.13089978E+04  d E =-.130900E+04
   4 F= -.13090135E+04 E0= -.13090135E+04  d E =-.130901E+04
   5 F= -.13090122E+04 E0= -.13090122E+04  d E =-.130901E+04
   6 F= -.13090157E+04 E0= -.13090157E+04  d E =-.130902E+04
   7 F= -.13090146E+04 E0= -.13090146E+04  d E =-.130901E+04
   8 F= -.13090166E+04 E0= -.13090166E+04  d E =-.130902E+04
   1 F= -.13090164E+04 E0= -.13090164E+04  d E =-.151028E-22

       N       E                     dE             d eps       ncg     rms          rms(c)
...
DAV:   2    -0.130904204424E+04    0.61098E-01   -0.28598E-01   576   0.160E+00    0.994E-01
DAV:   3    -0.130901626896E+04    0.25775E-01   -0.98327E-02   664   0.124E+00    0.443E-01
DAV:   4    -0.130901684216E+04   -0.57320E-03   -0.37293E-02   728   0.663E-01    0.303E-01
DAV:   5    -0.130901652463E+04    0.31753E-03   -0.10105E-02   704   0.282E-01    0.156E-01
DAV:   6    -0.130901643943E+04    0.85200E-04   -0.14735E-03   560   0.126E-01    0.941E-02
DAV:   7    -0.130901635366E+04    0.85774E-04   -0.57248E-04   432   0.854E-02
   1 F= -.13090164E+04 E0= -.13090164E+04  d E =-.151028E-22

  free  energy   TOTEN  =     -1309.01635366 eV
  energy  without entropy=    -1309.01635366  energy(sigma->0) =    -1309.01635366
```

At this charge every ion could keep its nominal one. It started from PET-MAD's structure, slightly shaken. In 10 steps F fell by 0.08 eV, E0 ended at −1309.0164 eV, and the largest force ended at 0.037 eV/Å. Its electrons are even in number, and this run had no unpaired spins. The relaxation and the second sampling of k took 11 min of wall time on 16 CPU cores.

Its atoms are O 1 to 28, Sr 29 to 35, Ba 36 to 41, Hg 42 to 49 and Pb 50 to 56. These are the relaxed atoms nearest to the defect, and any others that moved far.

| Atom | From the defect (Å) | Offset x, y, z (Å) | Moved (Å) |
|---|---|---|---|
| Hg42 (the defect's) | 0.00 | 0.00 0.00 0.00 | 0.18 |
| O23 | 2.16 | 1.24 −1.71 −0.44 | 0.44 |
| O2 | 2.28 | −1.80 1.39 0.09 | 0.58 |
| O15 | 2.38 | 1.52 1.74 −0.59 | 0.06 |
| O16 | 2.69 | −0.01 −0.03 −2.69 | 0.11 |
| O17 | 2.79 | 1.80 −0.04 2.13 | 0.10 |
| O26 | 3.17 | −2.31 −2.16 0.14 | 0.20 |
| Hg46 | 3.39 | −2.36 1.56 −1.87 | 0.32 |
| Pb55 | 3.47 | 1.30 −1.88 −2.62 | 0.16 |
| Pb53 | 3.54 | 1.37 1.82 −2.71 | 0.03 |
| Pb50 | 3.65 | −0.94 1.71 3.08 | 0.11 |
| Ba36 | 3.66 | −0.03 3.66 0.13 | 0.06 |
| Sr29 | 3.77 | −3.59 −0.18 1.11 | 0.14 |
| Hg48 | 3.77 | −2.57 −2.05 −1.84 | 0.05 |

VASP's levels round the last filled one were these, in eV.

```
 k-point     1 :       0.2300   -0.2300    0.4580
  band No.  band energies     occupation
    241       1.6549      2.00000
    242       1.6847      2.00000
    243       1.7404      2.00000
    244       1.7765      2.00000
    245       1.8042      2.00000
    246       1.8556      2.00000
    247       4.1406      0.00000
    248       4.5969      0.00000
    249       4.7756      0.00000
    250       4.9024      0.00000
    251       4.9797      0.00000
    252       5.0238      0.00000
```

The mean potential at the atoms differs from the perfect cell's so that +0.105 eV is added to each, and the perfect cell's highest filled level, 1.916 eV, is taken away. The shares are from VASP's projections on the atoms.

| Band | Level (eV) | Filling | Atoms spanned | Largest shares |
|---|---|---|---|---|
| 246 | 0.05 | 1.00 | 20.5 | O4 10%, O8 10%, O20 8% |
| 247 | 2.33 | 0.00 | 10.7 | Hg42 26%, O2 9%, Hg46 8% |

E_defect − E_perfect = −1309.0164 − (−1291.8194) = −17.197 eV.

With the second sampling of k the same atoms gave this.

```
   1 F= -.13092123E+04 E0= -.13092123E+04  d E =-.299033E-27
```

There the difference is −1309.2123 − (−1292.0116) = −17.201 eV. The error bar is √(0.004² + 0.001²), which is rounded to 0.01 eV.

Against the pure elements, with E_F = 0, E_f = −17.197 + (−26.193) − (−49.056) = 5.67 ± 0.01 eV. It becomes 5.67 + (−4.67) − (0.06) = 0.94 eV when O-rich and 5.67 + (−4.17) − (0.06) = 1.44 eV when O-poor.

##### Charge 0, another start, from the atoms of charge −1

VASP printed this energy after each step of the relaxation, in eV, and then these last iterations.

```
   1 F= -.13084210E+04 E0= -.13084210E+04  d E =-.154931E-38
   1 F= -.13086997E+04 E0= -.13086997E+04  d E =-.130870E+04
   2 F= -.13087932E+04 E0= -.13087932E+04  d E =-.130879E+04
   3 F= -.13088500E+04 E0= -.13088500E+04  d E =-.130885E+04
   4 F= -.13088968E+04 E0= -.13088968E+04  d E =-.130890E+04
   5 F= -.13089056E+04 E0= -.13089056E+04  d E =-.130891E+04
   6 F= -.13089152E+04 E0= -.13089152E+04  d E =-.130892E+04
   7 F= -.13089211E+04 E0= -.13089211E+04  d E =-.130892E+04
   8 F= -.13089270E+04 E0= -.13089270E+04  d E =-.130893E+04
   9 F= -.13089295E+04 E0= -.13089295E+04  d E =-.130893E+04
  10 F= -.13089324E+04 E0= -.13089324E+04  d E =-.130893E+04
  11 F= -.13089344E+04 E0= -.13089344E+04  d E =-.130893E+04
  12 F= -.13089358E+04 E0= -.13089358E+04  d E =-.130894E+04
  13 F= -.13089378E+04 E0= -.13089378E+04  d E =-.130894E+04
  14 F= -.13089386E+04 E0= -.13089386E+04  d E =-.130894E+04
  15 F= -.13089402E+04 E0= -.13089402E+04  d E =-.130894E+04
  16 F= -.13089406E+04 E0= -.13089406E+04  d E =-.130894E+04
  17 F= -.13089420E+04 E0= -.13089420E+04  d E =-.130894E+04
   1 F= -.13089429E+04 E0= -.13089429E+04  d E =-.246291E-25

       N       E                     dE             d eps       ncg     rms          rms(c)
...
DAV:   5    -0.130894332038E+04    0.21378E-02   -0.47029E-02   688   0.688E-01    0.434E-01
DAV:   6    -0.130894358571E+04   -0.26532E-03   -0.20517E-02   656   0.359E-01    0.240E-01
DAV:   7    -0.130894308602E+04    0.49969E-03   -0.32780E-03   632   0.226E-01    0.155E-01
DAV:   8    -0.130894297503E+04    0.11100E-03   -0.42949E-03   592   0.234E-01    0.908E-02
DAV:   9    -0.130894301381E+04   -0.38789E-04   -0.12995E-03   536   0.965E-02    0.989E-02
DAV:  10    -0.130894292780E+04    0.86011E-04   -0.44434E-04   392   0.537E-02
   1 F= -.13089429E+04 E0= -.13089429E+04  d E =-.246291E-25

  free  energy   TOTEN  =     -1308.94292780 eV
  energy  without entropy=    -1308.94292780  energy(sigma->0) =    -1308.94292780
```

At this charge every ion could keep its nominal one. It started from an earlier relaxed structure of charge −1, whose atoms had ended in other places. In 19 steps F fell by 0.52 eV, E0 ended at −1308.9429 eV, and the largest force ended at 0.069 eV/Å. Its electrons are even in number, and this run had no unpaired spins. The relaxation and the second sampling of k took 37 min of wall time on 16 CPU cores.

Its atoms are O 1 to 28, Sr 29 to 35, Ba 36 to 41, Hg 42 to 49 and Pb 50 to 56. These are the relaxed atoms nearest to the defect, and any others that moved far.

| Atom | From the defect (Å) | Offset x, y, z (Å) | Moved (Å) |
|---|---|---|---|
| Hg42 (the defect's) | 0.00 | 0.00 0.00 0.00 | 0.13 |
| O15 | 2.25 | 1.33 1.75 −0.51 | 0.30 |
| O23 | 2.28 | 1.37 −1.74 −0.53 | 0.23 |
| O16 | 2.64 | −0.05 0.02 −2.63 | 0.06 |
| O26 | 2.70 | −2.06 −1.75 0.14 | 0.18 |
| O17 | 2.75 | 1.77 0.04 2.10 | 0.09 |
| O2 | 2.86 | −2.14 1.89 0.10 | 0.07 |
| Pb55 | 3.49 | 1.30 −1.83 −2.67 | 0.08 |
| Pb53 | 3.51 | 1.31 1.87 −2.66 | 0.10 |
| Hg48 | 3.56 | −2.46 −1.79 −1.85 | 0.12 |
| Hg46 | 3.66 | −2.50 1.89 −1.88 | 0.07 |
| Pb50 | 3.70 | −0.93 1.84 3.07 | 0.11 |
| Pb56 | 3.74 | −0.94 −1.84 3.12 | 0.04 |
| Ba41 | 3.74 | −0.08 −3.74 0.18 | 0.09 |

VASP's levels round the last filled one were these, in eV.

```
 k-point     1 :       0.2300   -0.2300    0.4580
  band No.  band energies     occupation
    241       1.6214      2.00000
    242       1.6643      2.00000
    243       1.7270      2.00000
    244       1.7616      2.00000
    245       1.7811      2.00000
    246       1.8416      2.00000
    247       3.8681      0.00000
    248       4.5718      0.00000
    249       4.7389      0.00000
    250       4.8942      0.00000
    251       4.9604      0.00000
    252       5.0081      0.00000
```

The mean potential at the atoms differs from the perfect cell's so that +0.107 eV is added to each, and the perfect cell's highest filled level, 1.916 eV, is taken away. The shares are from VASP's projections on the atoms.

| Band | Level (eV) | Filling | Atoms spanned | Largest shares |
|---|---|---|---|---|
| 246 | 0.03 | 1.00 | 16.9 | O4 13%, O8 11%, O20 8% |
| 247 | 2.06 | 0.00 | 5.9 | Hg42 38%, O15 7%, O26 7% |

E_defect − E_perfect = −1308.9429 − (−1291.8194) = −17.124 eV.

With the second sampling of k the same atoms gave this.

```
   1 F= -.13091428E+04 E0= -.13091428E+04  d E =-.332108E-22
```

There the difference is −1309.1428 − (−1292.0116) = −17.131 eV. The error bar is √(0.008² + 0.002²), which is rounded to 0.01 eV.

Against the pure elements, with E_F = 0, E_f = −17.124 + (−26.193) − (−49.056) = 5.74 ± 0.01 eV. It becomes 5.74 + (−4.67) − (0.06) = 1.01 eV when O-rich and 5.74 + (−4.17) − (0.06) = 1.51 eV when O-poor. The first start shown for this charge has a formation energy lower by 0.073 eV, and that one counts.

##### Charge −1, from the atoms of charge 0

VASP printed this energy after each step of the relaxation, in eV, and then these last iterations.

```
   1 F= -.13048329E+04 E0= -.13048329E+04  d E =-.724189E-12  mag=     1.0000
   1 F= -.13050658E+04 E0= -.13050658E+04  d E =-.130507E+04  mag=     1.0000
   2 F= -.13052467E+04 E0= -.13052467E+04  d E =-.130525E+04  mag=     1.0000
   3 F= -.13054047E+04 E0= -.13054047E+04  d E =-.130540E+04  mag=     1.0000
   4 F= -.13055044E+04 E0= -.13055044E+04  d E =-.130550E+04  mag=     1.0000
   5 F= -.13055803E+04 E0= -.13055803E+04  d E =-.130558E+04  mag=     1.0000
   6 F= -.13056270E+04 E0= -.13056270E+04  d E =-.130563E+04  mag=     1.0000
   7 F= -.13056498E+04 E0= -.13056498E+04  d E =-.130565E+04  mag=     1.0000
   8 F= -.13056663E+04 E0= -.13056663E+04  d E =-.130567E+04  mag=     1.0000
   9 F= -.13056710E+04 E0= -.13056710E+04  d E =-.130567E+04  mag=     1.0000
  10 F= -.13056763E+04 E0= -.13056763E+04  d E =-.130568E+04  mag=     1.0000
  11 F= -.13056778E+04 E0= -.13056778E+04  d E =-.130568E+04  mag=     1.0000
  12 F= -.13056793E+04 E0= -.13056793E+04  d E =-.130568E+04  mag=     1.0000
  13 F= -.13056801E+04 E0= -.13056801E+04  d E =-.130568E+04  mag=     1.0000
  14 F= -.13056808E+04 E0= -.13056808E+04  d E =-.130568E+04  mag=     1.0000
   1 F= -.13056810E+04 E0= -.13056810E+04  d E =-.403497E-18  mag=     1.0000

       N       E                     dE             d eps       ncg     rms          rms(c)
...
DAV:   2    -0.130572261183E+04    0.88839E-01   -0.38940E-01  1136   0.187E+00    0.111E+00
DAV:   3    -0.130568006895E+04    0.42543E-01   -0.13688E-01  1264   0.141E+00    0.428E-01
DAV:   4    -0.130568155565E+04   -0.14867E-02   -0.53694E-02  1448   0.718E-01    0.324E-01
DAV:   5    -0.130568102299E+04    0.53266E-03   -0.12789E-02  1384   0.313E-01    0.166E-01
DAV:   6    -0.130568108485E+04   -0.61858E-04   -0.23523E-03  1144   0.137E-01    0.116E-01
DAV:   7    -0.130568099300E+04    0.91844E-04   -0.50582E-04   832   0.798E-02
   1 F= -.13056810E+04 E0= -.13056810E+04  d E =-.403497E-18  mag=     1.0000

  free  energy   TOTEN  =     -1305.68099300 eV
  energy  without entropy=    -1305.68099300  energy(sigma->0) =    -1305.68099300
```

It has 1 electron more than the nominal charges would give. It started from an earlier relaxed structure of charge 0, whose atoms had ended in other places. In 16 steps F fell by 0.85 eV, E0 ended at −1305.6810 eV, and the largest force ended at 0.035 eV/Å. The cell's moment is 1.00 μB. The relaxation and the second sampling of k took 29 min of wall time on 16 CPU cores.

Its atoms are O 1 to 28, Sr 29 to 35, Ba 36 to 41, Hg 42 to 49 and Pb 50 to 56. These are the relaxed atoms nearest to the defect, and any others that moved far or hold much spin, with the moments that VASP found in their spheres.

| Atom | From the defect (Å) | Offset x, y, z (Å) | Moved (Å) | Moment (μB) |
|---|---|---|---|---|
| Hg42 (the defect's) | 0.00 | 0.00 0.00 0.00 | 0.27 | 0.29 |
| O15 | 2.39 | 1.38 1.82 −0.71 | 0.10 | 0.10 |
| O23 | 2.39 | 1.37 −1.83 −0.71 | 0.12 | 0.10 |
| O17 | 2.65 | 1.70 0.02 2.03 | 0.11 | 0.03 |
| O16 | 2.94 | −0.01 0.01 −2.94 | 0.32 | 0.05 |
| O26 | 3.31 | −2.58 −2.07 0.05 | 0.22 | 0.04 |
| O2 | 3.33 | −2.59 2.09 0.05 | 0.27 | 0.04 |
| Pb55 | 3.61 | 1.19 −1.90 −2.83 | 0.08 | 0.00 |
| Pb53 | 3.63 | 1.21 1.92 −2.84 | 0.10 | 0.00 |
| Ba41 | 3.66 | −0.32 −3.64 0.06 | 0.20 | 0.00 |
| Ba36 | 3.66 | −0.30 3.65 0.03 | 0.15 | 0.00 |
| Pb50 | 3.68 | −1.18 1.80 2.99 | 0.12 | 0.01 |
| Sr33 | 3.70 | 2.99 −1.87 1.11 | 0.05 | 0.00 |
| Sr31 | 3.71 | 3.00 1.89 1.11 | 0.01 | 0.00 |

VASP's levels round the last filled one were these, in eV.

```
 spin component 1
 k-point     1 :       0.2300   -0.2300    0.4580
  band No.  band energies     occupation
    242       1.6363      1.00000
    243       1.6757      1.00000
    244       1.7208      1.00000
    245       1.7429      1.00000
    246       1.8029      1.00000
    247       2.8437      1.00000
    248       4.5611      0.00000
    249       4.6632      0.00000
    250       4.8968      0.00000
    251       4.9452      0.00000
    252       4.9910      0.00000
    253       5.1370      0.00000
 spin component 2
 k-point     1 :       0.2300   -0.2300    0.4580
  band No.  band energies     occupation
    241       1.6340      1.00000
    242       1.6544      1.00000
    243       1.6995      1.00000
    244       1.7490      1.00000
    245       1.7914      1.00000
    246       1.8419      1.00000
    247       3.5243      0.00000
    248       4.5889      0.00000
    249       4.6862      0.00000
    250       4.9124      0.00000
    251       4.9545      0.00000
    252       5.0044      0.00000
```

The mean potential at the atoms differs from the perfect cell's so that +0.109 eV is added to each, and the perfect cell's highest filled level, 1.916 eV, is taken away. The shares are from VASP's projections on the atoms.

| Spin | Band | Level (eV) | Filling | Atoms spanned | Largest shares |
|---|---|---|---|---|---|
| up | 247 | 1.04 | 1.00 | 5.5 | Hg42 38%, O15 10%, O23 10% |
| up | 248 | 2.75 | 0.00 | 33.7 | Hg47 7%, Hg44 6%, O5 5% |
| down | 246 | 0.04 | 1.00 | 17.2 | O28 14%, O16 10%, Pb53 9% |
| down | 247 | 1.72 | 0.00 | 5 | Hg42 41%, O15 10%, O23 10% |

VASP's potentials at the atoms were these, in eV.

```
       1 -75.3047       2 -75.3398       3 -74.6693       4 -74.9677       5 -75.3918
       6 -75.4815       7 -74.7512       8 -74.9251       9 -75.3848      10 -75.5935
      11 -74.7288      12 -74.9973      13 -75.3705      14 -75.5075      15 -75.0167
      16 -74.9665      17 -75.3309      18 -75.5178      19 -74.7712      20 -74.9646
      21 -75.3606      22 -75.5371      23 -75.0214      24 -74.9397      25 -75.2854
      26 -75.3375      27 -74.6629      28 -74.9040      29 -40.7391      30 -40.6443
      31 -40.7811      32 -40.6559      33 -40.7375      34 -40.7782      35 -40.6216
      36 -40.6103      37 -40.6611      38 -40.6306      39 -40.5876      40 -40.6630
      41 -40.5657      42 -44.6363      43 -46.1832      44 -46.3092      45 -46.2487
      46 -46.2009      47 -46.2632      48 -46.1817      49 -46.1876      50 -99.7884
      51 -99.8181      52 -99.8370      53 -99.7320      54 -99.8686      55 -99.7620
      56 -99.7772
```

The point-charge model gives +0.178 eV for the images. Beyond 4.93 Å the 30 far atoms' potentials differ from the model's by +0.044 V, with a scatter of 0.048 V. So E_corr = 0.178 − (−1)(0.044) = +0.221 eV.

E_defect − E_perfect = −1305.6810 − (−1291.8194) = −13.862 eV.

With the second sampling of k the same atoms gave this.

```
   1 F= -.13058601E+04 E0= -.13058601E+04  d E =-.170362E-11  mag=     1.0000
```

There the difference is −1305.8601 − (−1292.0116) = −13.849 eV. The error bar is √(0.013² + 0.048² + 0.001²), which is rounded to 0.05 eV.

Against the pure elements, with E_F = 0, E_f = −13.862 + (0.221) + (−26.193) − (−49.056) + (−1)(1.495) = 7.73 ± 0.05 eV. It becomes 7.73 + (−4.67) − (0.06) = 3.00 eV when O-rich and 7.73 + (−4.17) − (0.06) = 3.50 eV when O-poor.

Another start ended at nearly the same energy, in 23 min of wall time on 16 CPU cores.

```
1 F= -.13056801E+04 E0= -.13056801E+04  d E =-.287361E-15  mag=     1.0000
```

##### Charge −2

VASP printed this energy after each step of the relaxation, in eV, and then these last iterations.

```
   1 F= -.13011545E+04 E0= -.13011545E+04  d E =-.197835E-27
   1 F= -.13020288E+04 E0= -.13020288E+04  d E =-.130203E+04
   2 F= -.13022423E+04 E0= -.13022423E+04  d E =-.130224E+04
   3 F= -.13024848E+04 E0= -.13024848E+04  d E =-.130248E+04
   4 F= -.13025724E+04 E0= -.13025724E+04  d E =-.130257E+04
   5 F= -.13026036E+04 E0= -.13026036E+04  d E =-.130260E+04
   6 F= -.13026359E+04 E0= -.13026359E+04  d E =-.130264E+04
   7 F= -.13026495E+04 E0= -.13026495E+04  d E =-.130265E+04
   8 F= -.13026589E+04 E0= -.13026589E+04  d E =-.130266E+04
   9 F= -.13026648E+04 E0= -.13026648E+04  d E =-.130266E+04
  10 F= -.13026660E+04 E0= -.13026660E+04  d E =-.130267E+04
  11 F= -.13026679E+04 E0= -.13026679E+04  d E =-.130267E+04
  12 F= -.13026683E+04 E0= -.13026683E+04  d E =-.130267E+04
  13 F= -.13026691E+04 E0= -.13026691E+04  d E =-.130267E+04
   1 F= -.13026692E+04 E0= -.13026692E+04  d E =-.150430E-13

       N       E                     dE             d eps       ncg     rms          rms(c)
...
DAV:   2    -0.130268781668E+04    0.55361E-01   -0.20778E-01   584   0.133E+00    0.891E-01
DAV:   3    -0.130266868663E+04    0.19130E-01   -0.88524E-02   632   0.107E+00    0.396E-01
DAV:   4    -0.130266961564E+04   -0.92901E-03   -0.24138E-02   680   0.476E-01    0.271E-01
DAV:   5    -0.130266934154E+04    0.27411E-03   -0.92206E-03   688   0.259E-01    0.144E-01
DAV:   6    -0.130266929712E+04    0.44420E-04   -0.12936E-03   560   0.117E-01    0.919E-02
DAV:   7    -0.130266923429E+04    0.62828E-04   -0.63322E-04   432   0.843E-02
   1 F= -.13026692E+04 E0= -.13026692E+04  d E =-.150430E-13

  free  energy   TOTEN  =     -1302.66923429 eV
  energy  without entropy=    -1302.66923429  energy(sigma->0) =    -1302.66923429
```

It has 2 electrons more than the nominal charges would give. It started from the perfect crystal's positions, slightly shaken. In 15 steps F fell by 1.51 eV, E0 ended at −1302.6692 eV, and the largest force ended at 0.040 eV/Å. Its electrons are even in number, and this run had no unpaired spins. The relaxation and the second sampling of k took 34 min of wall time on 16 CPU cores.

Its atoms are O 1 to 28, Sr 29 to 35, Ba 36 to 41, Hg 42 to 49 and Pb 50 to 56. These are the relaxed atoms nearest to the defect, and any others that moved far.

| Atom | From the defect (Å) | Offset x, y, z (Å) | Moved (Å) |
|---|---|---|---|
| Hg42 (the defect's) | 0.00 | 0.00 0.00 0.00 | 0.18 |
| O17 | 2.87 | 1.94 0.00 2.12 | 0.11 |
| O23 | 2.92 | 1.91 −2.07 −0.76 | 0.43 |
| O15 | 2.96 | 1.97 2.05 −0.81 | 0.53 |
| O16 | 3.08 | 0.45 0.00 −3.05 | 0.63 |
| O26 | 3.23 | −2.42 −2.13 0.14 | 0.31 |
| O2 | 3.25 | −2.44 2.14 0.16 | 0.38 |
| Ba36 | 3.54 | 0.00 3.54 0.05 | 0.25 |
| Ba41 | 3.57 | −0.03 −3.57 0.08 | 0.30 |
| Hg46 | 3.70 | −2.61 1.91 −1.81 | 0.09 |
| Pb50 | 3.71 | −0.96 1.79 3.10 | 0.11 |
| Sr29 | 3.71 | −3.54 −0.01 1.11 | 0.15 |
| Hg48 | 3.75 | −2.60 −2.00 −1.83 | 0.09 |
| Pb55 | 3.77 | 1.52 −1.98 −2.83 | 0.22 |

VASP's levels round the last filled one were these, in eV.

```
 k-point     1 :       0.2300   -0.2300    0.4580
  band No.  band energies     occupation
    242       1.6145      2.00000
    243       1.6688      2.00000
    244       1.7155      2.00000
    245       1.8353      2.00000
    246       2.0529      2.00000
    247       2.4587      2.00000
    248       4.5613      0.00000
    249       4.6671      0.00000
    250       4.8727      0.00000
    251       4.9448      0.00000
    252       5.0494      0.00000
    253       5.1456      0.00000
```

The mean potential at the atoms differs from the perfect cell's so that +0.104 eV is added to each, and the perfect cell's highest filled level, 1.916 eV, is taken away. The shares are from VASP's projections on the atoms.

| Band | Level (eV) | Filling | Atoms spanned | Largest shares |
|---|---|---|---|---|
| 246 | 0.24 | 1.00 | 10 | O16 18%, Pb53 16%, O15 11% |
| 247 | 0.65 | 1.00 | 6.5 | Hg42 34%, O15 10%, O23 10% |
| 248 | 2.75 | 0.00 | 34.4 | Hg46 6%, Hg48 6%, Hg47 4% |

VASP's potentials at the atoms were these, in eV.

```
       1 -75.3284       2 -75.3069       3 -74.6987       4 -75.0215       5 -75.3775
       6 -75.4149       7 -74.7969       8 -74.9894       9 -75.4166      10 -75.5552
      11 -74.7156      12 -75.0385      13 -75.4544      14 -75.4986      15 -74.5185
      16 -74.7216      17 -75.2464      18 -75.5081      19 -74.8482      20 -75.0310
      21 -75.4616      22 -75.5660      23 -74.5727      24 -74.9096      25 -75.2683
      26 -75.3078      27 -74.6818      28 -74.8493      29 -40.8974      30 -40.6672
      31 -40.7037      32 -40.7315      33 -40.6893      34 -40.8084      35 -40.6130
      36 -40.6642      37 -40.7294      38 -40.6029      39 -40.6510      40 -40.7203
      41 -40.6296      42 -44.3263      43 -46.1163      44 -46.2353      45 -46.2944
      46 -46.3295      47 -46.3222      48 -46.3158      49 -46.1026      50 -99.8610
      51 -99.9157      52 -99.8705      53 -99.5697      54 -99.9665      55 -99.6646
      56 -99.8063
```

The point-charge model gives +0.711 eV for the images. Beyond 4.93 Å the 29 far atoms' potentials differ from the model's by +0.009 V, with a scatter of 0.063 V. So E_corr = 0.711 − (−2)(0.009) = +0.729 eV.

E_defect − E_perfect = −1302.6692 − (−1291.8194) = −10.850 eV.

With the second sampling of k the same atoms gave this.

```
   1 F= -.13028434E+04 E0= -.13028434E+04  d E =-.831030E-18
```

There the difference is −1302.8434 − (−1292.0116) = −10.832 eV. The error bar is √(0.018² + 0.125² + 0.000²), which is rounded to 0.13 eV.

Against the pure elements, with E_F = 0, E_f = −10.850 + (0.729) + (−26.193) − (−49.056) + (−2)(1.495) = 9.75 ± 0.13 eV. It becomes 9.75 + (−4.67) − (0.06) = 5.02 eV when O-rich and 9.75 + (−4.17) − (0.06) = 5.52 eV when O-poor.

##### Its transition levels

Its lowest states cross where E_F = (5.67 − (4.88))/2 = 0.39 eV, from +2 to 0 and E_F = (9.75 − (5.67))/2 = 2.04 eV, from 0 to −2.

#### The Hg-on-Sr antisite, on site Sr1

##### Charge +2, started with one Pb oxidised by two

VASP printed this energy after each step of the relaxation, in eV, and then these last iterations.

```
   1 F= -.13191006E+04 E0= -.13191006E+04  d E =-.220714E-11
   1 F= -.13217230E+04 E0= -.13217230E+04  d E =-.132172E+04
   2 F= -.13229591E+04 E0= -.13229591E+04  d E =-.132296E+04
   3 F= -.13231780E+04 E0= -.13231780E+04  d E =-.132318E+04
   4 F= -.13234538E+04 E0= -.13234538E+04  d E =-.132345E+04
   5 F= -.13235348E+04 E0= -.13235348E+04  d E =-.132353E+04
   6 F= -.13238114E+04 E0= -.13238114E+04  d E =-.132381E+04
   7 F= -.13238386E+04 E0= -.13238386E+04  d E =-.132384E+04
   8 F= -.13239411E+04 E0= -.13239411E+04  d E =-.132394E+04
   9 F= -.13239712E+04 E0= -.13239712E+04  d E =-.132397E+04
  10 F= -.13240545E+04 E0= -.13240545E+04  d E =-.132405E+04
  11 F= -.13240776E+04 E0= -.13240776E+04  d E =-.132408E+04
  12 F= -.13241310E+04 E0= -.13241310E+04  d E =-.132413E+04
  13 F= -.13241286E+04 E0= -.13241286E+04  d E =-.132413E+04
  14 F= -.13241477E+04 E0= -.13241477E+04  d E =-.132415E+04
  15 F= -.13241469E+04 E0= -.13241469E+04  d E =-.132415E+04
  16 F= -.13241532E+04 E0= -.13241532E+04  d E =-.132415E+04
  17 F= -.13241524E+04 E0= -.13241524E+04  d E =-.132415E+04
  18 F= -.13241560E+04 E0= -.13241560E+04  d E =-.132416E+04
  19 F= -.13241579E+04 E0= -.13241579E+04  d E =-.132416E+04
  20 F= -.13241632E+04 E0= -.13241632E+04  d E =-.132416E+04
  21 F= -.13241771E+04 E0= -.13241771E+04  d E =-.132418E+04
  22 F= -.13241870E+04 E0= -.13241870E+04  d E =-.132419E+04
  23 F= -.13241874E+04 E0= -.13241874E+04  d E =-.132419E+04
  24 F= -.13241926E+04 E0= -.13241926E+04  d E =-.132419E+04
  25 F= -.13241923E+04 E0= -.13241923E+04  d E =-.132419E+04
  26 F= -.13241930E+04 E0= -.13241930E+04  d E =-.132419E+04
  27 F= -.13241936E+04 E0= -.13241936E+04  d E =-.132419E+04
   1 F= -.13241946E+04 E0= -.13241946E+04  d E =-.307847E-27

       N       E                     dE             d eps       ncg     rms          rms(c)
...
DAV:   2    -0.132423113883E+04    0.10920E+00   -0.41310E-01   580   0.190E+00    0.110E+00
DAV:   3    -0.132419491309E+04    0.36226E-01   -0.14978E-01   592   0.125E+00    0.509E-01
DAV:   4    -0.132419554047E+04   -0.62738E-03   -0.46762E-02   704   0.622E-01    0.332E-01
DAV:   5    -0.132419479535E+04    0.74512E-03   -0.10796E-02   712   0.278E-01    0.162E-01
DAV:   6    -0.132419472524E+04    0.70109E-04   -0.23632E-03   624   0.138E-01    0.101E-01
DAV:   7    -0.132419463911E+04    0.86123E-04   -0.45101E-04   408   0.804E-02
   1 F= -.13241946E+04 E0= -.13241946E+04  d E =-.307847E-27

  free  energy   TOTEN  =     -1324.19463911 eV
  energy  without entropy=    -1324.19463911  energy(sigma->0) =    -1324.19463911
```

It has 2 holes more than the nominal charges would give. It started from the atoms of charge 0, with that cation's neighbours drawn in. In 29 steps F fell by 5.09 eV, E0 ended at −1324.1946 eV, and the largest force ended at 0.035 eV/Å. Its electrons are even in number, and this run had no unpaired spins. The relaxation and the second sampling of k took 69 min of wall time on 16 CPU cores.

Its atoms are O 1 to 28, Sr 29 to 34, Ba 35 to 41, Hg 42 to 49 and Pb 50 to 56. These are the relaxed atoms nearest to the defect, and any others that moved far.

| Atom | From the defect (Å) | Offset x, y, z (Å) | Moved (Å) |
|---|---|---|---|
| Hg42 (the defect's) | 0.00 | 0.00 0.00 0.00 | 0.23 |
| O19 | 2.12 | −1.49 0.19 −1.50 | 0.34 |
| O4 | 2.17 | 1.57 0.11 1.50 | 0.65 |
| O25 | 2.57 | −1.49 −1.83 1.02 | 0.19 |
| O26 | 2.60 | 1.54 −1.79 −1.09 | 0.19 |
| O2 | 3.13 | 1.64 2.42 −1.11 | 0.39 |
| O1 | 3.56 | −1.91 2.72 1.26 | 0.83 |
| Sr34 | 3.56 | −0.01 −3.56 −0.02 | 0.09 |
| Ba35 | 3.65 | 3.44 0.27 −1.19 | 0.26 |
| Hg48 | 3.69 | 1.10 −1.75 −3.05 | 0.12 |
| Hg49 | 3.69 | −1.27 −1.73 3.00 | 0.14 |
| Ba40 | 3.82 | −3.28 −1.73 −0.94 | 0.08 |
| Pb56 | 3.84 | 2.97 −1.59 1.84 | 0.33 |
| Sr29 | 3.87 | 0.00 3.87 0.03 | 0.18 |
| Hg43 | 4.09 | −1.35 2.27 3.12 | 0.32 |
| O28 | 4.10 | 1.70 −3.24 1.84 | 0.56 |
| O17 | 4.82 | 4.65 −0.13 1.23 | 0.92 |
| O27 | 5.29 | 3.22 −1.52 3.91 | 0.44 |
| O5 | 5.77 | 4.74 −3.03 1.28 | 0.97 |
| Hg47 | 6.29 | 5.47 0.11 3.09 | 0.32 |
| Hg44 | 6.94 | −1.46 6.03 3.10 | 0.36 |

VASP's levels round the last filled one were these, in eV.

```
 k-point     1 :       0.2300   -0.2300    0.4580
  band No.  band energies     occupation
    240       1.6645      2.00000
    241       1.7428      2.00000
    242       1.8066      2.00000
    243       1.8842      2.00000
    244       1.9475      2.00000
    245       2.0555      2.00000
    246       3.2343      0.00000
    247       4.4441      0.00000
    248       4.7799      0.00000
    249       4.8593      0.00000
    250       5.0074      0.00000
    251       5.1458      0.00000
```

The mean potential at the atoms differs from the perfect cell's so that +0.121 eV is added to each, and the perfect cell's highest filled level, 1.916 eV, is taken away. The shares are from VASP's projections on the atoms.

| Band | Level (eV) | Filling | Atoms spanned | Largest shares |
|---|---|---|---|---|
| 244 | 0.15 | 1.00 | 15.3 | O16 13%, Pb55 12%, O23 11% |
| 245 | 0.26 | 1.00 | 12.8 | Pb53 15%, O16 14%, O1 12% |
| 246 | 1.44 | 0.00 | 7.7 | Pb56 27%, O28 15%, O17 12% |
| 247 | 2.65 | 0.00 | 15.6 | Hg42 18%, O4 10%, O19 6% |

VASP's potentials at the atoms were these, in eV.

```
       1 -75.5051       2 -75.3803       3 -74.7255       4 -76.0937       5 -76.0492
       6 -75.3724       7 -74.4957       8 -74.8047       9 -75.4020      10 -75.5803
      11 -74.5667      12 -74.8733      13 -75.1935      14 -75.3232      15 -74.7203
      16 -74.7308      17 -76.2985      18 -75.5013      19 -75.2499      20 -74.8678
      21 -75.2705      22 -75.4510      23 -74.4493      24 -74.7871      25 -75.2282
      26 -75.4284      27 -75.2508      28 -75.3597      29 -40.8668      30 -41.2145
      31 -40.5724      32 -41.0435      33 -40.7760      34 -40.4888      35 -40.3723
      36 -40.8426      37 -40.4226      38 -40.4327      39 -40.9515      40 -40.4822
      41 -40.2626      42 -45.1738      43 -46.0755      44 -46.1802      45 -46.1076
      46 -46.1060      47 -46.1273      48 -46.0371      49 -46.0171      50 -99.7941
      51 -99.5176      52 -99.5760      53 -99.6149      54 -99.7413      55 -99.4169
      56-100.3448
```

The point-charge model gives +0.711 eV for the images. Beyond 4.93 Å the 31 far atoms' potentials differ from the model's by +0.219 V, with a scatter of 0.258 V. So E_corr = 0.711 − (+2)(0.219) = +0.273 eV.

E_defect − E_perfect = −1324.1946 − (−1291.8194) = −32.375 eV.

With the second sampling of k the same atoms gave this.

```
   1 F= -.13243046E+04 E0= -.13243046E+04  d E =-.271277E-33
```

There the difference is −1324.3046 − (−1292.0116) = −32.293 eV. The error bar is √(0.082² + 0.516² + 0.001²), which is rounded to 0.52 eV.

Against the pure elements, with E_F = 0, E_f = −32.375 + (0.273) + (−14.833) − (−49.056) + (+2)(1.495) = 5.11 ± 0.52 eV. It becomes 5.11 + (−4.98) − (0.06) = 0.07 eV when O-rich and 5.11 + (−4.48) − (0.06) = 0.57 eV when O-poor.

##### Charge 0

VASP printed this energy after each step of the relaxation, in eV, and then these last iterations.

```
   1 F= -.13199606E+04 E0= -.13199606E+04  d E =-.934835E-32
   1 F= -.13199841E+04 E0= -.13199841E+04  d E =-.131998E+04
   2 F= -.13200097E+04 E0= -.13200097E+04  d E =-.132001E+04
   3 F= -.13200116E+04 E0= -.13200116E+04  d E =-.132001E+04
   4 F= -.13200211E+04 E0= -.13200211E+04  d E =-.132002E+04
   5 F= -.13200223E+04 E0= -.13200223E+04  d E =-.132002E+04
   6 F= -.13200256E+04 E0= -.13200256E+04  d E =-.132003E+04
   7 F= -.13200257E+04 E0= -.13200257E+04  d E =-.132003E+04
   8 F= -.13200271E+04 E0= -.13200271E+04  d E =-.132003E+04
   1 F= -.13200274E+04 E0= -.13200274E+04  d E =-.651008E-23

       N       E                     dE             d eps       ncg     rms          rms(c)
...
DAV:   2    -0.132007689005E+04    0.98015E-01   -0.44844E-01   568   0.194E+00    0.126E+00
DAV:   3    -0.132002812371E+04    0.48766E-01   -0.13736E-01   600   0.128E+00    0.518E-01
DAV:   4    -0.132002786012E+04    0.26360E-03   -0.66738E-02   664   0.752E-01    0.352E-01
DAV:   5    -0.132002748371E+04    0.37641E-03   -0.12987E-02   680   0.332E-01    0.188E-01
DAV:   6    -0.132002741300E+04    0.70712E-04   -0.31495E-03   568   0.156E-01    0.115E-01
DAV:   7    -0.132002735589E+04    0.57111E-04   -0.54851E-04   448   0.887E-02
   1 F= -.13200274E+04 E0= -.13200274E+04  d E =-.651008E-23

  free  energy   TOTEN  =     -1320.02735589 eV
  energy  without entropy=    -1320.02735589  energy(sigma->0) =    -1320.02735589
```

At this charge every ion could keep its nominal one. It started from PET-MAD's structure, slightly shaken. In 10 steps F fell by 0.07 eV, E0 ended at −1320.0274 eV, and the largest force ended at 0.041 eV/Å. Its electrons are even in number, and this run had no unpaired spins. The relaxation and the second sampling of k took 52 min of wall time on 16 CPU cores.

Its atoms are O 1 to 28, Sr 29 to 34, Ba 35 to 41, Hg 42 to 49 and Pb 50 to 56. These are the relaxed atoms nearest to the defect, and any others that moved far.

| Atom | From the defect (Å) | Offset x, y, z (Å) | Moved (Å) |
|---|---|---|---|
| Hg42 (the defect's) | 0.00 | 0.00 0.00 0.00 | 0.15 |
| O19 | 2.17 | −1.38 −0.02 −1.67 | 0.28 |
| O4 | 2.18 | 1.31 0.01 1.74 | 0.33 |
| O25 | 2.62 | −1.42 −2.02 0.86 | 0.21 |
| O1 | 2.63 | −1.42 2.04 0.87 | 0.22 |
| O26 | 2.91 | 1.70 −2.05 −1.18 | 0.18 |
| O2 | 2.92 | 1.70 2.06 −1.17 | 0.20 |
| Hg43 | 3.58 | −1.05 1.94 2.82 | 0.09 |
| Hg49 | 3.58 | −1.08 −1.93 2.82 | 0.10 |
| Sr34 | 3.76 | 0.10 −3.76 −0.11 | 0.05 |
| Sr29 | 3.78 | 0.10 3.77 −0.10 | 0.04 |
| Ba35 | 3.81 | 3.64 0.00 −1.14 | 0.11 |
| Ba38 | 3.82 | −3.13 1.88 −1.13 | 0.04 |
| Pb56 | 3.84 | 2.82 −1.90 1.79 | 0.11 |

VASP's levels round the last filled one were these, in eV.

```
 k-point     1 :       0.2300   -0.2300    0.4580
  band No.  band energies     occupation
    241       1.6626      2.00000
    242       1.6880      2.00000
    243       1.7349      2.00000
    244       1.8234      2.00000
    245       1.8628      2.00000
    246       1.9291      2.00000
    247       4.4682      0.00000
    248       4.7307      0.00000
    249       4.8460      0.00000
    250       5.0001      0.00000
    251       5.0683      0.00000
    252       5.1501      0.00000
```

The mean potential at the atoms differs from the perfect cell's so that +0.072 eV is added to each, and the perfect cell's highest filled level, 1.916 eV, is taken away. The shares are from VASP's projections on the atoms.

| Band | Level (eV) | Filling | Atoms spanned | Largest shares |
|---|---|---|---|---|
| 246 | 0.09 | 1.00 | 18.5 | O16 13%, O24 8%, O28 7% |
| 247 | 2.62 | 0.00 | 14.5 | Hg42 20%, O4 8%, O19 7% |

E_defect − E_perfect = −1320.0274 − (−1291.8194) = −28.208 eV.

With the second sampling of k the same atoms gave this.

```
   1 F= -.13202001E+04 E0= -.13202001E+04  d E =-.111905E-24
```

There the difference is −1320.2001 − (−1292.0116) = −28.188 eV. The error bar is √(0.020² + 0.001²), which is rounded to 0.02 eV.

Against the pure elements, with E_F = 0, E_f = −28.208 + (−14.833) − (−49.056) = 6.02 ± 0.02 eV. It becomes 6.02 + (−4.98) − (0.06) = 0.97 eV when O-rich and 6.02 + (−4.48) − (0.06) = 1.48 eV when O-poor.

##### Charge −1

VASP printed this energy after each step of the relaxation, in eV, and then these last iterations.

```
   1 F= -.13157392E+04 E0= -.13157392E+04  d E =-.105863E-29  mag=     1.0000
   1 F= -.13158411E+04 E0= -.13158411E+04  d E =-.131584E+04  mag=     1.0000
   2 F= -.13159553E+04 E0= -.13159553E+04  d E =-.131596E+04  mag=     1.0000
   3 F= -.13159725E+04 E0= -.13159725E+04  d E =-.131597E+04  mag=     1.0000
   4 F= -.13160152E+04 E0= -.13160152E+04  d E =-.131602E+04  mag=     1.0000
   5 F= -.13160282E+04 E0= -.13160282E+04  d E =-.131603E+04  mag=     1.0000
   6 F= -.13160388E+04 E0= -.13160388E+04  d E =-.131604E+04  mag=     1.0000
   7 F= -.13160415E+04 E0= -.13160415E+04  d E =-.131604E+04  mag=     1.0000
   8 F= -.13160464E+04 E0= -.13160464E+04  d E =-.131605E+04  mag=     1.0000
   9 F= -.13160471E+04 E0= -.13160471E+04  d E =-.131605E+04  mag=     1.0000
  10 F= -.13160513E+04 E0= -.13160513E+04  d E =-.131605E+04  mag=     1.0000
  11 F= -.13160526E+04 E0= -.13160526E+04  d E =-.131605E+04  mag=     1.0000
  12 F= -.13160544E+04 E0= -.13160544E+04  d E =-.131605E+04  mag=     1.0000
  13 F= -.13160553E+04 E0= -.13160553E+04  d E =-.131606E+04  mag=     1.0000
  14 F= -.13160562E+04 E0= -.13160562E+04  d E =-.131606E+04  mag=     1.0000
  15 F= -.13160560E+04 E0= -.13160560E+04  d E =-.131606E+04  mag=     1.0000
  16 F= -.13160569E+04 E0= -.13160569E+04  d E =-.131606E+04  mag=     1.0000
  17 F= -.13160569E+04 E0= -.13160569E+04  d E =-.131606E+04  mag=     1.0000
   1 F= -.13160566E+04 E0= -.13160566E+04  d E =-.474365E-15  mag=     1.0000

       N       E                     dE             d eps       ncg     rms          rms(c)
...
DAV:   2    -0.131607503923E+04    0.11038E+00   -0.42603E-01  1176   0.168E+00    0.153E+00
DAV:   3    -0.131605476920E+04    0.20270E-01   -0.13077E-01  1320   0.121E+00    0.726E-01
DAV:   4    -0.131605682879E+04   -0.20596E-02   -0.40070E-02  1448   0.700E-01    0.364E-01
DAV:   5    -0.131605677626E+04    0.52531E-04   -0.13069E-02  1392   0.319E-01    0.181E-01
DAV:   6    -0.131605669172E+04    0.84540E-04   -0.21342E-03  1232   0.148E-01    0.967E-02
DAV:   7    -0.131605664758E+04    0.44138E-04   -0.61590E-04   888   0.731E-02
   1 F= -.13160566E+04 E0= -.13160566E+04  d E =-.474365E-15  mag=     1.0000

  free  energy   TOTEN  =     -1316.05664758 eV
  energy  without entropy=    -1316.05664758  energy(sigma->0) =    -1316.05664758
```

It has 1 electron more than the nominal charges would give. It started from the perfect crystal's positions, with the bonds round one or two ions bent to hold the extra charge, slightly shaken. In 19 steps F fell by 0.32 eV, E0 ended at −1316.0566 eV, and the largest force ended at 0.029 eV/Å. The cell's moment is 1.00 μB. The relaxation and the second sampling of k took 28 min of wall time on 16 CPU cores.

Its atoms are O 1 to 28, Sr 29 to 34, Ba 35 to 41, Hg 42 to 49 and Pb 50 to 56. These are the relaxed atoms nearest to the defect, and any others that moved far or hold much spin, with the moments that VASP found in their spheres.

| Atom | From the defect (Å) | Offset x, y, z (Å) | Moved (Å) | Moment (μB) |
|---|---|---|---|---|
| Hg42 (the defect's) | 0.00 | 0.00 0.00 0.00 | 0.21 | 0.29 |
| O19 | 2.42 | −1.52 −0.03 −1.88 | 0.06 | 0.11 |
| O4 | 2.49 | 1.54 0.02 1.96 | 0.07 | 0.17 |
| O1 | 2.92 | −1.61 2.27 0.88 | 0.54 | 0.05 |
| O25 | 2.93 | −1.63 −2.26 0.90 | 0.56 | 0.04 |
| O2 | 3.02 | 1.76 2.12 −1.23 | 0.26 | 0.03 |
| O26 | 3.05 | 1.77 −2.15 −1.25 | 0.28 | 0.03 |
| Hg43 | 3.59 | −1.08 2.01 2.78 | 0.17 | 0.00 |
| Hg49 | 3.62 | −1.09 −2.01 2.80 | 0.19 | 0.00 |
| Sr34 | 3.74 | 0.11 −3.74 −0.15 | 0.08 | 0.00 |
| Sr29 | 3.75 | 0.13 3.75 −0.14 | 0.07 | 0.00 |
| Ba35 | 3.81 | 3.62 −0.01 −1.19 | 0.16 | 0.00 |
| Ba38 | 3.83 | −3.10 1.89 −1.23 | 0.04 | 0.00 |
| Ba40 | 3.86 | −3.13 −1.91 −1.19 | 0.02 | 0.00 |

VASP's levels round the last filled one were these, in eV.

```
 spin component 1
 k-point     1 :       0.2300   -0.2300    0.4580
  band No.  band energies     occupation
    242       1.6838      1.00000
    243       1.7612      1.00000
    244       1.7995      1.00000
    245       1.8612      1.00000
    246       1.9304      1.00000
    247       3.2348      1.00000
    248       4.6945      0.00000
    249       4.8007      0.00000
    250       4.9936      0.00000
    251       5.0155      0.00000
    252       5.1065      0.00000
    253       5.1890      0.00000
 spin component 2
 k-point     1 :       0.2300   -0.2300    0.4580
  band No.  band energies     occupation
    241       1.6968      1.00000
    242       1.7246      1.00000
    243       1.7959      1.00000
    244       1.8339      1.00000
    245       1.9129      1.00000
    246       1.9671      1.00000
    247       3.7774      0.00000
    248       4.7081      0.00000
    249       4.8266      0.00000
    250       5.0045      0.00000
    251       5.0326      0.00000
    252       5.1257      0.00000
```

The mean potential at the atoms differs from the perfect cell's so that +0.063 eV is added to each, and the perfect cell's highest filled level, 1.916 eV, is taken away. The shares are from VASP's projections on the atoms.

| Spin | Band | Level (eV) | Filling | Atoms spanned | Largest shares |
|---|---|---|---|---|---|
| up | 247 | 1.38 | 1.00 | 5.2 | Hg42 39%, O4 14%, O19 11% |
| up | 248 | 2.84 | 0.00 | 26.9 | Hg45 9%, Hg47 7%, O9 6% |
| down | 246 | 0.11 | 1.00 | 16.8 | O12 12%, O28 10%, Pb52 9% |
| down | 247 | 1.92 | 0.00 | 5.4 | Hg42 38%, O4 16%, O19 10% |

VASP's potentials at the atoms were these, in eV.

```
       1 -75.3166       2 -75.2852       3 -74.7104       4 -75.2354       5 -75.3122
       6 -75.3937       7 -74.6960       8 -74.9668       9 -75.4003      10 -75.5184
      11 -74.7245      12 -74.7925      13 -75.2433      14 -75.4986      15 -74.6604
      16 -74.8952      17 -75.3037      18 -75.5098      19 -74.8973      20 -74.9671
      21 -75.3024      22 -75.4944      23 -74.6723      24 -74.9093      25 -75.2885
      26 -75.3321      27 -74.6347      28 -74.7837      29 -40.7031      30 -40.7923
      31 -40.7010      32 -40.7058      33 -40.7764      34 -40.6990      35 -40.6088
      36 -40.4404      37 -40.5834      38 -40.5736      39 -40.5643      40 -40.5816
      41 -40.4801      42 -44.5688      43 -46.1503      44 -46.2060      45 -46.2771
      46 -46.0277      47 -46.1693      48 -46.1188      49 -46.0493      50 -99.7982
      51 -99.7949      52 -99.7465      53 -99.7262      54 -99.7500      55 -99.7150
      56 -99.6958
```

The point-charge model gives +0.178 eV for the images. Beyond 4.93 Å the 31 far atoms' potentials differ from the model's by +0.003 V, with a scatter of 0.050 V. So E_corr = 0.178 − (−1)(0.003) = +0.181 eV.

E_defect − E_perfect = −1316.0566 − (−1291.8194) = −24.237 eV.

With the second sampling of k the same atoms gave this.

```
   1 F= -.13162241E+04 E0= -.13162241E+04  d E =-.346888E-26  mag=     1.0000
```

There the difference is −1316.2241 − (−1292.0116) = −24.213 eV. The error bar is √(0.025² + 0.050² + 0.001²), which is rounded to 0.06 eV.

Against the pure elements, with E_F = 0, E_f = −24.237 + (0.181) + (−14.833) − (−49.056) + (−1)(1.495) = 8.67 ± 0.06 eV. It becomes 8.67 + (−4.98) − (0.06) = 3.63 eV when O-rich and 8.67 + (−4.48) − (0.06) = 4.13 eV when O-poor.

##### Charge −2

VASP printed this energy after each step of the relaxation, in eV, and then these last iterations.

```
   1 F= -.13110253E+04 E0= -.13110253E+04  d E =-.318788E-05
   1 F= -.13115618E+04 E0= -.13115618E+04  d E =-.131156E+04
   2 F= -.13120573E+04 E0= -.13120573E+04  d E =-.131206E+04
   3 F= -.13122718E+04 E0= -.13122718E+04  d E =-.131227E+04
   4 F= -.13124469E+04 E0= -.13124469E+04  d E =-.131245E+04
   5 F= -.13125383E+04 E0= -.13125383E+04  d E =-.131254E+04
   6 F= -.13126243E+04 E0= -.13126243E+04  d E =-.131262E+04
   7 F= -.13127097E+04 E0= -.13127097E+04  d E =-.131271E+04
   8 F= -.13127356E+04 E0= -.13127356E+04  d E =-.131274E+04
   9 F= -.13128224E+04 E0= -.13128224E+04  d E =-.131282E+04
  10 F= -.13128979E+04 E0= -.13128979E+04  d E =-.131290E+04
  11 F= -.13129704E+04 E0= -.13129704E+04  d E =-.131297E+04
  12 F= -.13130259E+04 E0= -.13130259E+04  d E =-.131303E+04
  13 F= -.13130697E+04 E0= -.13130697E+04  d E =-.131307E+04
  14 F= -.13130987E+04 E0= -.13130987E+04  d E =-.131310E+04
  15 F= -.13131095E+04 E0= -.13131095E+04  d E =-.131311E+04
  16 F= -.13131321E+04 E0= -.13131321E+04  d E =-.131313E+04
  17 F= -.13131346E+04 E0= -.13131346E+04  d E =-.131313E+04
  18 F= -.13131471E+04 E0= -.13131471E+04  d E =-.131315E+04
  19 F= -.13131457E+04 E0= -.13131457E+04  d E =-.131315E+04
  20 F= -.13131548E+04 E0= -.13131548E+04  d E =-.131315E+04
  21 F= -.13131538E+04 E0= -.13131538E+04  d E =-.131315E+04
  22 F= -.13131583E+04 E0= -.13131583E+04  d E =-.131316E+04
  23 F= -.13131578E+04 E0= -.13131578E+04  d E =-.131316E+04
  24 F= -.13131602E+04 E0= -.13131602E+04  d E =-.131316E+04
   1 F= -.13131598E+04 E0= -.13131598E+04  d E =-.998485E-21

       N       E                     dE             d eps       ncg     rms          rms(c)
...
DAV:   4    -0.131316173091E+04   -0.53816E-02   -0.10747E-01   696   0.899E-01    0.483E-01
DAV:   5    -0.131316018590E+04    0.15450E-02   -0.30840E-02   728   0.476E-01    0.236E-01
DAV:   6    -0.131316016530E+04    0.20603E-04   -0.50235E-03   624   0.211E-01    0.177E-01
DAV:   7    -0.131315974195E+04    0.42335E-03   -0.17541E-03   488   0.155E-01    0.675E-02
DAV:   8    -0.131315979519E+04   -0.53243E-04   -0.14741E-03   624   0.108E-01    0.522E-02
DAV:   9    -0.131315977473E+04    0.20466E-04   -0.20693E-04   328   0.530E-02
   1 F= -.13131598E+04 E0= -.13131598E+04  d E =-.998485E-21

  free  energy   TOTEN  =     -1313.15977473 eV
  energy  without entropy=    -1313.15977473  energy(sigma->0) =    -1313.15977473
```

It has 2 electrons more than the nominal charges would give. It started from the perfect crystal's positions, slightly shaken. In 26 steps F fell by 2.13 eV, E0 ended at −1313.1598 eV, and the largest force ended at 0.050 eV/Å. Its electrons are even in number, and this run had no unpaired spins. The relaxation and the second sampling of k took 26 min of wall time on 16 CPU cores.

Its atoms are O 1 to 28, Sr 29 to 34, Ba 35 to 41, Hg 42 to 49 and Pb 50 to 56. These are the relaxed atoms nearest to the defect, and any others that moved far.

| Atom | From the defect (Å) | Offset x, y, z (Å) | Moved (Å) |
|---|---|---|---|
| Hg42 (the defect's) | 0.00 | 0.00 0.00 0.00 | 0.98 |
| O4 | 2.64 | 2.35 −0.04 1.20 | 0.41 |
| O19 | 2.87 | −1.10 −0.18 −2.65 | 0.09 |
| Hg43 | 3.12 | −0.89 2.10 2.13 | 0.45 |
| O25 | 3.21 | −1.60 −2.76 0.40 | 1.08 |
| Hg49 | 3.26 | −0.77 −2.28 2.19 | 0.33 |
| O1 | 3.27 | −1.74 2.74 0.39 | 1.34 |
| O2 | 3.45 | 2.11 2.03 −1.84 | 0.28 |
| O26 | 3.70 | 2.13 −2.33 −1.92 | 0.32 |
| Ba38 | 3.70 | −2.67 1.70 −1.92 | 0.11 |
| Pb55 | 3.74 | −3.55 −0.10 1.18 | 0.10 |
| Sr29 | 3.75 | 0.47 3.65 −0.75 | 0.10 |
| Ba40 | 3.85 | −2.70 −1.99 −1.88 | 0.08 |
| Sr34 | 3.96 | 0.46 −3.86 −0.74 | 0.13 |
| O28 | 3.96 | 1.49 −3.37 1.47 | 0.78 |
| O12 | 5.61 | −2.99 1.39 −4.53 | 0.49 |

These pairs are much closer than any of their kind in the perfect crystal: Hg–Hg at 3.12 Å.

VASP's levels round the last filled one were these, in eV.

```
 k-point     1 :       0.2300   -0.2300    0.4580
  band No.  band energies     occupation
    242       1.7531      2.00000
    243       1.8406      2.00000
    244       1.8952      2.00000
    245       1.9640      2.00000
    246       2.0584      2.00000
    247       2.3545      2.00000
    248       4.6952      0.00000
    249       4.7413      0.00000
    250       4.9198      0.00000
    251       5.0472      0.00000
    252       5.1327      0.00000
    253       5.1958      0.00000
```

The mean potential at the atoms differs from the perfect cell's so that +0.041 eV is added to each, and the perfect cell's highest filled level, 1.916 eV, is taken away. The shares are from VASP's projections on the atoms.

| Band | Level (eV) | Filling | Atoms spanned | Largest shares |
|---|---|---|---|---|
| 246 | 0.18 | 1.00 | 12.8 | O28 16%, O12 15%, Pb52 9% |
| 247 | 0.48 | 1.00 | 8.6 | Hg42 25%, O4 19%, O19 9% |
| 248 | 2.82 | 0.00 | 25 | Hg43 10%, O18 7%, Hg47 6% |

VASP's potentials at the atoms were these, in eV.

```
       1 -75.6092       2 -75.2116       3 -74.7249       4 -74.8891       5 -75.1868
       6 -75.2973       7 -74.6841       8 -74.9324       9 -75.3870      10 -75.5079
      11 -74.7739      12 -74.5063      13 -75.2382      14 -75.5499      15 -74.6943
      16 -74.9922      17 -75.1734      18 -75.6349      19 -74.4624      20 -74.9904
      21 -75.2648      22 -75.4225      23 -74.6623      24 -75.0282      25 -75.4021
      26 -75.2406      27 -74.4737      28 -74.3878      29 -41.0108      30 -40.8858
      31 -40.7251      32 -40.6595      33 -40.7361      34 -40.9003      35 -40.7036
      36 -40.4389      37 -40.6525      38 -40.6404      39 -40.6945      40 -40.6533
      41 -40.5558      42 -44.7595      43 -46.2639      44 -46.1352      45 -46.3181
      46 -46.0345      47 -45.9754      48 -46.0851      49 -45.7854      50 -99.7406
      51 -99.8015      52 -99.7569      53 -99.7796      54 -99.5655      55 -99.7096
      56 -99.4182
```

The point-charge model gives +0.711 eV for the images. Beyond 4.93 Å the 29 far atoms' potentials differ from the model's by −0.084 V, with a scatter of 0.126 V. So E_corr = 0.711 − (−2)(−0.084) = +0.544 eV.

E_defect − E_perfect = −1313.1598 − (−1291.8194) = −21.340 eV.

With the second sampling of k the same atoms gave this.

```
   1 F= -.13132676E+04 E0= -.13132676E+04  d E =-.667752E-22
```

There the difference is −1313.2676 − (−1292.0116) = −21.256 eV. The error bar is √(0.084² + 0.252² + 0.002²), which is rounded to 0.27 eV.

Against the pure elements, with E_F = 0, E_f = −21.340 + (0.544) + (−14.833) − (−49.056) + (−2)(1.495) = 10.44 ± 0.27 eV. It becomes 10.44 + (−4.98) − (0.06) = 5.40 eV when O-rich and 10.44 + (−4.48) − (0.06) = 5.90 eV when O-poor.

##### Its transition levels

Its lowest states cross where E_F = (6.02 − (5.11))/2 = 0.45 eV, from +2 to 0 and E_F = (10.44 − (6.02))/2 = 2.21 eV, from 0 to −2.

#### The Hg-on-Pb antisite, on site Pb1

##### Charge +2, started with one Pb oxidised by two

VASP printed this energy after each step of the relaxation, in eV, and then these last iterations.

```
   1 F= -.12813970E+04 E0= -.12813970E+04  d E =-.648735E-21
   1 F= -.12840812E+04 E0= -.12840812E+04  d E =-.128408E+04
   2 F= -.12852174E+04 E0= -.12852174E+04  d E =-.128522E+04
   3 F= -.12858209E+04 E0= -.12858209E+04  d E =-.128582E+04
   4 F= -.12861198E+04 E0= -.12861198E+04  d E =-.128612E+04
   5 F= -.12862854E+04 E0= -.12862854E+04  d E =-.128629E+04
   6 F= -.12863515E+04 E0= -.12863515E+04  d E =-.128635E+04
   7 F= -.12863822E+04 E0= -.12863822E+04  d E =-.128638E+04
   8 F= -.12865126E+04 E0= -.12865126E+04  d E =-.128651E+04
   9 F= -.12865621E+04 E0= -.12865621E+04  d E =-.128656E+04
  10 F= -.12866692E+04 E0= -.12866692E+04  d E =-.128667E+04
  11 F= -.12866962E+04 E0= -.12866962E+04  d E =-.128670E+04
  12 F= -.12867321E+04 E0= -.12867321E+04  d E =-.128673E+04
  13 F= -.12867402E+04 E0= -.12867402E+04  d E =-.128674E+04
  14 F= -.12867559E+04 E0= -.12867559E+04  d E =-.128676E+04
  15 F= -.12867587E+04 E0= -.12867587E+04  d E =-.128676E+04
  16 F= -.12867641E+04 E0= -.12867641E+04  d E =-.128676E+04
  17 F= -.12867653E+04 E0= -.12867653E+04  d E =-.128677E+04
  18 F= -.12867677E+04 E0= -.12867677E+04  d E =-.128677E+04
  19 F= -.12867680E+04 E0= -.12867680E+04  d E =-.128677E+04
   1 F= -.12867689E+04 E0= -.12867689E+04  d E =-.947227E-22

       N       E                     dE             d eps       ncg     rms          rms(c)
...
DAV:   2    -0.128682135314E+04    0.12126E+00   -0.52754E-01   560   0.214E+00    0.132E+00
DAV:   3    -0.128677142645E+04    0.49927E-01   -0.16217E-01   608   0.132E+00    0.624E-01
DAV:   4    -0.128676979130E+04    0.16352E-02   -0.67970E-02   664   0.760E-01    0.374E-01
DAV:   5    -0.128676918120E+04    0.61009E-03   -0.13950E-02   704   0.333E-01    0.186E-01
DAV:   6    -0.128676903380E+04    0.14741E-03   -0.26879E-03   600   0.155E-01    0.112E-01
DAV:   7    -0.128676893658E+04    0.97218E-04   -0.86153E-04   552   0.101E-01
   1 F= -.12867689E+04 E0= -.12867689E+04  d E =-.947227E-22

  free  energy   TOTEN  =     -1286.76893658 eV
  energy  without entropy=    -1286.76893658  energy(sigma->0) =    -1286.76893658
```

It has 2 holes more than the nominal charges would give. It started from the atoms of charge 0, with that cation's neighbours drawn in. In 21 steps F fell by 5.37 eV, E0 ended at −1286.7689 eV, and the largest force ended at 0.052 eV/Å. Its electrons are even in number, and this run had no unpaired spins. The relaxation and the second sampling of k took 25 min of wall time on 16 CPU cores.

Its atoms are O 1 to 28, Sr 29 to 35, Ba 36 to 42, Hg 43 to 50 and Pb 51 to 56. These are the relaxed atoms nearest to the defect, and any others that moved far.

| Atom | From the defect (Å) | Offset x, y, z (Å) | Moved (Å) |
|---|---|---|---|
| Hg44 (the defect's) | 0.00 | 0.00 0.00 0.00 | 0.47 |
| O4 | 2.13 | −0.61 −2.04 −0.16 | 0.37 |
| O8 | 2.16 | −0.42 2.09 −0.36 | 0.72 |
| O3 | 2.27 | 0.71 −0.02 2.16 | 0.12 |
| O2 | 3.12 | −0.81 −0.09 −3.01 | 0.04 |
| Ba40 | 3.43 | −0.95 −1.93 2.67 | 0.20 |
| Ba38 | 3.46 | −0.79 1.91 2.77 | 0.21 |
| O9 | 3.54 | 2.55 2.34 −0.73 | 0.91 |
| Hg43 | 3.55 | −3.45 −0.02 0.84 | 0.09 |
| Sr30 | 3.60 | −2.29 1.87 −2.07 | 0.12 |
| Sr29 | 3.64 | −2.29 −1.98 −2.03 | 0.07 |
| Ba36 | 3.72 | 1.32 −2.00 −2.84 | 0.15 |
| Ba37 | 3.77 | 1.24 1.80 −3.07 | 0.12 |
| O1 | 3.80 | −3.63 −0.06 −1.14 | 0.09 |
| Hg46 | 3.86 | 3.20 1.83 1.14 | 0.36 |
| Pb51 | 3.89 | 0.90 3.79 −0.10 | 0.47 |
| O7 | 4.33 | 0.98 3.74 1.97 | 0.37 |
| O20 | 5.47 | −0.40 5.45 −0.28 | 0.63 |
| O21 | 5.55 | 0.37 −2.34 5.02 | 0.70 |

VASP's levels round the last filled one were these, in eV.

```
 k-point     1 :       0.2300   -0.2300    0.4580
  band No.  band energies     occupation
    238       1.5103      2.00000
    239       1.5684      2.00000
    240       1.7034      2.00000
    241       1.7217      2.00000
    242       1.7778      2.00000
    243       1.8471      2.00000
    244       3.0176      0.00000
    245       4.2554      0.00000
    246       4.5888      0.00000
    247       4.7416      0.00000
    248       4.8284      0.00000
    249       4.8867      0.00000
```

The mean potential at the atoms differs from the perfect cell's so that +0.219 eV is added to each, and the perfect cell's highest filled level, 1.916 eV, is taken away. The shares are from VASP's projections on the atoms.

| Band | Level (eV) | Filling | Atoms spanned | Largest shares |
|---|---|---|---|---|
| 243 | 0.15 | 1.00 | 11.5 | O24 17%, O16 17%, Pb55 10% |
| 244 | 1.32 | 0.00 | 7.9 | Pb51 27%, O20 14%, O9 11% |
| 245 | 2.56 | 0.00 | 10.3 | Hg44 25%, O8 12%, O4 9% |

VASP's potentials at the atoms were these, in eV.

```
       1 -75.4072       2 -75.4408       3 -74.4204       4 -75.4362       5 -75.3949
       6 -75.4598       7 -75.4454       8 -76.0278       9 -76.4270      10 -75.6291
      11 -74.6361      12 -74.8988      13 -75.4694      14 -75.6322      15 -74.6317
      16 -74.8662      17 -75.3597      18 -75.6447      19 -74.9117      20 -75.7205
      21 -76.2411      22 -75.5206      23 -74.5315      24 -74.8602      25 -75.3948
      26 -75.5153      27 -74.7276      28 -74.9556      29 -40.6748      30 -40.6675
      31 -40.9776      32 -40.9681      33 -40.7724      34 -41.0412      35 -40.7950
      36 -40.3182      37 -40.4405      38 -41.0126      39 -40.5665      40 -40.6282
      41 -41.1119      42 -40.4332      43 -46.3814      44 -45.6616      45 -46.3537
      46 -46.2419      47 -46.1517      48 -46.1559      49 -46.2413      50 -46.2043
      51-100.5437      52 -99.6037      53 -99.6470      54 -99.9231      55 -99.5449
      56 -99.7215
```

The point-charge model gives +0.711 eV for the images. Beyond 4.93 Å the 31 far atoms' potentials differ from the model's by +0.301 V, with a scatter of 0.233 V. So E_corr = 0.711 − (+2)(0.301) = +0.110 eV.

E_defect − E_perfect = −1286.7689 − (−1291.8194) = 5.050 eV.

With the second sampling of k the same atoms gave this.

```
   1 F= -.12868643E+04 E0= -.12868643E+04  d E =-.252111E-12
```

There the difference is −1286.8643 − (−1292.0116) = 5.147 eV. The error bar is √(0.097² + 0.466² + 0.001²), which is rounded to 0.48 eV.

Against the pure elements, with E_F = 0, E_f = 5.050 + (0.110) − (−49.056) + (−55.900) + (+2)(1.495) = 1.31 ± 0.48 eV. It becomes 1.31 − (0.06) + (−1.51) = −0.26 eV when O-rich and 1.31 − (0.06) + (−1.01) = 0.24 eV when O-poor.

##### Charge 0

VASP printed this energy after each step of the relaxation, in eV, and then these last iterations.

```
   1 F= -.12826879E+04 E0= -.12826879E+04  d E =-.433362E-43
   1 F= -.12827149E+04 E0= -.12827149E+04  d E =-.128271E+04
   2 F= -.12827388E+04 E0= -.12827388E+04  d E =-.128274E+04
   3 F= -.12827494E+04 E0= -.12827494E+04  d E =-.128275E+04
   4 F= -.12827578E+04 E0= -.12827578E+04  d E =-.128276E+04
   5 F= -.12827583E+04 E0= -.12827583E+04  d E =-.128276E+04
   6 F= -.12827607E+04 E0= -.12827607E+04  d E =-.128276E+04
   7 F= -.12827602E+04 E0= -.12827602E+04  d E =-.128276E+04
   8 F= -.12827616E+04 E0= -.12827616E+04  d E =-.128276E+04
   1 F= -.12827613E+04 E0= -.12827613E+04  d E =-.323156E-12

       N       E                     dE             d eps       ncg     rms          rms(c)
...
DAV:   2    -0.128278287049E+04    0.57320E-01   -0.23767E-01   560   0.140E+00    0.877E-01
DAV:   3    -0.128276055367E+04    0.22317E-01   -0.10243E-01   656   0.108E+00    0.367E-01
DAV:   4    -0.128276165329E+04   -0.10996E-02   -0.27044E-02   672   0.475E-01    0.264E-01
DAV:   5    -0.128276150069E+04    0.15260E-03   -0.10495E-02   712   0.271E-01    0.160E-01
DAV:   6    -0.128276140070E+04    0.99984E-04   -0.12404E-03   560   0.117E-01    0.100E-01
DAV:   7    -0.128276134201E+04    0.58696E-04   -0.82083E-04   408   0.914E-02
   1 F= -.12827613E+04 E0= -.12827613E+04  d E =-.323156E-12

  free  energy   TOTEN  =     -1282.76134201 eV
  energy  without entropy=    -1282.76134201  energy(sigma->0) =    -1282.76134201
```

At this charge every ion could keep its nominal one. It started from PET-MAD's structure, slightly shaken. In 10 steps F fell by 0.07 eV, E0 ended at −1282.7613 eV, and the largest force ended at 0.042 eV/Å. Its electrons are even in number, and this run had no unpaired spins. The relaxation and the second sampling of k took 23 min of wall time on 16 CPU cores.

Its atoms are O 1 to 28, Sr 29 to 35, Ba 36 to 42, Hg 43 to 50 and Pb 51 to 56. These are the relaxed atoms nearest to the defect, and any others that moved far.

| Atom | From the defect (Å) | Offset x, y, z (Å) | Moved (Å) |
|---|---|---|---|
| Hg44 (the defect's) | 0.00 | 0.00 0.00 0.00 | 0.70 |
| O8 | 2.12 | −0.49 2.06 −0.16 | 0.29 |
| O4 | 2.13 | −0.52 −2.06 −0.14 | 0.27 |
| O3 | 2.27 | 0.91 0.00 2.08 | 0.03 |
| O2 | 3.11 | −0.56 0.01 −3.06 | 0.02 |
| Hg43 | 3.33 | −3.23 0.02 0.81 | 0.04 |
| Ba40 | 3.42 | −0.63 −1.91 2.77 | 0.08 |
| Ba38 | 3.42 | −0.62 1.92 2.76 | 0.09 |
| Sr29 | 3.52 | −2.08 −1.91 −2.10 | 0.06 |
| Sr30 | 3.53 | −2.07 1.93 −2.10 | 0.07 |
| O1 | 3.63 | −3.43 0.02 −1.18 | 0.04 |
| Ba36 | 3.82 | 1.53 −1.90 −2.94 | 0.12 |
| Ba37 | 3.83 | 1.53 1.89 −2.96 | 0.10 |
| O18 | 3.97 | −2.84 0.01 2.78 | 0.02 |

VASP's levels round the last filled one were these, in eV.

```
 k-point     1 :       0.2300   -0.2300    0.4580
  band No.  band energies     occupation
    239       1.5950      2.00000
    240       1.6180      2.00000
    241       1.6399      2.00000
    242       1.6972      2.00000
    243       1.7228      2.00000
    244       1.7563      2.00000
    245       4.1497      0.00000
    246       4.5499      0.00000
    247       4.7726      0.00000
    248       4.8626      0.00000
    249       4.9330      0.00000
    250       4.9752      0.00000
```

The mean potential at the atoms differs from the perfect cell's so that +0.167 eV is added to each, and the perfect cell's highest filled level, 1.916 eV, is taken away. The shares are from VASP's projections on the atoms.

| Band | Level (eV) | Filling | Atoms spanned | Largest shares |
|---|---|---|---|---|
| 244 | 0.01 | 1.00 | 21.9 | O3 8%, O12 8%, O16 8% |
| 245 | 2.40 | 0.00 | 9.2 | Hg44 28%, O4 10%, O8 10% |

E_defect − E_perfect = −1282.7613 − (−1291.8194) = 9.058 eV.

With the second sampling of k the same atoms gave this.

```
   1 F= -.12829061E+04 E0= -.12829061E+04  d E =-.139601E-31
```

There the difference is −1282.9061 − (−1292.0116) = 9.105 eV. The error bar is √(0.047² + 0.001²), which is rounded to 0.05 eV.

Against the pure elements, with E_F = 0, E_f = 9.058 − (−49.056) + (−55.900) = 2.21 ± 0.05 eV. It becomes 2.21 − (0.06) + (−1.51) = 0.65 eV when O-rich and 2.21 − (0.06) + (−1.01) = 1.15 eV when O-poor.

##### Its transition levels

Its lowest states cross where E_F = (2.21 − (1.31))/2 = 0.45 eV, from +2 to 0.

#### The Pb vacancy, on site Pb1

##### Charge 0

VASP printed this energy after each step of the relaxation, in eV, and then these last iterations.

```
   1 F= -.12310357E+04 E0= -.12310309E+04  d E =-.964029E-02  mag=     2.0003
   1 F= -.12311854E+04 E0= -.12311839E+04  d E =-.123119E+04  mag=     2.0175
   2 F= -.12313509E+04 E0= -.12313504E+04  d E =-.123135E+04  mag=     1.9978
   3 F= -.12313582E+04 E0= -.12313570E+04  d E =-.123136E+04  mag=     1.9985
   4 F= -.12314160E+04 E0= -.12314153E+04  d E =-.123142E+04  mag=     1.9979
   5 F= -.12314085E+04 E0= -.12314080E+04  d E =-.123141E+04  mag=     1.9961
   6 F= -.12314290E+04 E0= -.12314285E+04  d E =-.123143E+04  mag=     1.9976
   7 F= -.12314288E+04 E0= -.12314283E+04  d E =-.123143E+04  mag=     1.9977
   8 F= -.12314367E+04 E0= -.12314363E+04  d E =-.123144E+04  mag=     1.9999
   9 F= -.12314504E+04 E0= -.12314504E+04  d E =-.123145E+04  mag=     2.0003
   1 F= -.12313639E+04 E0= -.12313639E+04  d E =-.962110E-12  mag=     2.0000
   1 F= -.12314629E+04 E0= -.12314629E+04  d E =-.188001E-12  mag=     1.9992
   1 F= -.12314665E+04 E0= -.12314665E+04  d E =-.808737E-17  mag=     2.0000
   1 F= -.12314715E+04 E0= -.12314715E+04  d E =-.731343E-23  mag=     2.0000

       N       E                     dE             d eps       ncg     rms          rms(c)
...
DAV:   4    -0.123147594294E+04    0.39873E-03   -0.20589E-01  1376   0.140E+00    0.635E-01
DAV:   5    -0.123147239350E+04    0.35494E-02   -0.40821E-02  1416   0.580E-01    0.325E-01
DAV:   6    -0.123147197862E+04    0.41488E-03   -0.12973E-02  1344   0.315E-01    0.237E-01
DAV:   7    -0.123147149661E+04    0.48201E-03   -0.29980E-03  1432   0.195E-01    0.129E-01
DAV:   8    -0.123147146912E+04    0.27496E-04   -0.31479E-03  1240   0.181E-01    0.101E-01
DAV:   9    -0.123147147011E+04   -0.99201E-06   -0.82227E-04  1016   0.865E-02
   1 F= -.12314715E+04 E0= -.12314715E+04  d E =-.731343E-23  mag=     2.0000

  free  energy   TOTEN  =     -1231.47147011 eV
  energy  without entropy=    -1231.47147011  energy(sigma->0) =    -1231.47147011
```

It has 2 holes more than the nominal charges would give. It started from PET-MAD's structure, with the bonds round one or two ions bent to hold the extra charge, slightly shaken. In 14 steps F fell by 0.44 eV, E0 ended at −1231.4715 eV, and the largest force ended at 0.070 eV/Å. The cell's moment is 2.00 μB. The relaxation and the second sampling of k took 29 min of wall time on 16 CPU cores.

Its atoms are O 1 to 28, Sr 29 to 35, Ba 36 to 42, Hg 43 to 49 and Pb 50 to 55. These are the relaxed atoms nearest to the defect, and any others that moved far or hold much spin, with the moments that VASP found in their spheres.

| Atom | From the defect (Å) | Offset x, y, z (Å) | Moved (Å) | Moment (μB) |
|---|---|---|---|---|
| O3 | 2.05 | 0.39 −0.07 2.01 | 0.24 | 0.71 |
| O4 | 2.84 | −1.49 −2.42 0.06 | 0.55 | 0.27 |
| O8 | 2.96 | −1.65 2.46 0.13 | 0.63 | 0.03 |
| O2 | 3.25 | −1.27 0.03 −2.99 | 0.02 | 0.00 |
| Ba37 | 3.44 | 0.82 1.84 −2.79 | 0.24 | 0.00 |
| O17 | 3.46 | 2.70 −1.88 −1.06 | 0.05 | 0.02 |
| O9 | 3.51 | 2.76 1.88 −1.06 | 0.06 | 0.00 |
| Ba38 | 3.54 | −1.35 1.91 2.66 | 0.19 | −0.01 |
| Ba36 | 3.56 | 0.83 −1.90 −2.89 | 0.13 | 0.00 |
| Ba40 | 3.58 | −1.35 −1.89 2.72 | 0.12 | 0.01 |
| Hg47 | 3.60 | 2.95 −1.86 0.92 | 0.08 | 0.00 |
| Hg45 | 3.61 | 2.96 1.86 0.92 | 0.09 | 0.00 |
| Sr29 | 3.92 | −2.77 −1.89 −2.02 | 0.03 | 0.00 |
| Sr30 | 3.94 | −2.79 1.97 −1.97 | 0.05 | 0.00 |
| Pb55 | 4.00 | −0.09 −4.00 0.08 | 0.24 | 0.14 |
| O27 | 4.49 | 0.19 −3.93 2.16 | 0.14 | 0.11 |
| O28 | 5.96 | −1.34 −5.80 0.11 | 0.10 | 0.15 |

VASP's levels round the last filled one were these, in eV.

```
 spin component 1
 k-point     1 :       0.2300   -0.2300    0.4580
  band No.  band energies     occupation
    234       1.2060      1.00000
    235       1.3563      1.00000
    236       1.4642      1.00000
    237       1.5113      1.00000
    238       1.5788      1.00000
    239       1.7135      1.00000
    240       4.4017      0.00000
    241       4.6413      0.00000
    242       4.7270      0.00000
    243       4.8243      0.00000
    244       4.8687      0.00000
    245       4.9955      0.00000
 spin component 2
 k-point     1 :       0.2300   -0.2300    0.4580
  band No.  band energies     occupation
    232       1.2169      1.00000
    233       1.3951      1.00000
    234       1.4766      1.00000
    235       1.5103      1.00000
    236       1.5946      1.00000
    237       1.7388      1.00000
    238       2.0195      0.00000
    239       2.2322      0.00000
    240       4.4152      0.00000
    241       4.6725      0.00000
    242       4.7509      0.00000
    243       4.8445      0.00000
```

The mean potential at the atoms differs from the perfect cell's so that +0.330 eV is added to each, and the perfect cell's highest filled level, 1.916 eV, is taken away. The shares are from VASP's projections on the atoms.

| Spin | Band | Level (eV) | Filling | Atoms spanned | Largest shares |
|---|---|---|---|---|---|
| up | 239 | 0.13 | 1.00 | 7.3 | O8 23%, Pb50 18%, O20 17% |
| up | 240 | 2.82 | 0.00 | 23.3 | Hg43 12%, O1 8%, O18 5% |
| down | 237 | 0.15 | 1.00 | 7.3 | O8 24%, Pb50 18%, O20 16% |
| down | 238 | 0.43 | 0.00 | 6.2 | O4 26%, Pb55 23%, O28 15% |
| down | 239 | 0.65 | 0.00 | 1.6 | O3 78%, Ba40 4%, O8 3% |

E_defect − E_perfect = −1231.4715 − (−1291.8194) = 60.348 eV.

With the second sampling of k the same atoms gave this.

```
   1 F= -.12316078E+04 E0= -.12316078E+04  d E =-.734358E-13  mag=     2.0000
```

There the difference is −1231.6078 − (−1292.0116) = 60.404 eV. The error bar is √(0.056² + 0.003²), which is rounded to 0.06 eV.

Against the pure elements, with E_F = 0, E_f = 60.348 + (−55.900) = 4.45 ± 0.06 eV. It becomes 4.45 + (−1.51) = 2.94 eV when O-rich and 4.45 + (−1.01) = 3.44 eV when O-poor.

##### Charge −1

VASP printed this energy after each step of the relaxation, in eV, and then these last iterations.

```
   1 F= -.12283553E+04 E0= -.12283553E+04  d E =-.466938E-12  mag=     0.9999
   1 F= -.12293091E+04 E0= -.12293091E+04  d E =-.122931E+04  mag=     1.0000
   2 F= -.12294876E+04 E0= -.12294876E+04  d E =-.122949E+04  mag=     1.0000
   3 F= -.12295080E+04 E0= -.12295080E+04  d E =-.122951E+04  mag=     1.0000
   4 F= -.12295800E+04 E0= -.12295800E+04  d E =-.122958E+04  mag=     1.0000
   5 F= -.12295790E+04 E0= -.12295790E+04  d E =-.122958E+04  mag=     1.0000
   6 F= -.12296285E+04 E0= -.12296285E+04  d E =-.122963E+04  mag=     1.0000
   7 F= -.12296234E+04 E0= -.12296234E+04  d E =-.122962E+04  mag=     1.0000
   8 F= -.12296392E+04 E0= -.12296392E+04  d E =-.122964E+04  mag=     1.0000
   9 F= -.12296336E+04 E0= -.12296336E+04  d E =-.122963E+04  mag=     1.0000
  10 F= -.12296419E+04 E0= -.12296419E+04  d E =-.122964E+04  mag=     1.0000
  11 F= -.12296406E+04 E0= -.12296406E+04  d E =-.122964E+04  mag=     1.0000
  12 F= -.12296426E+04 E0= -.12296426E+04  d E =-.122964E+04  mag=     1.0000
   1 F= -.12296419E+04 E0= -.12296419E+04  d E =-.947924E-30  mag=     1.0000

       N       E                     dE             d eps       ncg     rms          rms(c)
...
DAV:   3    -0.122964064248E+04    0.41023E-01   -0.15503E-01  1272   0.158E+00    0.418E-01
DAV:   4    -0.122964282001E+04   -0.21775E-02   -0.51033E-02  1288   0.639E-01    0.344E-01
DAV:   5    -0.122964211261E+04    0.70740E-03   -0.17180E-02  1440   0.340E-01    0.201E-01
DAV:   6    -0.122964197422E+04    0.13839E-03   -0.21042E-03  1184   0.149E-01    0.127E-01
DAV:   7    -0.122964185369E+04    0.12053E-03   -0.11017E-03   936   0.130E-01    0.546E-02
DAV:   8    -0.122964187557E+04   -0.21874E-04   -0.43185E-04   848   0.572E-02
   1 F= -.12296419E+04 E0= -.12296419E+04  d E =-.947924E-30  mag=     1.0000

  free  energy   TOTEN  =     -1229.64187557 eV
  energy  without entropy=    -1229.64187557  energy(sigma->0) =    -1229.64187557
```

It has 1 hole more than the nominal charges would give. It started from the perfect crystal's positions, with the bonds round one or two ions bent to hold the extra charge, slightly shaken. In 14 steps F fell by 1.29 eV, E0 ended at −1229.6419 eV, and the largest force ended at 0.044 eV/Å. The cell's moment is 1.00 μB. The relaxation and the second sampling of k took 24 min of wall time on 16 CPU cores.

Its atoms are O 1 to 28, Sr 29 to 35, Ba 36 to 42, Hg 43 to 49 and Pb 50 to 55. These are the relaxed atoms nearest to the defect, and any others that moved far or hold much spin, with the moments that VASP found in their spheres.

| Atom | From the defect (Å) | Offset x, y, z (Å) | Moved (Å) | Moment (μB) |
|---|---|---|---|---|
| O3 | 2.06 | 0.45 0.00 2.01 | 0.28 | 0.70 |
| O8 | 2.89 | −1.60 2.40 0.12 | 0.56 | 0.03 |
| O4 | 2.91 | −1.64 −2.40 0.17 | 0.59 | 0.03 |
| O2 | 3.26 | −1.26 −0.01 −3.01 | 0.02 | 0.00 |
| O17 | 3.50 | 2.75 −1.87 −1.08 | 0.03 | 0.00 |
| Ba37 | 3.51 | 0.84 1.86 −2.85 | 0.17 | 0.00 |
| O9 | 3.51 | 2.77 1.88 −1.05 | 0.06 | 0.00 |
| Ba38 | 3.53 | −1.34 1.90 2.65 | 0.20 | −0.01 |
| Ba36 | 3.55 | 0.84 −1.91 −2.87 | 0.14 | 0.00 |
| Ba40 | 3.57 | −1.35 −1.90 2.71 | 0.14 | −0.01 |
| Hg45 | 3.63 | 2.97 1.87 0.93 | 0.08 | 0.00 |
| Hg47 | 3.63 | 2.98 −1.87 0.90 | 0.05 | 0.00 |
| Sr29 | 3.90 | −2.76 −1.91 −1.97 | 0.03 | 0.00 |
| Sr30 | 3.91 | −2.75 1.94 −1.99 | 0.03 | 0.00 |

VASP's levels round the last filled one were these, in eV.

```
 spin component 1
 k-point     1 :       0.2300   -0.2300    0.4580
  band No.  band energies     occupation
    234       1.4076      1.00000
    235       1.4407      1.00000
    236       1.4559      1.00000
    237       1.5567      1.00000
    238       1.6632      1.00000
    239       1.7225      1.00000
    240       4.3850      0.00000
    241       4.6307      0.00000
    242       4.7140      0.00000
    243       4.8138      0.00000
    244       4.8603      0.00000
    245       4.9717      0.00000
 spin component 2
 k-point     1 :       0.2300   -0.2300    0.4580
  band No.  band energies     occupation
    233       1.4150      1.00000
    234       1.4486      1.00000
    235       1.4642      1.00000
    236       1.5628      1.00000
    237       1.6790      1.00000
    238       1.7340      1.00000
    239       2.1798      0.00000
    240       4.3906      0.00000
    241       4.6413      0.00000
    242       4.7179      0.00000
    243       4.8182      0.00000
    244       4.8633      0.00000
```

The mean potential at the atoms differs from the perfect cell's so that +0.297 eV is added to each, and the perfect cell's highest filled level, 1.916 eV, is taken away. The shares are from VASP's projections on the atoms.

| Spin | Band | Level (eV) | Filling | Atoms spanned | Largest shares |
|---|---|---|---|---|---|
| up | 239 | 0.10 | 1.00 | 12.5 | O8 14%, O4 12%, Pb50 11% |
| up | 240 | 2.77 | 0.00 | 26 | Hg43 10%, O1 7%, Pb54 5% |
| down | 238 | 0.12 | 1.00 | 12.5 | O8 15%, O4 12%, Pb50 11% |
| down | 239 | 0.56 | 0.00 | 1.6 | O3 79%, Sr32 5%, O8 3% |

VASP's potentials at the atoms were these, in eV.

```
       1 -75.6432       2 -75.7021       3 -75.9248       4 -74.6619       5 -75.3561
       6 -75.5748       7 -74.7706       8 -74.6305       9 -75.5673      10 -75.6109
      11 -74.9594      12 -75.1605      13 -75.5718      14 -75.7323      15 -74.9295
      16 -75.2928      17 -75.5352      18 -75.8129      19 -74.8849      20 -75.1320
      21 -75.5606      22 -75.7110      23 -75.0114      24 -75.2190      25 -75.3882
      26 -75.7518      27 -74.8150      28 -75.1924      29 -40.9330      30 -40.8988
      31 -40.9726      32 -41.1276      33 -40.9993      34 -41.0295      35 -40.9979
      36 -40.9352      37 -40.8662      38 -40.9230      39 -40.9061      40 -40.8851
      41 -40.7886      42 -40.8515      43 -46.5637      44 -46.1375      45 -46.3674
      46 -46.3916      47 -46.3174      48 -46.4496      49 -46.1048      50 -99.6940
      51-100.0391      52 -99.9887      53 -99.9475      54-100.0690      55 -99.7431
```

The point-charge model gives +0.178 eV for the images. Beyond 4.93 Å the 29 far atoms' potentials differ from the model's by +0.232 V, with a scatter of 0.104 V. So E_corr = 0.178 − (−1)(0.232) = +0.409 eV.

E_defect − E_perfect = −1229.6419 − (−1291.8194) = 62.178 eV.

With the second sampling of k the same atoms gave this.

```
   1 F= -.12297853E+04 E0= -.12297853E+04  d E =-.802605E-16  mag=     1.0000
```

There the difference is −1229.7853 − (−1292.0116) = 62.226 eV. The error bar is √(0.049² + 0.104² + 0.002²), which is rounded to 0.12 eV.

Against the pure elements, with E_F = 0, E_f = 62.178 + (0.409) + (−55.900) + (−1)(1.495) = 5.19 ± 0.12 eV. It becomes 5.19 + (−1.51) = 3.68 eV when O-rich and 5.19 + (−1.01) = 4.18 eV when O-poor.

##### Charge −2

VASP printed this energy after each step of the relaxation, in eV, and then these last iterations.

```
   1 F= -.12257534E+04 E0= -.12257534E+04  d E =-.137622E-18
   1 F= -.12271746E+04 E0= -.12271746E+04  d E =-.122717E+04
   2 F= -.12275290E+04 E0= -.12275290E+04  d E =-.122753E+04
   3 F= -.12276233E+04 E0= -.12276233E+04  d E =-.122762E+04
   4 F= -.12276292E+04 E0= -.12276292E+04  d E =-.122763E+04
   5 F= -.12276726E+04 E0= -.12276726E+04  d E =-.122767E+04
   6 F= -.12276766E+04 E0= -.12276766E+04  d E =-.122768E+04
   7 F= -.12276934E+04 E0= -.12276934E+04  d E =-.122769E+04
   8 F= -.12276918E+04 E0= -.12276918E+04  d E =-.122769E+04
   9 F= -.12277003E+04 E0= -.12277003E+04  d E =-.122770E+04
  10 F= -.12277011E+04 E0= -.12277011E+04  d E =-.122770E+04
  11 F= -.12277045E+04 E0= -.12277045E+04  d E =-.122770E+04
   1 F= -.12277041E+04 E0= -.12277041E+04  d E =-.271780E-17

       N       E                     dE             d eps       ncg     rms          rms(c)
...
DAV:   3    -0.122770296917E+04    0.53443E-01   -0.22802E-01   608   0.152E+00    0.597E-01
DAV:   4    -0.122770509242E+04   -0.21232E-02   -0.64787E-02   656   0.722E-01    0.406E-01
DAV:   5    -0.122770431436E+04    0.77805E-03   -0.17900E-02   736   0.367E-01    0.213E-01
DAV:   6    -0.122770423177E+04    0.82593E-04   -0.24852E-03   608   0.155E-01    0.129E-01
DAV:   7    -0.122770406006E+04    0.17171E-03   -0.10800E-03   520   0.125E-01    0.457E-02
DAV:   8    -0.122770407784E+04   -0.17780E-04   -0.39404E-04   376   0.625E-02
   1 F= -.12277041E+04 E0= -.12277041E+04  d E =-.271780E-17

  free  energy   TOTEN  =     -1227.70407784 eV
  energy  without entropy=    -1227.70407784  energy(sigma->0) =    -1227.70407784
```

At this charge every ion could keep its nominal one. It started from the perfect crystal's positions, slightly shaken. In 13 steps F fell by 1.95 eV, E0 ended at −1227.7041 eV, and the largest force ended at 0.044 eV/Å. Its electrons are even in number, and this run had no unpaired spins. The relaxation and the second sampling of k took 14 min of wall time on 16 CPU cores.

Its atoms are O 1 to 28, Sr 29 to 35, Ba 36 to 42, Hg 43 to 49 and Pb 50 to 55. These are the relaxed atoms nearest to the defect, and any others that moved far.

| Atom | From the defect (Å) | Offset x, y, z (Å) | Moved (Å) |
|---|---|---|---|
| O3 | 2.09 | 0.44 0.01 2.05 | 0.27 |
| O8 | 2.99 | −1.60 2.52 0.06 | 0.67 |
| O4 | 3.00 | −1.65 −2.51 0.10 | 0.68 |
| O2 | 3.22 | −1.25 −0.02 −2.96 | 0.05 |
| Ba38 | 3.33 | −1.18 1.82 2.52 | 0.40 |
| Ba40 | 3.37 | −1.20 −1.80 2.59 | 0.34 |
| O9 | 3.48 | 2.75 1.87 −1.04 | 0.07 |
| O17 | 3.50 | 2.77 −1.87 −1.06 | 0.05 |
| Ba36 | 3.51 | 0.84 −1.90 −2.83 | 0.18 |
| Ba37 | 3.51 | 0.84 1.89 −2.84 | 0.16 |
| Hg45 | 3.53 | 2.86 1.82 0.96 | 0.19 |
| Hg47 | 3.56 | 2.91 −1.83 0.94 | 0.13 |
| Sr29 | 3.92 | −2.78 −1.92 −1.98 | 0.03 |
| Sr30 | 3.92 | −2.76 1.95 −2.00 | 0.04 |

VASP's levels round the last filled one were these, in eV.

```
 k-point     1 :       0.2300   -0.2300    0.4580
  band No.  band energies     occupation
    234       1.5060      2.00000
    235       1.6469      2.00000
    236       1.6652      2.00000
    237       1.7995      2.00000
    238       1.8377      2.00000
    239       1.8621      2.00000
    240       4.3225      0.00000
    241       4.6245      0.00000
    242       4.6774      0.00000
    243       4.7682      0.00000
    244       4.8328      0.00000
    245       4.9222      0.00000
```

The mean potential at the atoms differs from the perfect cell's so that +0.274 eV is added to each, and the perfect cell's highest filled level, 1.916 eV, is taken away. The shares are from VASP's projections on the atoms.

| Band | Level (eV) | Filling | Atoms spanned | Largest shares |
|---|---|---|---|---|
| 237 | 0.16 | 1.00 | 2.8 | O3 59%, Ba38 4%, Ba40 3% |
| 238 | 0.20 | 1.00 | 1.9 | O3 72%, O8 4%, Ba38 4% |
| 239 | 0.22 | 1.00 | 2.5 | O3 63%, O8 5%, Ba38 4% |
| 240 | 2.68 | 0.00 | 22.9 | Hg43 12%, O1 9%, O18 6% |

VASP's potentials at the atoms were these, in eV.

```
       1 -75.7748       2 -75.7722       3 -73.5737       4 -74.6465       5 -75.3729
       6 -75.5614       7 -74.7865       8 -74.5720       9 -75.5497      10 -75.5861
      11 -75.0215      12 -75.2180      13 -75.5464      14 -75.7069      15 -74.9723
      16 -75.2469      17 -75.5141      18 -75.8890      19 -74.9326      20 -75.1939
      21 -75.5203      22 -75.6820      23 -75.0474      24 -75.2738      25 -75.4394
      26 -75.8102      27 -74.8522      28 -75.3027      29 -41.0159      30 -40.9452
      31 -41.0529      32 -40.6674      33 -41.0891      34 -41.0714      35 -41.0889
      36 -40.9744      37 -40.9549      38 -40.6165      39 -41.0277      40 -40.6169
      41 -40.8888      42 -40.9536      43 -46.7554      44 -46.1595      45 -46.2798
      46 -46.4507      47 -46.2532      48 -46.4838      49 -46.1532      50 -99.7181
      51-100.1348      52-100.0634      53-100.0143      54-100.1460      55 -99.8000
```

The point-charge model gives +0.711 eV for the images. Beyond 4.93 Å the 29 far atoms' potentials differ from the model's by +0.219 V, with a scatter of 0.116 V. So E_corr = 0.711 − (−2)(0.219) = +1.150 eV.

E_defect − E_perfect = −1227.7041 − (−1291.8194) = 64.115 eV.

With the second sampling of k the same atoms gave this.

```
   1 F= -.12278351E+04 E0= -.12278351E+04  d E =-.193574E-21
```

There the difference is −1227.8351 − (−1292.0116) = 64.177 eV. The error bar is √(0.061² + 0.231² + 0.002²), which is rounded to 0.24 eV.

Against the pure elements, with E_F = 0, E_f = 64.115 + (1.150) + (−55.900) + (−2)(1.495) = 6.38 ± 0.24 eV. It becomes 6.38 + (−1.51) = 4.86 eV when O-rich and 6.38 + (−1.01) = 5.37 eV when O-poor.

##### Its transition levels

Its lowest states cross where E_F = (5.19 − (4.45))/1 = 0.74 eV, from 0 to −1 and E_F = (6.38 − (5.19))/1 = 1.18 eV, from −1 to −2.

#### The Pb interstitial, from void 5

##### Charge +2

VASP printed this energy after each step of the relaxation, in eV, and then these last iterations.

```
   1 F= -.13508375E+04 E0= -.13508374E+04  d E =-.938425E-04
   1 F= -.13517542E+04 E0= -.13517542E+04  d E =-.135175E+04
   2 F= -.13522457E+04 E0= -.13522457E+04  d E =-.135225E+04
   3 F= -.13523287E+04 E0= -.13523287E+04  d E =-.135233E+04
   4 F= -.13524674E+04 E0= -.13524674E+04  d E =-.135247E+04
   5 F= -.13525203E+04 E0= -.13525203E+04  d E =-.135252E+04
   6 F= -.13525636E+04 E0= -.13525636E+04  d E =-.135256E+04
   7 F= -.13525816E+04 E0= -.13525816E+04  d E =-.135258E+04
   8 F= -.13525933E+04 E0= -.13525933E+04  d E =-.135259E+04
   9 F= -.13526022E+04 E0= -.13526022E+04  d E =-.135260E+04
  10 F= -.13526066E+04 E0= -.13526066E+04  d E =-.135261E+04
  11 F= -.13526097E+04 E0= -.13526097E+04  d E =-.135261E+04
  12 F= -.13526111E+04 E0= -.13526111E+04  d E =-.135261E+04
  13 F= -.13526123E+04 E0= -.13526123E+04  d E =-.135261E+04
  14 F= -.13526129E+04 E0= -.13526129E+04  d E =-.135261E+04
  15 F= -.13526137E+04 E0= -.13526137E+04  d E =-.135261E+04
   1 F= -.13526139E+04 E0= -.13526139E+04  d E =-.901307E-24

       N       E                     dE             d eps       ncg     rms          rms(c)
...
DAV:   2    -0.135263340840E+04    0.49291E-01   -0.21648E-01   584   0.146E+00    0.906E-01
DAV:   3    -0.135261423874E+04    0.19170E-01   -0.69029E-02   648   0.991E-01    0.413E-01
DAV:   4    -0.135261427462E+04   -0.35882E-04   -0.29741E-02   720   0.558E-01    0.265E-01
DAV:   5    -0.135261400881E+04    0.26581E-03   -0.77741E-03   752   0.247E-01    0.141E-01
DAV:   6    -0.135261394445E+04    0.64364E-04   -0.11724E-03   520   0.105E-01    0.814E-02
DAV:   7    -0.135261389458E+04    0.49871E-04   -0.29554E-04   328   0.726E-02
   1 F= -.13526139E+04 E0= -.13526139E+04  d E =-.901307E-24

  free  energy   TOTEN  =     -1352.61389458 eV
  energy  without entropy=    -1352.61389458  energy(sigma->0) =    -1352.61389458
```

At this charge every ion could keep its nominal one. It started from PET-MAD's structure, slightly shaken. In 17 steps F fell by 1.78 eV, E0 ended at −1352.6139 eV, and the largest force ended at 0.029 eV/Å. Its electrons are even in number, and this run had no unpaired spins. The relaxation and the second sampling of k took 16 min of wall time on 16 CPU cores.

Its atoms are O 1 to 28, Sr 29 to 35, Ba 36 to 42, Hg 43 to 49 and Pb 50 to 57. These are the relaxed atoms nearest to the defect, and any others that moved far.

| Atom | From the defect (Å) | Offset x, y, z (Å) | Moved (Å) |
|---|---|---|---|
| Pb57 (the defect's) | 0.00 | 0.00 0.00 0.00 |  |
| O1 | 2.26 | −0.33 1.52 −1.64 | 0.30 |
| O18 | 2.29 | 0.16 1.47 1.75 | 0.30 |
| O4 | 2.30 | 2.17 −0.41 −0.63 | 0.25 |
| Hg43 | 2.86 | −1.10 2.64 0.03 | 1.52 |
| Hg49 | 2.90 | −0.16 −2.90 0.05 | 0.53 |
| O25 | 3.10 | −0.40 −2.40 −1.92 | 0.06 |
| Sr29 | 3.22 | 1.05 −0.54 −2.99 | 0.24 |
| O23 | 3.25 | −2.96 −0.42 1.25 | 0.07 |
| O6 | 3.30 | 0.26 −2.58 2.05 | 0.22 |
| Ba40 | 3.33 | 2.40 −0.52 2.25 | 0.23 |
| Sr33 | 3.38 | −1.30 −0.48 3.08 | 0.03 |
| Pb55 | 3.44 | −3.30 −0.45 −0.86 | 0.13 |
| Pb50 | 4.04 | 3.70 1.41 −0.77 | 0.05 |
| O28 | 4.73 | 2.13 −4.18 −0.60 | 0.30 |
| Pb53 | 5.14 | −3.66 3.45 −1.07 | 0.55 |

These pairs are much closer than any of their kind in the perfect crystal: Hg–Pb at 2.86 Å, Hg–Pb at 2.90 Å, Hg–Pb at 2.90 Å and Hg–Hg at 2.92 Å.

VASP's levels round the last filled one were these, in eV.

```
 k-point     1 :       0.2300   -0.2300    0.4580
  band No.  band energies     occupation
    246       1.9615      2.00000
    247       2.0146      2.00000
    248       2.0802      2.00000
    249       2.1534      2.00000
    250       2.1999      2.00000
    251       2.2616      2.00000
    252       4.2926      0.00000
    253       4.8318      0.00000
    254       5.0090      0.00000
    255       5.2094      0.00000
    256       5.3480      0.00000
    257       5.3876      0.00000
```

The mean potential at the atoms differs from the perfect cell's so that −0.275 eV is added to each, and the perfect cell's highest filled level, 1.916 eV, is taken away. The shares are from VASP's projections on the atoms.

| Band | Level (eV) | Filling | Atoms spanned | Largest shares |
|---|---|---|---|---|
| 251 | 0.07 | 1.00 | 16.8 | O8 13%, O20 10%, Pb51 8% |
| 252 | 2.10 | 0.00 | 6.8 | Hg43 30%, O15 16%, O1 15% |
| 253 | 2.64 | 0.00 | 13 | Hg49 20%, O25 12%, O6 9% |

VASP's potentials at the atoms were these, in eV.

```
       1 -75.5146       2 -75.0015       3 -74.3043       4 -75.1456       5 -75.0495
       6 -74.9042       7 -74.2462       8 -74.4877       9 -74.9877      10 -75.0791
      11 -74.2679      12 -74.5785      13 -74.7627      14 -75.1929      15 -75.4421
      16 -74.7585      17 -74.9330      18 -74.6936      19 -74.4019      20 -74.4462
      21 -74.9440      22 -74.9857      23 -74.3445      24 -74.5972      25 -74.7118
      26 -75.1763      27 -74.4496      28 -75.0256      29 -40.6298      30 -40.1607
      31 -40.5173      32 -40.1527      33 -40.4589      34 -40.2151      35 -40.1931
      36 -40.3282      37 -40.2769      38 -39.9449      39 -40.2441      40 -40.2414
      41 -39.9736      42 -40.0750      43 -45.9736      44 -45.8872      45 -45.7687
      46 -45.6044      47 -45.6637      48 -45.7237      49 -45.5247      50 -99.3163
      51 -99.1691      52 -99.2941      53 -99.8445      54 -99.2897      55 -99.4414
      56 -99.5935      57 -99.8283
```

The point-charge model gives +0.711 eV for the images. Beyond 4.93 Å the 31 far atoms' potentials differ from the model's by −0.210 V, with a scatter of 0.141 V. So E_corr = 0.711 − (+2)(−0.210) = +1.132 eV.

E_defect − E_perfect = −1352.6139 − (−1291.8194) = −60.795 eV.

With the second sampling of k the same atoms gave this.

```
   1 F= -.13527764E+04 E0= -.13527764E+04  d E =-.105170E-34
```

There the difference is −1352.7764 − (−1292.0116) = −60.765 eV. The error bar is √(0.030² + 0.281² + 0.001²), which is rounded to 0.28 eV.

Against the pure elements, with E_F = 0, E_f = −60.795 + (1.132) − (−55.900) + (+2)(1.495) = −0.77 ± 0.28 eV. It becomes −0.77 − (−1.51) = 0.74 eV when O-rich and −0.77 − (−1.01) = 0.24 eV when O-poor.

##### Charge +1

VASP printed this energy after each step of the relaxation, in eV, and then these last iterations.

```
   1 F= -.13483070E+04 E0= -.13483070E+04  d E =-.319576E-20  mag=     1.0000
   1 F= -.13486406E+04 E0= -.13486406E+04  d E =-.134864E+04  mag=     1.0000
   2 F= -.13489783E+04 E0= -.13489783E+04  d E =-.134898E+04  mag=     1.0000
   3 F= -.13489737E+04 E0= -.13489737E+04  d E =-.134897E+04  mag=     1.0000
   4 F= -.13490940E+04 E0= -.13490940E+04  d E =-.134909E+04  mag=     1.0000
   5 F= -.13490935E+04 E0= -.13490935E+04  d E =-.134909E+04  mag=     1.0000
   6 F= -.13491157E+04 E0= -.13491157E+04  d E =-.134912E+04  mag=     1.0000
   7 F= -.13491107E+04 E0= -.13491107E+04  d E =-.134911E+04  mag=     1.0000
   8 F= -.13491186E+04 E0= -.13491186E+04  d E =-.134912E+04  mag=     1.0000
   9 F= -.13491170E+04 E0= -.13491170E+04  d E =-.134912E+04  mag=     1.0000
  10 F= -.13491191E+04 E0= -.13491191E+04  d E =-.134912E+04  mag=     1.0000
   1 F= -.13491188E+04 E0= -.13491188E+04  d E =-.115529E-15  mag=     1.0000

       N       E                     dE             d eps       ncg     rms          rms(c)
...
DAV:   2    -0.134914845311E+04    0.54424E-01   -0.32706E-01  1216   0.169E+00    0.100E+00
DAV:   3    -0.134911993752E+04    0.28516E-01   -0.83662E-02  1376   0.123E+00    0.461E-01
DAV:   4    -0.134911949789E+04    0.43963E-03   -0.52510E-02  1440   0.810E-01    0.328E-01
DAV:   5    -0.134911894918E+04    0.54871E-03   -0.11161E-02  1528   0.305E-01    0.173E-01
DAV:   6    -0.134911884747E+04    0.10172E-03   -0.27310E-03  1128   0.141E-01    0.968E-02
DAV:   7    -0.134911880780E+04    0.39669E-04   -0.49825E-04   888   0.890E-02
   1 F= -.13491188E+04 E0= -.13491188E+04  d E =-.115529E-15  mag=     1.0000

  free  energy   TOTEN  =     -1349.11880780 eV
  energy  without entropy=    -1349.11880780  energy(sigma->0) =    -1349.11880780
```

It has 1 electron more than the nominal charges would give. It started from PET-MAD's structure, with the bonds round one or two ions bent to hold the extra charge, slightly shaken. In 12 steps F fell by 0.81 eV, E0 ended at −1349.1188 eV, and the largest force ended at 0.045 eV/Å. The cell's moment is 1.00 μB. The relaxation and the second sampling of k took 24 min of wall time on 16 CPU cores.

Its atoms are O 1 to 28, Sr 29 to 35, Ba 36 to 42, Hg 43 to 49 and Pb 50 to 57. These are the relaxed atoms nearest to the defect, and any others that moved far or hold much spin, with the moments that VASP found in their spheres.

| Atom | From the defect (Å) | Offset x, y, z (Å) | Moved (Å) | Moment (μB) |
|---|---|---|---|---|
| Pb57 (the defect's) | 0.00 | 0.00 0.00 0.00 |  | 0.00 |
| O1 | 2.20 | −0.21 1.26 −1.79 | 0.17 | 0.13 |
| O4 | 2.33 | 2.22 −0.47 −0.53 | 0.30 | 0.00 |
| O18 | 2.39 | 0.31 1.38 1.92 | 0.24 | 0.15 |
| Hg43 | 2.85 | −0.60 2.78 0.17 | 1.50 | 0.23 |
| Hg49 | 2.92 | −0.05 −2.92 0.16 | 0.49 | 0.00 |
| O25 | 3.09 | −0.25 −2.49 −1.83 | 0.10 | 0.00 |
| Sr29 | 3.21 | 1.15 −0.60 −2.93 | 0.28 | 0.00 |
| O23 | 3.26 | −2.91 −0.54 1.37 | 0.04 | 0.00 |
| Pb55 | 3.37 | −3.25 −0.55 −0.73 | 0.18 | 0.00 |
| Sr33 | 3.39 | −1.19 −0.52 3.13 | 0.04 | 0.00 |
| Ba40 | 3.41 | 2.45 −0.57 2.30 | 0.16 | 0.00 |
| O6 | 3.42 | 0.31 −2.64 2.16 | 0.21 | 0.00 |
| Pb50 | 4.06 | 3.77 1.33 −0.67 | 0.08 | 0.00 |
| O15 | 4.56 | −2.89 3.25 1.35 | 0.06 | 0.10 |
| Pb53 | 4.77 | −3.37 3.28 −0.78 | 0.31 | 0.01 |
| Hg44 | 5.50 | 0.00 5.50 0.17 | 0.31 | 0.03 |

These pairs are much closer than any of their kind in the perfect crystal: Hg–Hg at 2.78 Å, Hg–Pb at 2.85 Å, Hg–Pb at 2.92 Å and Hg–Pb at 2.97 Å.

VASP's levels round the last filled one were these, in eV.

```
 spin component 1
 k-point     1 :       0.2300   -0.2300    0.4580
  band No.  band energies     occupation
    247       2.0090      1.00000
    248       2.0397      1.00000
    249       2.0852      1.00000
    250       2.1497      1.00000
    251       2.2194      1.00000
    252       2.9785      1.00000
    253       4.8109      0.00000
    254       4.9155      0.00000
    255       5.1851      0.00000
    256       5.2713      0.00000
    257       5.3865      0.00000
    258       5.4615      0.00000
 spin component 2
 k-point     1 :       0.2300   -0.2300    0.4580
  band No.  band energies     occupation
    246       1.9783      1.00000
    247       2.0300      1.00000
    248       2.0627      1.00000
    249       2.1187      1.00000
    250       2.1834      1.00000
    251       2.2668      1.00000
    252       3.4990      0.00000
    253       4.8279      0.00000
    254       4.9476      0.00000
    255       5.2114      0.00000
    256       5.3133      0.00000
    257       5.4003      0.00000
```

The mean potential at the atoms differs from the perfect cell's so that −0.295 eV is added to each, and the perfect cell's highest filled level, 1.916 eV, is taken away. The shares are from VASP's projections on the atoms.

| Spin | Band | Level (eV) | Filling | Atoms spanned | Largest shares |
|---|---|---|---|---|---|
| up | 252 | 0.77 | 1.00 | 7.3 | Hg43 30%, O18 12%, O1 11% |
| up | 253 | 2.60 | 0.00 | 17.7 | Hg49 16%, O25 10%, O6 7% |
| down | 251 | 0.06 | 1.00 | 12.4 | O18 18%, Pb57 14%, O1 10% |
| down | 252 | 1.29 | 0.00 | 6.8 | Hg43 31%, O18 14%, O1 12% |
| down | 253 | 2.62 | 0.00 | 14.4 | Hg49 18%, O25 11%, O6 8% |

VASP's potentials at the atoms were these, in eV.

```
       1 -74.7603       2 -75.0630       3 -74.3699       4 -75.1158       5 -74.9556
       6 -74.9659       7 -74.3196       8 -74.6093       9 -75.0003      10 -75.0434
      11 -74.3262      12 -74.6381      13 -74.8762      14 -75.1361      15 -74.5922
      16 -74.7057      17 -74.9564      18 -74.6750      19 -74.4359      20 -74.5289
      21 -74.9623      22 -75.0397      23 -74.2861      24 -74.6305      25 -74.8381
      26 -75.1504      27 -74.4906      28 -74.9119      29 -40.5100      30 -40.2777
      31 -40.5428      32 -40.2418      33 -40.3909      34 -40.2347      35 -40.2442
      36 -40.1643      37 -40.1174      38 -40.0891      39 -40.2012      40 -40.2771
      41 -40.0704      42 -40.0849      43 -45.3948      44 -45.8132      45 -45.7743
      46 -45.7181      47 -45.7394      48 -45.7442      49 -45.6952      50 -99.4285
      51 -99.2916      52 -99.3718      53 -99.6125      54 -99.3709      55 -99.4248
      56 -99.6382      57 -99.7990
```

The point-charge model gives +0.178 eV for the images. Beyond 4.93 Å the 28 far atoms' potentials differ from the model's by −0.267 V, with a scatter of 0.059 V. So E_corr = 0.178 − (+1)(−0.267) = +0.445 eV.

E_defect − E_perfect = −1349.1188 − (−1291.8194) = −57.299 eV.

With the second sampling of k the same atoms gave this.

```
   1 F= -.13492807E+04 E0= -.13492807E+04  d E =-.200627E-41  mag=     1.0000
```

There the difference is −1349.2806 − (−1292.0116) = −57.269 eV. The error bar is √(0.030² + 0.059² + 0.001²), which is rounded to 0.07 eV.

Against the pure elements, with E_F = 0, E_f = −57.299 + (0.445) − (−55.900) + (+1)(1.495) = 0.54 ± 0.07 eV. It becomes 0.54 − (−1.51) = 2.05 eV when O-rich and 0.54 − (−1.01) = 1.55 eV when O-poor.

##### Charge 0

VASP printed this energy after each step of the relaxation, in eV, and then these last iterations.

```
   1 F= -.13458284E+04 E0= -.13458284E+04  d E =-.120248E-14
   1 F= -.13459158E+04 E0= -.13459158E+04  d E =-.134592E+04
   2 F= -.13459673E+04 E0= -.13459673E+04  d E =-.134597E+04
   3 F= -.13459857E+04 E0= -.13459857E+04  d E =-.134599E+04
   4 F= -.13459994E+04 E0= -.13459994E+04  d E =-.134600E+04
   5 F= -.13460029E+04 E0= -.13460029E+04  d E =-.134600E+04
   6 F= -.13460078E+04 E0= -.13460078E+04  d E =-.134601E+04
   7 F= -.13460080E+04 E0= -.13460080E+04  d E =-.134601E+04
   8 F= -.13460099E+04 E0= -.13460099E+04  d E =-.134601E+04
   9 F= -.13460097E+04 E0= -.13460097E+04  d E =-.134601E+04
  10 F= -.13460105E+04 E0= -.13460105E+04  d E =-.134601E+04
  11 F= -.13460102E+04 E0= -.13460102E+04  d E =-.134601E+04
  12 F= -.13460107E+04 E0= -.13460107E+04  d E =-.134601E+04
   1 F= -.13460106E+04 E0= -.13460106E+04  d E =-.239046E-14

       N       E                     dE             d eps       ncg     rms          rms(c)
DAV:   1    -0.134605183531E+04   -0.13461E+04   -0.20961E+00   592   0.365E+00    0.114E+00
DAV:   2    -0.134602358227E+04    0.28253E-01   -0.14105E-01   592   0.110E+00    0.696E-01
DAV:   3    -0.134601004914E+04    0.13533E-01   -0.54673E-02   680   0.885E-01    0.275E-01
DAV:   4    -0.134601074148E+04   -0.69234E-03   -0.17976E-02   680   0.396E-01    0.212E-01
DAV:   5    -0.134601058607E+04    0.15541E-03   -0.70544E-03   712   0.218E-01    0.113E-01
DAV:   6    -0.134601056909E+04    0.16981E-04   -0.89401E-04   488   0.970E-02
   1 F= -.13460106E+04 E0= -.13460106E+04  d E =-.239046E-14

  free  energy   TOTEN  =     -1346.01056909 eV
  energy  without entropy=    -1346.01056909  energy(sigma->0) =    -1346.01056909
```

It has 2 electrons more than the nominal charges would give. It started from PET-MAD's structure, slightly shaken. In 14 steps F fell by 0.18 eV, E0 ended at −1346.0106 eV, and the largest force ended at 0.028 eV/Å. Its electrons are even in number, and this run had no unpaired spins. The relaxation and the second sampling of k took 13 min of wall time on 16 CPU cores.

Its atoms are O 1 to 28, Sr 29 to 35, Ba 36 to 42, Hg 43 to 49 and Pb 50 to 57. These are the relaxed atoms nearest to the defect, and any others that moved far.

| Atom | From the defect (Å) | Offset x, y, z (Å) | Moved (Å) |
|---|---|---|---|
| Pb57 (the defect's) | 0.00 | 0.00 0.00 0.00 |  |
| O1 | 2.22 | −0.16 1.04 −1.95 | 0.27 |
| O4 | 2.37 | 2.22 −0.62 −0.54 | 0.31 |
| O18 | 2.37 | 0.43 1.08 2.06 | 0.19 |
| Hg43 | 2.83 | −0.52 2.78 0.01 | 1.64 |
| Hg49 | 2.98 | −0.05 −2.97 0.12 | 0.38 |
| Sr29 | 3.26 | 1.15 −0.78 −2.95 | 0.27 |
| O23 | 3.27 | −2.90 −0.73 1.34 | 0.05 |
| O25 | 3.28 | −0.24 −2.68 −1.87 | 0.13 |
| Sr33 | 3.37 | −1.15 −0.69 3.09 | 0.07 |
| Pb55 | 3.40 | −3.24 −0.73 −0.76 | 0.18 |
| Ba40 | 3.43 | 2.47 −0.75 2.26 | 0.15 |
| O6 | 3.50 | 0.29 −2.77 2.12 | 0.17 |
| Pb50 | 4.04 | 3.82 1.13 −0.70 | 0.09 |
| Pb53 | 4.62 | −3.38 3.07 −0.72 | 0.32 |
| Hg44 | 5.49 | 0.02 5.49 0.15 | 0.47 |

These pairs are much closer than any of their kind in the perfect crystal: Hg–Hg at 2.77 Å, Hg–Pb at 2.83 Å, Hg–Pb at 2.97 Å and Hg–Pb at 2.98 Å.

VASP's levels round the last filled one were these, in eV.

```
 k-point     1 :       0.2300   -0.2300    0.4580
  band No.  band energies     occupation
    247       2.0226      2.00000
    248       2.0548      2.00000
    249       2.0817      2.00000
    250       2.1298      2.00000
    251       2.5038      2.00000
    252       2.8006      2.00000
    253       4.7943      0.00000
    254       4.9190      0.00000
    255       5.1639      0.00000
    256       5.2296      0.00000
    257       5.3375      0.00000
    258       5.3922      0.00000
```

The mean potential at the atoms differs from the perfect cell's so that −0.316 eV is added to each, and the perfect cell's highest filled level, 1.916 eV, is taken away. The shares are from VASP's projections on the atoms.

| Band | Level (eV) | Filling | Atoms spanned | Largest shares |
|---|---|---|---|---|
| 251 | 0.27 | 1.00 | 7.1 | O18 28%, Pb57 16%, O1 16% |
| 252 | 0.57 | 1.00 | 7.8 | Hg43 27%, O18 16%, O1 13% |
| 253 | 2.56 | 0.00 | 25.1 | Hg44 8%, Pb53 8%, Pb56 7% |
| 254 | 2.69 | 0.00 | 21.8 | Hg49 13%, O25 8%, Hg46 7% |

E_defect − E_perfect = −1346.0106 − (−1291.8194) = −54.191 eV.

With the second sampling of k the same atoms gave this.

```
   1 F= -.13461601E+04 E0= -.13461601E+04  d E =-.861217E-12
```

There the difference is −1346.1601 − (−1292.0116) = −54.149 eV. The error bar is √(0.043² + 0.001²), which is rounded to 0.04 eV.

Against the pure elements, with E_F = 0, E_f = −54.191 − (−55.900) = 1.71 ± 0.04 eV. It becomes 1.71 − (−1.51) = 3.22 eV when O-rich and 1.71 − (−1.01) = 2.72 eV when O-poor.

##### Its transition levels

Its lowest states cross where E_F = (1.71 − (−0.77))/2 = 1.24 eV, from +2 to 0.

#### The Pb-on-Ba antisite, on site Ba1

##### Charge +2, started with one Pb oxidised by two

VASP printed this energy after each step of the relaxation, in eV, and then these last iterations.

```
   1 F= -.13200095E+04 E0= -.13200095E+04  d E =-.113992E-11
   1 F= -.13219288E+04 E0= -.13219288E+04  d E =-.132193E+04
   2 F= -.13216562E+04 E0= -.13216562E+04  d E =-.132166E+04
   3 F= -.13223793E+04 E0= -.13223793E+04  d E =-.132238E+04
   4 F= -.13225126E+04 E0= -.13225126E+04  d E =-.132251E+04
   5 F= -.13226159E+04 E0= -.13226159E+04  d E =-.132262E+04
   6 F= -.13226569E+04 E0= -.13226569E+04  d E =-.132266E+04
   7 F= -.13226839E+04 E0= -.13226839E+04  d E =-.132268E+04
   8 F= -.13226837E+04 E0= -.13226837E+04  d E =-.132268E+04
   9 F= -.13226912E+04 E0= -.13226912E+04  d E =-.132269E+04
  10 F= -.13226907E+04 E0= -.13226907E+04  d E =-.132269E+04
  11 F= -.13226927E+04 E0= -.13226927E+04  d E =-.132269E+04
   1 F= -.13226920E+04 E0= -.13226920E+04  d E =-.100717E-32

       N       E                     dE             d eps       ncg     rms          rms(c)
...
DAV:   2    -0.132272345934E+04    0.89784E-01   -0.36958E-01   576   0.184E+00    0.109E+00
DAV:   3    -0.132269273148E+04    0.30728E-01   -0.13529E-01   640   0.123E+00    0.523E-01
DAV:   4    -0.132269255755E+04    0.17393E-03   -0.36659E-02   656   0.589E-01    0.326E-01
DAV:   5    -0.132269220459E+04    0.35296E-03   -0.13905E-02   720   0.306E-01    0.173E-01
DAV:   6    -0.132269205705E+04    0.14754E-03   -0.18804E-03   688   0.148E-01    0.102E-01
DAV:   7    -0.132269200046E+04    0.56595E-04   -0.62641E-04   424   0.931E-02
   1 F= -.13226920E+04 E0= -.13226920E+04  d E =-.100717E-32

  free  energy   TOTEN  =     -1322.69200046 eV
  energy  without entropy=    -1322.69200046  energy(sigma->0) =    -1322.69200046
```

It has 2 holes more than the nominal charges would give. It started from the atoms of charge 0, with that cation's neighbours drawn in. In 13 steps F fell by 2.68 eV, E0 ended at −1322.6920 eV, and the largest force ended at 0.081 eV/Å. Its electrons are even in number, and this run had no unpaired spins. The relaxation and the second sampling of k took 15 min of wall time on 16 CPU cores.

Its atoms are O 1 to 28, Sr 29 to 35, Ba 36 to 41, Hg 42 to 48 and Pb 49 to 56. These are the relaxed atoms nearest to the defect, and any others that moved far.

| Atom | From the defect (Å) | Offset x, y, z (Å) | Moved (Å) |
|---|---|---|---|
| Pb49 (the defect's) | 0.00 | 0.00 0.00 0.00 | 0.17 |
| O15 | 2.15 | 1.28 1.66 −0.47 | 0.34 |
| O23 | 2.16 | 1.29 −1.65 −0.49 | 0.33 |
| O2 | 2.32 | −1.77 1.50 0.12 | 0.63 |
| O26 | 2.33 | −1.77 −1.51 0.13 | 0.61 |
| O16 | 2.36 | −0.19 0.01 −2.35 | 0.31 |
| O17 | 2.42 | 1.50 0.00 1.90 | 0.32 |
| Hg47 | 3.46 | −2.38 −1.73 −1.82 | 0.28 |
| Hg45 | 3.47 | −2.40 1.72 −1.82 | 0.28 |
| Pb53 | 3.48 | 1.23 1.88 −2.66 | 0.09 |
| Pb55 | 3.48 | 1.27 −1.84 −2.67 | 0.08 |
| Pb50 | 3.79 | −1.01 1.86 3.15 | 0.07 |
| Ba41 | 3.82 | −0.12 −3.81 0.17 | 0.03 |
| Ba36 | 3.82 | −0.13 3.81 0.24 | 0.11 |

VASP's levels round the last filled one were these, in eV.

```
 k-point     1 :       0.2300   -0.2300    0.4580
  band No.  band energies     occupation
    241       1.5661      2.00000
    242       1.8534      2.00000
    243       1.9536      2.00000
    244       1.9824      2.00000
    245       2.0392      2.00000
    246       2.1025      2.00000
    247       3.0877      0.00000
    248       4.5500      0.00000
    249       4.8596      0.00000
    250       4.9080      0.00000
    251       5.0700      0.00000
    252       5.1795      0.00000
```

The mean potential at the atoms differs from the perfect cell's so that −0.025 eV is added to each, and the perfect cell's highest filled level, 1.916 eV, is taken away. The shares are from VASP's projections on the atoms.

| Band | Level (eV) | Filling | Atoms spanned | Largest shares |
|---|---|---|---|---|
| 246 | 0.16 | 1.00 | 11.6 | O8 16%, O4 16%, Pb50 11% |
| 247 | 1.15 | 0.00 | 7.8 | Pb49 30%, O26 9%, O15 9% |
| 248 | 2.61 | 0.00 | 23.1 | Hg46 12%, O17 8%, Pb55 6% |

VASP's potentials at the atoms were these, in eV.

```
       1 -75.0184       2 -76.0982       3 -74.4183       4 -74.6204       5 -75.2009
       6 -75.2601       7 -74.4408       8 -74.5999       9 -75.1134      10 -75.2344
      11 -74.5333      12 -74.6674      13 -75.2458      14 -75.3479      15 -75.6094
      16 -75.6134      17 -75.6450      18 -75.1619      19 -74.4009      20 -74.6115
      21 -75.1394      22 -75.3164      23 -75.6247      24 -74.8762      25 -75.0959
      26 -76.1119      27 -74.4297      28 -74.9155      29 -40.3959      30 -40.6355
      31 -40.6801      32 -40.7082      33 -40.6737      34 -40.4750      35 -40.7520
      36 -40.4606      37 -40.2726      38 -40.3830      39 -40.2089      40 -40.3367
      41 -40.4819      42 -45.8317      43 -45.9352      44 -45.9382      45 -45.9959
      46 -46.0888      47 -45.9786      48 -45.8930      49-100.4118      50 -99.3666
      51 -99.3757      52 -99.5207      53 -99.9396      54 -99.3437      55 -99.9678
      56 -99.4828
```

The point-charge model gives +0.711 eV for the images. Beyond 4.93 Å the 30 far atoms' potentials differ from the model's by −0.029 V, with a scatter of 0.089 V. So E_corr = 0.711 − (+2)(−0.029) = +0.769 eV.

E_defect − E_perfect = −1322.6920 − (−1291.8194) = −30.873 eV.

With the second sampling of k the same atoms gave this.

```
   1 F= -.13228954E+04 E0= -.13228954E+04  d E =-.153464E-45
```

There the difference is −1322.8954 − (−1292.0116) = −30.884 eV. The error bar is √(0.011² + 0.178² + 0.002²), which is rounded to 0.18 eV.

Against the pure elements, with E_F = 0, E_f = −30.873 + (0.769) + (−26.193) − (−55.900) + (+2)(1.495) = 2.59 ± 0.18 eV. It becomes 2.59 + (−4.67) − (−1.51) = −0.57 eV when O-rich and 2.59 + (−4.17) − (−1.01) = −0.57 eV when O-poor.

##### Charge 0

VASP printed this energy after each step of the relaxation, in eV, and then these last iterations.

```
   1 F= -.13181750E+04 E0= -.13181750E+04  d E =-.447901E-29
   1 F= -.13181817E+04 E0= -.13181817E+04  d E =-.131818E+04
   2 F= -.13182225E+04 E0= -.13182225E+04  d E =-.131822E+04
   3 F= -.13182198E+04 E0= -.13182198E+04  d E =-.131822E+04
   4 F= -.13182370E+04 E0= -.13182370E+04  d E =-.131824E+04
   5 F= -.13182354E+04 E0= -.13182354E+04  d E =-.131824E+04
   6 F= -.13182389E+04 E0= -.13182389E+04  d E =-.131824E+04
   7 F= -.13182376E+04 E0= -.13182376E+04  d E =-.131824E+04
   8 F= -.13182394E+04 E0= -.13182394E+04  d E =-.131824E+04
   1 F= -.13182389E+04 E0= -.13182389E+04  d E =-.429560E-24

       N       E                     dE             d eps       ncg     rms          rms(c)
...
DAV:   2    -0.131827122609E+04    0.61878E-01   -0.36543E-01   592   0.188E+00    0.110E+00
DAV:   3    -0.131823874508E+04    0.32481E-01   -0.10500E-01   696   0.136E+00    0.478E-01
DAV:   4    -0.131823917143E+04   -0.42635E-03   -0.47712E-02   736   0.738E-01    0.312E-01
DAV:   5    -0.131823895641E+04    0.21502E-03   -0.13730E-02   672   0.338E-01    0.165E-01
DAV:   6    -0.131823893688E+04    0.19531E-04   -0.18385E-03   560   0.141E-01    0.106E-01
DAV:   7    -0.131823890404E+04    0.32837E-04   -0.69975E-04   416   0.887E-02
   1 F= -.13182389E+04 E0= -.13182389E+04  d E =-.429560E-24

  free  energy   TOTEN  =     -1318.23890404 eV
  energy  without entropy=    -1318.23890404  energy(sigma->0) =    -1318.23890404
```

At this charge every ion could keep its nominal one. It started from PET-MAD's structure, slightly shaken. In 10 steps F fell by 0.06 eV, E0 ended at −1318.2389 eV, and the largest force ended at 0.035 eV/Å. Its electrons are even in number, and this run had no unpaired spins. The relaxation and the second sampling of k took 8 min of wall time on 16 CPU cores.

Its atoms are O 1 to 28, Sr 29 to 35, Ba 36 to 41, Hg 42 to 48 and Pb 49 to 56. These are the relaxed atoms nearest to the defect, and any others that moved far.

| Atom | From the defect (Å) | Offset x, y, z (Å) | Moved (Å) |
|---|---|---|---|
| Pb49 (the defect's) | 0.00 | 0.00 0.00 0.00 | 0.21 |
| O15 | 2.26 | 1.30 1.72 −0.65 | 0.20 |
| O23 | 2.27 | 1.31 −1.73 −0.67 | 0.20 |
| O17 | 2.54 | 1.68 0.02 1.90 | 0.04 |
| O16 | 2.66 | −0.20 0.02 −2.65 | 0.10 |
| O2 | 3.17 | −2.44 2.03 0.02 | 0.15 |
| O26 | 3.18 | −2.45 −2.03 0.03 | 0.16 |
| Pb55 | 3.56 | 1.15 −1.84 −2.82 | 0.08 |
| Pb53 | 3.58 | 1.16 1.88 −2.81 | 0.04 |
| Pb50 | 3.69 | −1.11 1.85 2.99 | 0.07 |
| Pb56 | 3.74 | −1.13 −1.89 3.02 | 0.05 |
| Ba41 | 3.75 | −0.26 −3.74 0.04 | 0.10 |
| Ba36 | 3.75 | −0.25 3.74 0.04 | 0.08 |
| Sr33 | 3.76 | 3.07 −1.89 1.06 | 0.02 |

VASP's levels round the last filled one were these, in eV.

```
 k-point     1 :       0.2300   -0.2300    0.4580
  band No.  band energies     occupation
    242       1.7876      2.00000
    243       1.8385      2.00000
    244       1.8623      2.00000
    245       1.9037      2.00000
    246       1.9619      2.00000
    247       2.0971      2.00000
    248       4.6011      0.00000
    249       4.8380      0.00000
    250       4.9678      0.00000
    251       5.1072      0.00000
    252       5.1669      0.00000
    253       5.3256      0.00000
```

The mean potential at the atoms differs from the perfect cell's so that −0.064 eV is added to each, and the perfect cell's highest filled level, 1.916 eV, is taken away. The shares are from VASP's projections on the atoms.

| Band | Level (eV) | Filling | Atoms spanned | Largest shares |
|---|---|---|---|---|
| 247 | 0.12 | 1.00 | 20.7 | O16 12%, Pb49 10%, O15 6% |
| 248 | 2.62 | 0.00 | 24.2 | Hg46 12%, O17 7%, O22 5% |

E_defect − E_perfect = −1318.2389 − (−1291.8194) = −26.420 eV.

With the second sampling of k the same atoms gave this.

```
   1 F= -.13183938E+04 E0= -.13183938E+04  d E =-.794196E-12
```

There the difference is −1318.3938 − (−1292.0116) = −26.382 eV. The error bar is √(0.037² + 0.001²), which is rounded to 0.04 eV.

Against the pure elements, with E_F = 0, E_f = −26.420 + (−26.193) − (−55.900) = 3.29 ± 0.04 eV. It becomes 3.29 + (−4.67) − (−1.51) = 0.13 eV when O-rich and 3.29 + (−4.17) − (−1.01) = 0.13 eV when O-poor.

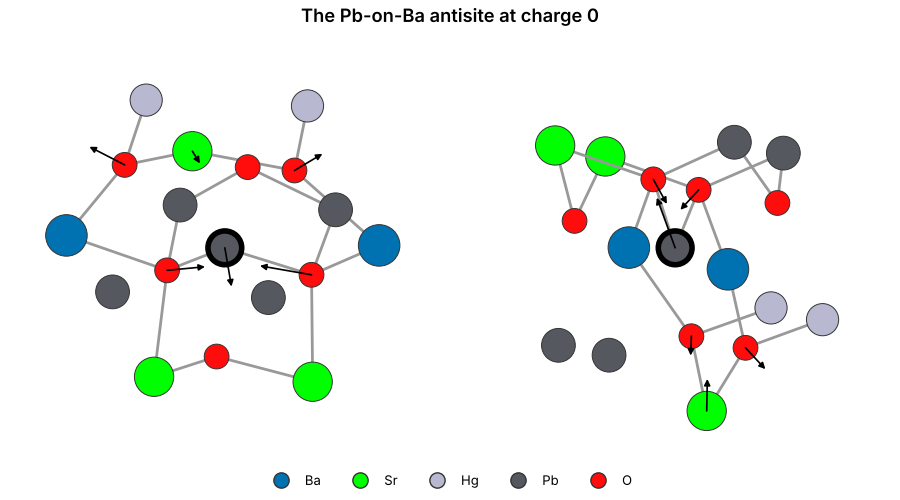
The relaxed atoms within 3.9 Å of the Pb-on-Ba antisite at charge 0, in two views. The defect's own atom has a thick black ring. An arrow starts at an atom's new place and shows the move that brought it there, 6 times enlarged, where that is over 0.1 Å.

##### Charge −1

VASP printed this energy after each step of the relaxation, in eV, and then these last iterations.

```
   1 F= -.13126167E+04 E0= -.13126167E+04  d E =-.589693E-10  mag=     1.0000
   1 F= -.13135399E+04 E0= -.13135399E+04  d E =-.131354E+04  mag=     0.9999
   2 F= -.13132585E+04 E0= -.13132585E+04  d E =-.131326E+04  mag=     1.0000
   3 F= -.13136971E+04 E0= -.13136971E+04  d E =-.131370E+04  mag=     0.9999
   4 F= -.13138218E+04 E0= -.13138218E+04  d E =-.131382E+04  mag=     1.0000
   5 F= -.13139201E+04 E0= -.13139201E+04  d E =-.131392E+04  mag=     1.0000
   6 F= -.13139494E+04 E0= -.13139494E+04  d E =-.131395E+04  mag=     1.0001
   7 F= -.13140003E+04 E0= -.13140003E+04  d E =-.131400E+04  mag=     1.0001
   8 F= -.13140125E+04 E0= -.13140125E+04  d E =-.131401E+04  mag=     1.0001
   9 F= -.13140369E+04 E0= -.13140369E+04  d E =-.131404E+04  mag=     1.0001
  10 F= -.13140383E+04 E0= -.13140383E+04  d E =-.131404E+04  mag=     1.0000
  11 F= -.13140482E+04 E0= -.13140482E+04  d E =-.131405E+04  mag=     1.0000
  12 F= -.13140469E+04 E0= -.13140469E+04  d E =-.131405E+04  mag=     1.0000
  13 F= -.13140534E+04 E0= -.13140534E+04  d E =-.131405E+04  mag=     1.0001
  14 F= -.13140514E+04 E0= -.13140514E+04  d E =-.131405E+04  mag=     1.0000
  15 F= -.13140548E+04 E0= -.13140548E+04  d E =-.131405E+04  mag=     1.0000
   1 F= -.13140542E+04 E0= -.13140542E+04  d E =-.323206E-24  mag=     1.0000

       N       E                     dE             d eps       ncg     rms          rms(c)
...
DAV:   3    -0.131405624112E+04    0.57016E-01   -0.19490E-01  1360   0.173E+00    0.671E-01
DAV:   4    -0.131405551803E+04    0.72309E-03   -0.83139E-02  1456   0.984E-01    0.421E-01
DAV:   5    -0.131405453009E+04    0.98794E-03   -0.21854E-02  1448   0.453E-01    0.204E-01
DAV:   6    -0.131405432241E+04    0.20769E-03   -0.33997E-03  1304   0.197E-01    0.126E-01
DAV:   7    -0.131405414632E+04    0.17608E-03   -0.17278E-03  1136   0.149E-01    0.542E-02
DAV:   8    -0.131405418780E+04   -0.41478E-04   -0.74699E-04  1072   0.801E-02
   1 F= -.13140542E+04 E0= -.13140542E+04  d E =-.323206E-24  mag=     1.0000

  free  energy   TOTEN  =     -1314.05418780 eV
  energy  without entropy=    -1314.05418780  energy(sigma->0) =    -1314.05418780
```

It has 1 electron more than the nominal charges would give. It started from the perfect crystal's positions, with the bonds round one or two ions bent to hold the extra charge, slightly shaken. In 17 steps F fell by 1.44 eV, E0 ended at −1314.0542 eV, and the largest force ended at 0.051 eV/Å. The cell's moment is 1.00 μB. The relaxation and the second sampling of k took 26 min of wall time on 16 CPU cores.

Its atoms are O 1 to 28, Sr 29 to 35, Ba 36 to 41, Hg 42 to 48 and Pb 49 to 56. These are the relaxed atoms nearest to the defect, and any others that moved far or hold much spin, with the moments that VASP found in their spheres.

| Atom | From the defect (Å) | Offset x, y, z (Å) | Moved (Å) | Moment (μB) |
|---|---|---|---|---|
| Pb49 (the defect's) | 0.00 | 0.00 0.00 0.00 | 0.35 | 0.01 |
| O23 | 2.25 | 1.18 −1.75 −0.78 | 0.18 | 0.01 |
| O15 | 2.27 | 1.23 1.74 −0.79 | 0.16 | 0.01 |
| O17 | 2.28 | 1.58 0.04 1.65 | 0.20 | 0.20 |
| O16 | 2.88 | −0.26 0.03 −2.87 | 0.06 | 0.00 |
| O26 | 3.31 | −2.60 −2.05 −0.05 | 0.19 | 0.00 |
| O2 | 3.34 | −2.62 2.06 −0.06 | 0.21 | 0.00 |
| Sr33 | 3.62 | 2.94 −1.87 0.98 | 0.03 | 0.00 |
| Pb53 | 3.64 | 1.04 1.87 −2.94 | 0.04 | 0.00 |
| Pb55 | 3.64 | 1.00 −1.86 −2.97 | 0.09 | 0.01 |
| Sr31 | 3.66 | 2.96 1.91 0.99 | 0.04 | 0.00 |
| Pb50 | 3.69 | −1.25 1.83 2.95 | 0.08 | 0.01 |
| Ba36 | 3.70 | −0.40 3.68 −0.04 | 0.14 | 0.00 |
| Ba41 | 3.73 | −0.40 −3.71 −0.05 | 0.12 | 0.00 |
| Hg46 | 4.16 | 1.45 −0.19 3.90 | 0.41 | 0.20 |
| O22 | 5.99 | −0.11 −1.91 −5.68 | 0.26 | 0.23 |

VASP's levels round the last filled one were these, in eV.

```
 spin component 1
 k-point     1 :       0.2300   -0.2300    0.4580
  band No.  band energies     occupation
    243       1.8059      1.00000
    244       1.8230      1.00000
    245       1.8591      1.00000
    246       1.9126      1.00000
    247       2.1278      1.00000
    248       3.3219      1.00000
    249       4.7751      0.00000
    250       4.8644      0.00000
    251       4.9862      0.00000
    252       5.1111      0.00000
    253       5.2216      0.00000
    254       5.2944      0.00000
 spin component 2
 k-point     1 :       0.2300   -0.2300    0.4580
  band No.  band energies     occupation
    242       1.7706      1.00000
    243       1.8323      1.00000
    244       1.8403      1.00000
    245       1.8883      1.00000
    246       1.9302      1.00000
    247       2.1556      1.00000
    248       4.0525      0.00000
    249       4.7955      0.00000
    250       4.8968      0.00000
    251       5.0458      0.00000
    252       5.1286      0.00000
    253       5.2726      0.00000
```

The mean potential at the atoms differs from the perfect cell's so that −0.083 eV is added to each, and the perfect cell's highest filled level, 1.916 eV, is taken away. The shares are from VASP's projections on the atoms.

| Spin | Band | Level (eV) | Filling | Atoms spanned | Largest shares |
|---|---|---|---|---|---|
| up | 247 | 0.13 | 1.00 | 15.5 | O16 15%, Pb49 12%, O15 8% |
| up | 248 | 1.32 | 1.00 | 5.2 | Hg46 33%, O22 21%, O17 19% |
| up | 249 | 2.78 | 0.00 | 30.3 | Hg43 6%, Hg48 6%, Pb52 6% |
| down | 247 | 0.16 | 1.00 | 14.7 | O16 15%, Pb49 13%, O23 8% |
| down | 248 | 2.05 | 0.00 | 6.6 | Hg46 27%, O22 20%, O17 19% |

VASP's potentials at the atoms were these, in eV.

```
       1 -75.1329       2 -75.1444       3 -74.5489       4 -74.8492       5 -75.2349
       6 -75.3454       7 -74.5812       8 -74.7609       9 -75.2212      10 -75.4182
      11 -74.5755      12 -74.8214      13 -75.1470      14 -75.3856      15 -75.0316
      16 -74.8667      17 -74.6676      18 -75.3287      19 -74.6405      20 -74.7979
      21 -75.1727      22 -74.5951      23 -74.9531      24 -74.8222      25 -75.1462
      26 -75.1617      27 -74.5315      28 -74.7861      29 -40.5893      30 -40.4893
      31 -40.5934      32 -40.4708      33 -40.5854      34 -40.5959      35 -40.5107
      36 -40.4730      37 -40.4441      38 -40.4461      39 -40.3872      40 -40.4587
      41 -40.4525      42 -46.0241      43 -46.1386      44 -46.1148      45 -45.9760
      46 -45.1531      47 -45.9865      48 -46.0700      49 -99.4487      50 -99.6463
      51 -99.6437      52 -99.6708      53 -99.6720      54 -99.7066      55 -99.6480
      56 -99.6770
```

The point-charge model gives +0.178 eV for the images. Beyond 4.93 Å the 30 far atoms' potentials differ from the model's by −0.146 V, with a scatter of 0.144 V. So E_corr = 0.178 − (−1)(−0.146) = +0.032 eV.

E_defect − E_perfect = −1314.0542 − (−1291.8194) = −22.235 eV.

With the second sampling of k the same atoms gave this.

```
   1 F= -.13141747E+04 E0= -.13141747E+04  d E =-.102760E-18  mag=     1.0000
```

There the difference is −1314.1747 − (−1292.0116) = −22.163 eV. The error bar is √(0.072² + 0.144² + 0.002²), which is rounded to 0.16 eV.

Against the pure elements, with E_F = 0, E_f = −22.235 + (0.032) + (−26.193) − (−55.900) + (−1)(1.495) = 6.01 ± 0.16 eV. It becomes 6.01 + (−4.67) − (−1.51) = 2.85 eV when O-rich and 6.01 + (−4.17) − (−1.01) = 2.85 eV when O-poor.

##### Charge −2

VASP printed this energy after each step of the relaxation, in eV, and then these last iterations.

```
   1 F= -.13084171E+04 E0= -.13084171E+04  d E =-.940993E-05
   1 F= -.13089592E+04 E0= -.13089592E+04  d E =-.130896E+04
   2 F= -.13091609E+04 E0= -.13091609E+04  d E =-.130916E+04
   3 F= -.13095756E+04 E0= -.13095756E+04  d E =-.130958E+04
   4 F= -.13099616E+04 E0= -.13099616E+04  d E =-.130996E+04
   5 F= -.13102846E+04 E0= -.13102846E+04  d E =-.131028E+04
   6 F= -.13103558E+04 E0= -.13103558E+04  d E =-.131036E+04
   7 F= -.13104960E+04 E0= -.13104960E+04  d E =-.131050E+04
   8 F= -.13104822E+04 E0= -.13104822E+04  d E =-.131048E+04
   9 F= -.13105531E+04 E0= -.13105531E+04  d E =-.131055E+04
  10 F= -.13105562E+04 E0= -.13105562E+04  d E =-.131056E+04
  11 F= -.13105799E+04 E0= -.13105799E+04  d E =-.131058E+04
  12 F= -.13105833E+04 E0= -.13105833E+04  d E =-.131058E+04
  13 F= -.13105982E+04 E0= -.13105982E+04  d E =-.131060E+04
  14 F= -.13106095E+04 E0= -.13106095E+04  d E =-.131061E+04
  15 F= -.13106230E+04 E0= -.13106230E+04  d E =-.131062E+04
  16 F= -.13106280E+04 E0= -.13106280E+04  d E =-.131063E+04
  17 F= -.13106378E+04 E0= -.13106378E+04  d E =-.131064E+04
  18 F= -.13106426E+04 E0= -.13106426E+04  d E =-.131064E+04
  19 F= -.13106468E+04 E0= -.13106468E+04  d E =-.131065E+04
  20 F= -.13106474E+04 E0= -.13106474E+04  d E =-.131065E+04
  21 F= -.13106490E+04 E0= -.13106490E+04  d E =-.131065E+04
   1 F= -.13106491E+04 E0= -.13106491E+04  d E =-.976445E-31

       N       E                     dE             d eps       ncg     rms          rms(c)
...
DAV:   4    -0.131065154938E+04   -0.27243E-02   -0.15482E-01   696   0.120E+00    0.550E-01
DAV:   5    -0.131064947110E+04    0.20783E-02   -0.32636E-02   768   0.529E-01    0.269E-01
DAV:   6    -0.131064930892E+04    0.16218E-03   -0.74479E-03   600   0.233E-01    0.171E-01
DAV:   7    -0.131064914062E+04    0.16830E-03   -0.13083E-03   680   0.139E-01    0.110E-01
DAV:   8    -0.131064901683E+04    0.12379E-03   -0.19551E-03   456   0.142E-01    0.545E-02
DAV:   9    -0.131064905135E+04   -0.34521E-04   -0.65363E-04   496   0.763E-02
   1 F= -.13106491E+04 E0= -.13106491E+04  d E =-.976445E-31

  free  energy   TOTEN  =     -1310.64905135 eV
  energy  without entropy=    -1310.64905135  energy(sigma->0) =    -1310.64905135
```

It has 2 electrons more than the nominal charges would give. It started from the perfect crystal's positions, slightly shaken. In 23 steps F fell by 2.23 eV, E0 ended at −1310.6490 eV, and the largest force ended at 0.048 eV/Å. Its electrons are even in number, and this run had no unpaired spins. The relaxation and the second sampling of k took 25 min of wall time on 16 CPU cores.

Its atoms are O 1 to 28, Sr 29 to 35, Ba 36 to 41, Hg 42 to 48 and Pb 49 to 56. These are the relaxed atoms nearest to the defect, and any others that moved far.

| Atom | From the defect (Å) | Offset x, y, z (Å) | Moved (Å) |
|---|---|---|---|
| Pb49 (the defect's) | 0.00 | 0.00 0.00 0.00 | 0.35 |
| O23 | 2.19 | 1.06 −1.79 −0.68 | 0.27 |
| O17 | 2.22 | 1.57 0.07 1.57 | 0.31 |
| O15 | 2.33 | 1.29 1.76 −0.83 | 0.12 |
| O16 | 2.81 | −0.27 0.02 −2.80 | 0.07 |
| O26 | 3.36 | −2.62 −2.10 −0.03 | 0.20 |
| O2 | 3.38 | −2.69 2.04 −0.06 | 0.28 |
| Sr33 | 3.57 | 2.88 −1.87 0.97 | 0.08 |
| Ba36 | 3.62 | −0.42 3.59 −0.02 | 0.18 |
| Pb53 | 3.63 | 1.02 1.83 −2.96 | 0.08 |
| Sr31 | 3.64 | 2.96 1.89 0.99 | 0.04 |
| Pb50 | 3.67 | −1.22 1.75 2.98 | 0.11 |
| Pb55 | 3.71 | 1.00 −1.93 −3.00 | 0.13 |
| Ba41 | 3.79 | −0.42 −3.76 −0.03 | 0.13 |
| Hg46 | 4.15 | 1.41 −0.57 3.86 | 0.65 |
| O22 | 5.52 | 0.06 −1.92 −5.17 | 0.77 |

These pairs are much closer than any of their kind in the perfect crystal: Hg–Hg at 3.22 Å.

VASP's levels round the last filled one were these, in eV.

```
 k-point     1 :       0.2300   -0.2300    0.4580
  band No.  band energies     occupation
    243       1.8096      2.00000
    244       1.8640      2.00000
    245       1.8872      2.00000
    246       2.0949      2.00000
    247       2.3291      2.00000
    248       2.9780      2.00000
    249       4.7481      0.00000
    250       4.8406      0.00000
    251       4.9861      0.00000
    252       5.0627      0.00000
    253       5.1848      0.00000
    254       5.2805      0.00000
```

The mean potential at the atoms differs from the perfect cell's so that −0.102 eV is added to each, and the perfect cell's highest filled level, 1.916 eV, is taken away. The shares are from VASP's projections on the atoms.

| Band | Level (eV) | Filling | Atoms spanned | Largest shares |
|---|---|---|---|---|
| 247 | 0.31 | 1.00 | 12.1 | O17 16%, O16 13%, Pb49 12% |
| 248 | 0.96 | 1.00 | 6.9 | O22 25%, Hg46 18%, O17 17% |
| 249 | 2.73 | 0.00 | 30.1 | Pb51 6%, Hg44 5%, Hg48 5% |

VASP's potentials at the atoms were these, in eV.

```
       1 -75.1859       2 -75.1510       3 -74.5913       4 -74.9217       5 -75.2250
       6 -75.3652       7 -74.6863       8 -74.8334       9 -75.2271      10 -75.4164
      11 -74.5441      12 -74.8690      13 -75.2085      14 -75.4164      15 -74.8870
      16 -74.7328      17 -73.9847      18 -75.3782      19 -74.7339      20 -74.8640
      21 -75.2487      22 -73.8312      23 -74.5164      24 -74.7132      25 -75.1632
      26 -75.2296      27 -74.5096      28 -74.8278      29 -40.7098      30 -40.5017
      31 -40.4432      32 -40.4784      33 -40.5581      34 -40.6369      35 -40.5889
      36 -40.5157      37 -40.5446      38 -40.4760      39 -40.4458      40 -40.5286
      41 -40.3468      42 -46.0866      43 -46.1606      44 -46.1694      45 -46.0376
      46 -44.7854      47 -46.0938      48 -46.1025      49 -99.1508      50 -99.7349
      51 -99.7512      52 -99.6784      53 -99.6307      54 -99.8265      55 -99.3567
      56 -99.7596
```

O22, 5.5 Å away, lies 1.6 V from the far atoms' median. So the alignment leaves out Sr32, Ba38, O22, Sr34 and Ba40.

The point-charge model gives +0.711 eV for the images. Beyond 4.93 Å the 25 remaining far atoms' potentials differ from the model's by −0.131 V, with a scatter of 0.054 V. So E_corr = 0.711 − (−2)(−0.131) = +0.448 eV.

E_defect − E_perfect = −1310.6490 − (−1291.8194) = −18.830 eV.

With the second sampling of k the same atoms gave this.

```
   1 F= -.13107381E+04 E0= -.13107381E+04  d E =-.119029E-33
```

There the difference is −1310.7381 − (−1292.0116) = −18.726 eV. The error bar is √(0.103² + 0.109² + 0.002²), which is rounded to 0.15 eV.

Against the pure elements, with E_F = 0, E_f = −18.830 + (0.448) + (−26.193) − (−55.900) + (−2)(1.495) = 8.34 ± 0.15 eV. It becomes 8.34 + (−4.67) − (−1.51) = 5.18 eV when O-rich and 8.34 + (−4.17) − (−1.01) = 5.17 eV when O-poor.

##### Its transition levels

Its lowest states cross where E_F = (3.29 − (2.59))/2 = 0.35 eV, from +2 to 0 and E_F = (8.34 − (3.29))/2 = 2.52 eV, from 0 to −2.

#### The Pb-on-Sr antisite, on site Sr1

##### Charge +2, started with one Pb oxidised by two

VASP printed this energy after each step of the relaxation, in eV, and then these last iterations.

```
   1 F= -.13338898E+04 E0= -.13338898E+04  d E =-.256363E-11
   1 F= -.13344572E+04 E0= -.13344572E+04  d E =-.133446E+04
   2 F= -.13344885E+04 E0= -.13344885E+04  d E =-.133449E+04
   3 F= -.13346051E+04 E0= -.13346051E+04  d E =-.133461E+04
   4 F= -.13345731E+04 E0= -.13345731E+04  d E =-.133457E+04
   5 F= -.13346365E+04 E0= -.13346365E+04  d E =-.133464E+04
   6 F= -.13346316E+04 E0= -.13346316E+04  d E =-.133463E+04
   7 F= -.13346424E+04 E0= -.13346424E+04  d E =-.133464E+04
   8 F= -.13346396E+04 E0= -.13346396E+04  d E =-.133464E+04
   9 F= -.13346435E+04 E0= -.13346435E+04  d E =-.133464E+04
   1 F= -.13346425E+04 E0= -.13346425E+04  d E =-.429334E-26
   1 F= -.13346439E+04 E0= -.13346439E+04  d E =-.631574E-28

       N       E                     dE             d eps       ncg     rms          rms(c)
DAV:   1    -0.133470951485E+04   -0.13347E+04   -0.27669E+00   560   0.396E+00    0.139E+00
DAV:   2    -0.133466166846E+04    0.47846E-01   -0.20657E-01   608   0.133E+00    0.808E-01
DAV:   3    -0.133464428424E+04    0.17384E-01   -0.77093E-02   664   0.879E-01    0.388E-01
DAV:   4    -0.133464412982E+04    0.15442E-03   -0.20428E-02   648   0.427E-01    0.239E-01
DAV:   5    -0.133464398408E+04    0.14575E-03   -0.70191E-03   736   0.213E-01    0.118E-01
DAV:   6    -0.133464389826E+04    0.85813E-04   -0.90718E-04   568   0.102E-01
   1 F= -.13346439E+04 E0= -.13346439E+04  d E =-.631574E-28

  free  energy   TOTEN  =     -1334.64389826 eV
  energy  without entropy=    -1334.64389826  energy(sigma->0) =    -1334.64389826
```

It has 2 holes more than the nominal charges would give. It started from the atoms of charge 0, with that cation's neighbours drawn in. In 12 steps F fell by 0.75 eV, E0 ended at −1334.6439 eV, and the largest force ended at 0.024 eV/Å. Its electrons are even in number, and this run had no unpaired spins. The relaxation and the second sampling of k took 34 min of wall time on 16 CPU cores.

Its atoms are O 1 to 28, Sr 29 to 34, Ba 35 to 41, Hg 42 to 48 and Pb 49 to 56. These are the relaxed atoms nearest to the defect, and any others that moved far.

| Atom | From the defect (Å) | Offset x, y, z (Å) | Moved (Å) |
|---|---|---|---|
| Pb49 (the defect's) | 0.00 | 0.00 0.00 0.00 | 0.03 |
| O19 | 2.16 | −1.43 −0.01 −1.62 | 0.29 |
| O4 | 2.18 | 1.25 −0.02 1.79 | 0.36 |
| O25 | 2.24 | −1.24 −1.68 0.82 | 0.29 |
| O1 | 2.25 | −1.23 1.68 0.83 | 0.29 |
| O26 | 2.31 | 1.31 −1.66 −0.93 | 0.31 |
| O2 | 2.31 | 1.30 1.67 −0.94 | 0.30 |
| Hg42 | 3.52 | −1.07 1.79 2.84 | 0.14 |
| Hg48 | 3.53 | −1.09 −1.81 2.83 | 0.13 |
| Hg47 | 3.61 | 1.07 −1.79 −2.95 | 0.13 |
| Hg45 | 3.62 | 1.07 1.79 −2.96 | 0.13 |
| Ba35 | 3.78 | 3.66 −0.01 −0.97 | 0.04 |
| Sr34 | 3.82 | −0.01 −3.82 0.03 | 0.02 |
| Sr29 | 3.83 | −0.03 3.82 0.03 | 0.02 |

VASP's levels round the last filled one were these, in eV.

```
 k-point     1 :       0.2300   -0.2300    0.4580
  band No.  band energies     occupation
    241       1.7865      2.00000
    242       1.8444      2.00000
    243       1.8687      2.00000
    244       1.9184      2.00000
    245       1.9826      2.00000
    246       2.0455      2.00000
    247       3.8102      0.00000
    248       4.8337      0.00000
    249       4.8593      0.00000
    250       5.0653      0.00000
    251       5.1859      0.00000
    252       5.2158      0.00000
```

The mean potential at the atoms differs from the perfect cell's so that −0.056 eV is added to each, and the perfect cell's highest filled level, 1.916 eV, is taken away. The shares are from VASP's projections on the atoms.

| Band | Level (eV) | Filling | Atoms spanned | Largest shares |
|---|---|---|---|---|
| 246 | 0.07 | 1.00 | 9.7 | O16 20%, O24 17%, Pb55 12% |
| 247 | 1.84 | 0.00 | 9 | Pb49 27%, O4 11%, O19 8% |

VASP's potentials at the atoms were these, in eV.

```
       1 -75.8434       2 -75.9392       3 -74.5415       4 -75.5271       5 -75.0780
       6 -75.3740       7 -74.5028       8 -74.7409       9 -75.0561      10 -75.1787
      11 -74.4972      12 -74.8388      13 -75.1750      14 -75.1959      15 -74.4062
      16 -74.6236      17 -74.9701      18 -75.2987      19 -75.2913      20 -74.7802
      21 -75.1805      22 -75.1439      23 -74.3665      24 -74.6441      25 -75.8723
      26 -75.9292      27 -74.6092      28 -74.8092      29 -40.6250      30 -40.4463
      31 -40.4673      32 -40.4644      33 -40.4479      34 -40.6271      35 -40.1692
      36 -40.4666      37 -40.3030      38 -40.5054      39 -40.4565      40 -40.4864
      41 -40.3445      42 -46.0314      43 -45.8646      44 -45.8458      45 -46.0515
      46 -45.7726      47 -46.0090      48 -46.0826      49 -99.9669      50 -99.5896
      51 -99.5014      52 -99.4971      53 -99.4216      54 -99.7166      55 -99.3830
      56 -99.6383
```

The point-charge model gives +0.711 eV for the images. Beyond 4.93 Å the 32 far atoms' potentials differ from the model's by −0.043 V, with a scatter of 0.073 V. So E_corr = 0.711 − (+2)(−0.043) = +0.796 eV.

E_defect − E_perfect = −1334.6439 − (−1291.8194) = −42.825 eV.

With the second sampling of k the same atoms gave this.

```
   1 F= -.13347894E+04 E0= -.13347894E+04  d E =-.129548E-26
```

There the difference is −1334.7894 − (−1292.0116) = −42.778 eV. The error bar is √(0.047² + 0.146² + 0.001²), which is rounded to 0.15 eV.

Against the pure elements, with E_F = 0, E_f = −42.825 + (0.796) + (−14.833) − (−55.900) + (+2)(1.495) = 2.03 ± 0.15 eV. It becomes 2.03 + (−4.98) − (−1.51) = −1.44 eV when O-rich and 2.03 + (−4.48) − (−1.01) = −1.44 eV when O-poor.

##### Charge 0

VASP printed this energy after each step of the relaxation, in eV, and then these last iterations.

```
   1 F= -.13287421E+04 E0= -.13287421E+04  d E =-.130386E-29
   1 F= -.13287560E+04 E0= -.13287560E+04  d E =-.132876E+04
   2 F= -.13287769E+04 E0= -.13287769E+04  d E =-.132878E+04
   3 F= -.13287753E+04 E0= -.13287753E+04  d E =-.132878E+04
   4 F= -.13287814E+04 E0= -.13287814E+04  d E =-.132878E+04
   5 F= -.13287808E+04 E0= -.13287808E+04  d E =-.132878E+04
   6 F= -.13287832E+04 E0= -.13287832E+04  d E =-.132878E+04
   1 F= -.13287826E+04 E0= -.13287826E+04  d E =-.868749E-17
   1 F= -.13287833E+04 E0= -.13287833E+04  d E =-.478320E-16

       N       E                     dE             d eps       ncg     rms          rms(c)
DAV:   1    -0.132882866393E+04   -0.13288E+04   -0.19988E+00   568   0.335E+00    0.110E+00
DAV:   2    -0.132879536639E+04    0.33298E-01   -0.13868E-01   592   0.105E+00    0.660E-01
DAV:   3    -0.132878289690E+04    0.12469E-01   -0.75126E-02   696   0.888E-01    0.282E-01
DAV:   4    -0.132878350863E+04   -0.61173E-03   -0.15661E-02   664   0.344E-01    0.213E-01
DAV:   5    -0.132878336856E+04    0.14007E-03   -0.68824E-03   736   0.201E-01    0.104E-01
DAV:   6    -0.132878333266E+04    0.35900E-04   -0.81030E-04   512   0.923E-02
   1 F= -.13287833E+04 E0= -.13287833E+04  d E =-.478320E-16

  free  energy   TOTEN  =     -1328.78333266 eV
  energy  without entropy=    -1328.78333266  energy(sigma->0) =    -1328.78333266
```

At this charge every ion could keep its nominal one. It started from PET-MAD's structure, slightly shaken. In 9 steps F fell by 0.04 eV, E0 ended at −1328.7833 eV, and the largest force ended at 0.024 eV/Å. Its electrons are even in number, and this run had no unpaired spins. The relaxation and the second sampling of k took 12 min of wall time on 16 CPU cores.

Its atoms are O 1 to 28, Sr 29 to 34, Ba 35 to 41, Hg 42 to 48 and Pb 49 to 56. These are the relaxed atoms nearest to the defect, and any others that moved far.

| Atom | From the defect (Å) | Offset x, y, z (Å) | Moved (Å) |
|---|---|---|---|
| Pb49 (the defect's) | 0.00 | 0.00 0.00 0.00 | 0.06 |
| O19 | 2.38 | −1.67 −0.02 −1.69 | 0.04 |
| O25 | 2.41 | −1.29 −1.82 0.90 | 0.10 |
| O1 | 2.41 | −1.30 1.83 0.90 | 0.10 |
| O4 | 2.61 | 1.38 −0.01 2.22 | 0.14 |
| O2 | 2.84 | 1.63 2.08 −1.03 | 0.22 |
| O26 | 2.84 | 1.63 −2.09 −1.03 | 0.21 |
| Hg48 | 3.60 | −1.05 −1.86 2.89 | 0.06 |
| Hg42 | 3.60 | −1.06 1.86 2.89 | 0.05 |
| Ba35 | 3.74 | 3.61 −0.01 −0.98 | 0.07 |
| Sr29 | 3.80 | 0.05 3.80 0.03 | 0.03 |
| Hg47 | 3.80 | 1.23 −2.00 −2.99 | 0.11 |
| Sr34 | 3.80 | 0.05 −3.80 0.02 | 0.03 |
| Hg45 | 3.80 | 1.23 1.99 −3.00 | 0.11 |

VASP's levels round the last filled one were these, in eV.

```
 k-point     1 :       0.2300   -0.2300    0.4580
  band No.  band energies     occupation
    242       1.8409      2.00000
    243       1.8716      2.00000
    244       1.9402      2.00000
    245       1.9635      2.00000
    246       2.0142      2.00000
    247       2.3435      2.00000
    248       4.7693      0.00000
    249       4.8499      0.00000
    250       5.0803      0.00000
    251       5.1530      0.00000
    252       5.2173      0.00000
    253       5.2669      0.00000
```

The mean potential at the atoms differs from the perfect cell's so that −0.110 eV is added to each, and the perfect cell's highest filled level, 1.916 eV, is taken away. The shares are from VASP's projections on the atoms.

| Band | Level (eV) | Filling | Atoms spanned | Largest shares |
|---|---|---|---|---|
| 247 | 0.32 | 1.00 | 10.5 | Pb49 19%, O4 13%, O19 11% |
| 248 | 2.74 | 0.00 | 27 | Hg42 9%, O1 6%, Pb55 6% |

E_defect − E_perfect = −1328.7833 − (−1291.8194) = −36.964 eV.

With the second sampling of k the same atoms gave this.

```
   1 F= -.13289299E+04 E0= -.13289299E+04  d E =-.132223E-48
```

There the difference is −1328.9299 − (−1292.0116) = −36.918 eV. The error bar is √(0.046² + 0.001²), which is rounded to 0.05 eV.

Against the pure elements, with E_F = 0, E_f = −36.964 + (−14.833) − (−55.900) = 4.10 ± 0.05 eV. It becomes 4.10 + (−4.98) − (−1.51) = 0.63 eV when O-rich and 4.10 + (−4.48) − (−1.01) = 0.63 eV when O-poor.

##### Charge −1

VASP printed this energy after each step of the relaxation, in eV, and then these last iterations.

```
   1 F= -.13236368E+04 E0= -.13236364E+04  d E =-.813624E-03  mag=     1.0001
   1 F= -.13239055E+04 E0= -.13239055E+04  d E =-.132391E+04  mag=     1.0000
   2 F= -.13240334E+04 E0= -.13240334E+04  d E =-.132403E+04  mag=     1.0000
   3 F= -.13241370E+04 E0= -.13241370E+04  d E =-.132414E+04  mag=     1.0000
   4 F= -.13242984E+04 E0= -.13242984E+04  d E =-.132430E+04  mag=     1.0000
   5 F= -.13243618E+04 E0= -.13243618E+04  d E =-.132436E+04  mag=     1.0000
   6 F= -.13244070E+04 E0= -.13244070E+04  d E =-.132441E+04  mag=     1.0000
   7 F= -.13244407E+04 E0= -.13244407E+04  d E =-.132444E+04  mag=     1.0000
   8 F= -.13244462E+04 E0= -.13244462E+04  d E =-.132445E+04  mag=     1.0000
   9 F= -.13244537E+04 E0= -.13244537E+04  d E =-.132445E+04  mag=     1.0000
  10 F= -.13244555E+04 E0= -.13244555E+04  d E =-.132446E+04  mag=     1.0000
  11 F= -.13244578E+04 E0= -.13244578E+04  d E =-.132446E+04  mag=     1.0000
  12 F= -.13244580E+04 E0= -.13244580E+04  d E =-.132446E+04  mag=     1.0000
  13 F= -.13244588E+04 E0= -.13244588E+04  d E =-.132446E+04  mag=     1.0000
  14 F= -.13244584E+04 E0= -.13244584E+04  d E =-.132446E+04  mag=     1.0000
  15 F= -.13244589E+04 E0= -.13244589E+04  d E =-.132446E+04  mag=     1.0000
   1 F= -.13244586E+04 E0= -.13244586E+04  d E =-.142270E-12  mag=     1.0000

       N       E                     dE             d eps       ncg     rms          rms(c)
...
DAV:   2    -0.132448945666E+04    0.51856E-01   -0.32294E-01  1184   0.169E+00    0.101E+00
DAV:   3    -0.132446052153E+04    0.28935E-01   -0.76820E-02  1368   0.123E+00    0.455E-01
DAV:   4    -0.132445943784E+04    0.10837E-02   -0.51967E-02  1480   0.866E-01    0.313E-01
DAV:   5    -0.132445892796E+04    0.50989E-03   -0.12342E-02  1480   0.327E-01    0.157E-01
DAV:   6    -0.132445872895E+04    0.19900E-03   -0.26599E-03  1152   0.164E-01    0.890E-02
DAV:   7    -0.132445864642E+04    0.82536E-04   -0.64686E-04   976   0.103E-01
   1 F= -.13244586E+04 E0= -.13244586E+04  d E =-.142270E-12  mag=     1.0000

  free  energy   TOTEN  =     -1324.45864642 eV
  energy  without entropy=    -1324.45864642  energy(sigma->0) =    -1324.45864642
```

It has 1 electron more than the nominal charges would give. It started from the perfect crystal's positions, with the bonds round one or two ions bent to hold the extra charge, slightly shaken. In 17 steps F fell by 0.82 eV, E0 ended at −1324.4587 eV, and the largest force ended at 0.032 eV/Å. The cell's moment is 1.00 μB. The relaxation and the second sampling of k took 29 min of wall time on 16 CPU cores.

Its atoms are O 1 to 28, Sr 29 to 34, Ba 35 to 41, Hg 42 to 48 and Pb 49 to 56. These are the relaxed atoms nearest to the defect, and any others that moved far or hold much spin, with the moments that VASP found in their spheres.

| Atom | From the defect (Å) | Offset x, y, z (Å) | Moved (Å) | Moment (μB) |
|---|---|---|---|---|
| Pb49 (the defect's) | 0.00 | 0.00 0.00 0.00 | 0.10 | 0.02 |
| O1 | 2.23 | −1.19 1.73 0.77 | 0.25 | 0.18 |
| O19 | 2.38 | −1.66 −0.08 −1.71 | 0.06 | 0.01 |
| O25 | 2.45 | −1.29 −1.87 0.91 | 0.08 | 0.00 |
| O4 | 2.65 | 1.52 −0.06 2.17 | 0.04 | 0.01 |
| O2 | 2.85 | 1.67 2.05 −1.05 | 0.24 | 0.00 |
| O26 | 3.03 | 1.72 −2.25 −1.09 | 0.36 | 0.01 |
| Hg48 | 3.61 | −1.03 −1.89 2.90 | 0.07 | 0.00 |
| Ba35 | 3.70 | 3.57 −0.08 −0.96 | 0.14 | 0.00 |
| Sr29 | 3.74 | 0.09 3.74 0.06 | 0.04 | 0.00 |
| Ba38 | 3.80 | −3.17 1.85 −0.99 | 0.02 | 0.00 |
| Hg45 | 3.81 | 1.26 1.96 −3.01 | 0.14 | 0.00 |
| Sr34 | 3.83 | 0.09 −3.82 0.03 | 0.05 | 0.00 |
| Hg42 | 3.87 | −1.31 2.09 2.99 | 0.35 | 0.20 |
| O18 | 5.50 | −0.60 1.84 5.15 | 0.28 | 0.23 |

VASP's levels round the last filled one were these, in eV.

```
 spin component 1
 k-point     1 :       0.2300   -0.2300    0.4580
  band No.  band energies     occupation
    243       1.8485      1.00000
    244       1.9068      1.00000
    245       1.9293      1.00000
    246       1.9953      1.00000
    247       2.3320      1.00000
    248       3.4526      1.00000
    249       4.8343      0.00000
    250       4.8861      0.00000
    251       5.0562      0.00000
    252       5.1261      0.00000
    253       5.2024      0.00000
    254       5.3666      0.00000
 spin component 2
 k-point     1 :       0.2300   -0.2300    0.4580
  band No.  band energies     occupation
    242       1.8344      1.00000
    243       1.8777      1.00000
    244       1.9296      1.00000
    245       1.9702      1.00000
    246       2.0103      1.00000
    247       2.3884      1.00000
    248       4.1709      0.00000
    249       4.8441      0.00000
    250       4.9285      0.00000
    251       5.0972      0.00000
    252       5.1692      0.00000
    253       5.2245      0.00000
```

The mean potential at the atoms differs from the perfect cell's so that −0.128 eV is added to each, and the perfect cell's highest filled level, 1.916 eV, is taken away. The shares are from VASP's projections on the atoms.

| Spin | Band | Level (eV) | Filling | Atoms spanned | Largest shares |
|---|---|---|---|---|---|
| up | 247 | 0.29 | 1.00 | 11 | Pb49 18%, O19 12%, O4 11% |
| up | 248 | 1.41 | 1.00 | 5.4 | Hg42 32%, O18 21%, O1 19% |
| up | 249 | 2.79 | 0.00 | 27.5 | Hg48 7%, Pb51 7%, Hg44 7% |
| down | 247 | 0.34 | 1.00 | 10.3 | Pb49 19%, O19 12%, O4 11% |
| down | 248 | 2.13 | 0.00 | 6.6 | Hg42 27%, O18 20%, O1 18% |

VASP's potentials at the atoms were these, in eV.

```
       1 -74.7381       2 -75.2102       3 -74.5779       4 -74.7963       5 -75.1336
       6 -75.3178       7 -74.5425       8 -74.7707       9 -75.2090      10 -75.3265
      11 -74.5356      12 -74.7802      13 -75.1339      14 -75.3325      15 -74.5044
      16 -74.8178      17 -75.1716      18 -74.5197      19 -74.6182      20 -74.7852
      21 -75.1531      22 -75.3482      23 -74.5400      24 -74.7567      25 -75.4552
      26 -75.1688      27 -74.4882      28 -74.7117      29 -40.4615      30 -40.5554
      31 -40.5521      32 -40.4737      33 -40.5916      34 -40.5650      35 -40.4244
      36 -40.2593      37 -40.3885      38 -40.3928      39 -40.3425      40 -40.4361
      41 -40.2618      42 -45.0505      43 -46.0065      44 -46.0901      45 -45.9547
      46 -46.0502      47 -46.0108      48 -46.0540      49 -99.2459      50 -99.6444
      51 -99.6200      52 -99.6170      53 -99.6255      54 -99.5957      55 -99.6332
      56 -99.5557
```

The point-charge model gives +0.178 eV for the images. Beyond 4.93 Å the 32 far atoms' potentials differ from the model's by −0.180 V, with a scatter of 0.147 V. So E_corr = 0.178 − (−1)(−0.180) = −0.002 eV.

E_defect − E_perfect = −1324.4587 − (−1291.8194) = −32.639 eV.

With the second sampling of k the same atoms gave this.

```
   1 F= -.13245820E+04 E0= -.13245820E+04  d E =-.472340E-24  mag=     1.0000
```

There the difference is −1324.5820 − (−1292.0116) = −32.570 eV. The error bar is √(0.069² + 0.147² + 0.001²), which is rounded to 0.16 eV.

Against the pure elements, with E_F = 0, E_f = −32.639 + (−0.002) + (−14.833) − (−55.900) + (−1)(1.495) = 6.93 ± 0.16 eV. It becomes 6.93 + (−4.98) − (−1.51) = 3.46 eV when O-rich and 6.93 + (−4.48) − (−1.01) = 3.46 eV when O-poor.

##### Charge −2

VASP printed this energy after each step of the relaxation, in eV, and then these last iterations.

```
   1 F= -.13189856E+04 E0= -.13189768E+04  d E =-.176746E-01
   1 F= -.13192092E+04 E0= -.13192047E+04  d E =-.131921E+04
   2 F= -.13193654E+04 E0= -.13193653E+04  d E =-.131937E+04
   3 F= -.13195447E+04 E0= -.13195447E+04  d E =-.131954E+04
   4 F= -.13200592E+04 E0= -.13200592E+04  d E =-.132006E+04
   5 F= -.13201788E+04 E0= -.13201788E+04  d E =-.132018E+04
   6 F= -.13203775E+04 E0= -.13203775E+04  d E =-.132038E+04
   7 F= -.13205731E+04 E0= -.13205731E+04  d E =-.132057E+04
   8 F= -.13207439E+04 E0= -.13207439E+04  d E =-.132074E+04
   9 F= -.13207831E+04 E0= -.13207831E+04  d E =-.132078E+04
  10 F= -.13208424E+04 E0= -.13208424E+04  d E =-.132084E+04
  11 F= -.13208601E+04 E0= -.13208601E+04  d E =-.132086E+04
  12 F= -.13208941E+04 E0= -.13208941E+04  d E =-.132089E+04
  13 F= -.13209109E+04 E0= -.13209109E+04  d E =-.132091E+04
  14 F= -.13209260E+04 E0= -.13209260E+04  d E =-.132093E+04
  15 F= -.13209423E+04 E0= -.13209423E+04  d E =-.132094E+04
  16 F= -.13209498E+04 E0= -.13209498E+04  d E =-.132095E+04
  17 F= -.13209551E+04 E0= -.13209551E+04  d E =-.132096E+04
  18 F= -.13209573E+04 E0= -.13209573E+04  d E =-.132096E+04
  19 F= -.13209614E+04 E0= -.13209614E+04  d E =-.132096E+04
  20 F= -.13209626E+04 E0= -.13209626E+04  d E =-.132096E+04
  21 F= -.13209638E+04 E0= -.13209638E+04  d E =-.132096E+04
   1 F= -.13209641E+04 E0= -.13209641E+04  d E =-.256455E-38

       N       E                     dE             d eps       ncg     rms          rms(c)
...
DAV:   4    -0.132096467867E+04    0.42851E-02   -0.11761E-01   744   0.129E+00    0.424E-01
DAV:   5    -0.132096471910E+04   -0.40429E-04   -0.25287E-02   792   0.451E-01    0.239E-01
DAV:   6    -0.132096426235E+04    0.45674E-03   -0.62707E-03   584   0.232E-01    0.128E-01
DAV:   7    -0.132096415559E+04    0.10676E-03   -0.13620E-03   584   0.129E-01    0.817E-02
DAV:   8    -0.132096410024E+04    0.55348E-04   -0.11356E-03   480   0.131E-01    0.479E-02
DAV:   9    -0.132096411960E+04   -0.19357E-04   -0.47821E-04   432   0.626E-02
   1 F= -.13209641E+04 E0= -.13209641E+04  d E =-.256455E-38

  free  energy   TOTEN  =     -1320.96411960 eV
  energy  without entropy=    -1320.96411960  energy(sigma->0) =    -1320.96411960
```

It has 2 electrons more than the nominal charges would give. It started from the perfect crystal's positions, slightly shaken. In 23 steps F fell by 1.98 eV, E0 ended at −1320.9641 eV, and the largest force ended at 0.035 eV/Å. Its electrons are even in number, and this run had no unpaired spins. The relaxation and the second sampling of k took 30 min of wall time on 16 CPU cores.

Its atoms are O 1 to 28, Sr 29 to 34, Ba 35 to 41, Hg 42 to 48 and Pb 49 to 56. These are the relaxed atoms nearest to the defect, and any others that moved far.

| Atom | From the defect (Å) | Offset x, y, z (Å) | Moved (Å) |
|---|---|---|---|
| Pb49 (the defect's) | 0.00 | 0.00 0.00 0.00 | 0.23 |
| O1 | 2.16 | −1.12 1.70 0.73 | 0.35 |
| O19 | 2.29 | −1.68 −0.12 −1.56 | 0.17 |
| O25 | 2.50 | −1.25 −1.91 1.01 | 0.05 |
| O4 | 2.82 | 1.69 −0.09 2.25 | 0.10 |
| O2 | 2.87 | 1.75 2.05 −0.99 | 0.27 |
| O26 | 3.14 | 1.83 −2.33 −1.06 | 0.45 |
| Hg48 | 3.68 | −0.96 −1.91 2.99 | 0.06 |
| Ba35 | 3.70 | 3.60 −0.11 −0.85 | 0.20 |
| Sr29 | 3.71 | 0.17 3.70 0.14 | 0.06 |
| Ba38 | 3.72 | −3.09 1.86 −0.91 | 0.05 |
| Hg45 | 3.78 | 1.33 1.96 −2.95 | 0.16 |
| Sr34 | 3.82 | 0.16 −3.82 0.10 | 0.08 |
| Ba40 | 3.84 | −3.17 −1.99 −0.85 | 0.07 |
| Hg42 | 4.07 | −1.25 2.42 3.02 | 0.64 |
| O18 | 5.98 | −0.38 1.77 5.70 | 0.75 |

These pairs are much closer than any of their kind in the perfect crystal: Hg–Hg at 3.21 Å.

VASP's levels round the last filled one were these, in eV.

```
 k-point     1 :       0.2300   -0.2300    0.4580
  band No.  band energies     occupation
    243       1.8963      2.00000
    244       1.9198      2.00000
    245       1.9784      2.00000
    246       2.2567      2.00000
    247       2.4213      2.00000
    248       3.0196      2.00000
    249       4.7814      0.00000
    250       4.8829      0.00000
    251       5.0275      0.00000
    252       5.0991      0.00000
    253       5.1799      0.00000
    254       5.3448      0.00000
```

The mean potential at the atoms differs from the perfect cell's so that −0.147 eV is added to each, and the perfect cell's highest filled level, 1.916 eV, is taken away. The shares are from VASP's projections on the atoms.

| Band | Level (eV) | Filling | Atoms spanned | Largest shares |
|---|---|---|---|---|
| 246 | 0.19 | 1.00 | 9.4 | O1 20%, O19 17%, Pb54 11% |
| 247 | 0.36 | 1.00 | 10.6 | O19 17%, Pb49 17%, O1 12% |
| 248 | 0.96 | 1.00 | 7 | O18 27%, Hg42 19%, O1 15% |
| 249 | 2.72 | 0.00 | 25.2 | Hg44 9%, O9 7%, Hg46 6% |

VASP's potentials at the atoms were these, in eV.

```
       1 -74.1581       2 -75.2392       3 -74.6639       4 -74.7753       5 -75.1166
       6 -75.3572       7 -74.5429       8 -74.7933       9 -75.2485      10 -75.2804
      11 -74.5474      12 -74.6897      13 -75.1698      14 -75.3755      15 -74.4998
      16 -74.8806      17 -75.2337      18 -73.7360      19 -74.2747      20 -74.6870
      21 -75.1968      22 -75.3843      23 -74.5780      24 -74.7858      25 -75.4187
      26 -75.2004      27 -74.5528      28 -74.7825      29 -40.4671      30 -40.5927
      31 -40.6360      32 -40.4259      33 -40.6400      34 -40.6026      35 -40.4942
      36 -40.3142      37 -40.4787      38 -40.2267      39 -40.3828      40 -40.2845
      41 -40.3498      42 -44.6916      43 -45.9844      44 -46.1759      45 -46.0033
      46 -46.1455      47 -46.0882      48 -46.0994      49 -99.0671      50 -99.7207
      51 -99.6105      52 -99.6249      53 -99.7421      54 -99.3314      55 -99.7104
      56 -99.6467
```

O18, 6.0 Å away, lies 1.6 V from the far atoms' median. So the alignment leaves out Sr30, Ba37, O18, Sr32 and Ba39.

The point-charge model gives +0.711 eV for the images. Beyond 4.93 Å the 27 remaining far atoms' potentials differ from the model's by −0.179 V, with a scatter of 0.073 V. So E_corr = 0.711 − (−2)(−0.179) = +0.354 eV.

E_defect − E_perfect = −1320.9641 − (−1291.8194) = −29.145 eV.

With the second sampling of k the same atoms gave this.

```
   1 F= -.13210619E+04 E0= -.13210619E+04  d E =-.373034E-21
```

There the difference is −1321.0619 − (−1292.0116) = −29.050 eV. The error bar is √(0.094² + 0.146² + 0.001²), which is rounded to 0.18 eV.

Against the pure elements, with E_F = 0, E_f = −29.145 + (0.354) + (−14.833) − (−55.900) + (−2)(1.495) = 9.29 ± 0.18 eV. It becomes 9.29 + (−4.98) − (−1.51) = 5.81 eV when O-rich and 9.29 + (−4.48) − (−1.01) = 5.81 eV when O-poor.

##### Its transition levels

Its lowest states cross where E_F = (4.10 − (2.03))/2 = 1.04 eV, from +2 to 0 and E_F = (9.29 − (4.10))/2 = 2.59 eV, from 0 to −2.

#### The Pb-on-Hg antisite, on site Hg1

##### Charge +2, started with one Pb oxidised by two

VASP printed this energy after each step of the relaxation, in eV, and then these last iterations.

```
   1 F= -.12986225E+04 E0= -.12986225E+04  d E =-.802429E-04
   1 F= -.13011379E+04 E0= -.13011379E+04  d E =-.130114E+04
   2 F= -.13021854E+04 E0= -.13021854E+04  d E =-.130219E+04
   3 F= -.13025945E+04 E0= -.13025945E+04  d E =-.130259E+04
   4 F= -.13026754E+04 E0= -.13026754E+04  d E =-.130268E+04
   5 F= -.13028964E+04 E0= -.13028964E+04  d E =-.130290E+04
   6 F= -.13029141E+04 E0= -.13029141E+04  d E =-.130291E+04
   7 F= -.13030158E+04 E0= -.13030158E+04  d E =-.130302E+04
   8 F= -.13030207E+04 E0= -.13030207E+04  d E =-.130302E+04
   9 F= -.13030696E+04 E0= -.13030696E+04  d E =-.130307E+04
  10 F= -.13030629E+04 E0= -.13030629E+04  d E =-.130306E+04
  11 F= -.13030977E+04 E0= -.13030977E+04  d E =-.130310E+04
  12 F= -.13030848E+04 E0= -.13030848E+04  d E =-.130308E+04
  13 F= -.13031074E+04 E0= -.13031074E+04  d E =-.130311E+04
  14 F= -.13030936E+04 E0= -.13030936E+04  d E =-.130309E+04
  15 F= -.13031144E+04 E0= -.13031144E+04  d E =-.130311E+04
  16 F= -.13031054E+04 E0= -.13031054E+04  d E =-.130311E+04
  17 F= -.13031178E+04 E0= -.13031178E+04  d E =-.130312E+04
  18 F= -.13031135E+04 E0= -.13031135E+04  d E =-.130311E+04
  19 F= -.13031188E+04 E0= -.13031188E+04  d E =-.130312E+04
   1 F= -.13031179E+04 E0= -.13031179E+04  d E =-.540723E-24

       N       E                     dE             d eps       ncg     rms          rms(c)
...
DAV:   3    -0.130311802168E+04    0.55433E-01   -0.22470E-01   672   0.172E+00    0.673E-01
DAV:   4    -0.130311944068E+04   -0.14190E-02   -0.86806E-02   696   0.931E-01    0.472E-01
DAV:   5    -0.130311811754E+04    0.13231E-02   -0.23141E-02   680   0.431E-01    0.254E-01
DAV:   6    -0.130311808917E+04    0.28370E-04   -0.47614E-03   648   0.201E-01    0.161E-01
DAV:   7    -0.130311787315E+04    0.21602E-03   -0.12935E-03   600   0.123E-01    0.745E-02
DAV:   8    -0.130311788134E+04   -0.81892E-05   -0.95271E-04   552   0.938E-02
   1 F= -.13031179E+04 E0= -.13031179E+04  d E =-.540723E-24

  free  energy   TOTEN  =     -1303.11788134 eV
  energy  without entropy=    -1303.11788134  energy(sigma->0) =    -1303.11788134
```

It has 2 holes more than the nominal charges would give. It started from the atoms of charge 0, with that cation's neighbours drawn in. In 21 steps F fell by 4.50 eV, E0 ended at −1303.1179 eV, and the largest force ended at 0.084 eV/Å. Its electrons are even in number, and this run had no unpaired spins. The relaxation and the second sampling of k took 44 min of wall time on 16 CPU cores.

Its atoms are O 1 to 28, Sr 29 to 35, Ba 36 to 42, Hg 43 to 48 and Pb 49 to 56. These are the relaxed atoms nearest to the defect, and any others that moved far.

| Atom | From the defect (Å) | Offset x, y, z (Å) | Moved (Å) |
|---|---|---|---|
| Pb49 (the defect's) | 0.00 | 0.00 0.00 0.00 | 1.41 |
| O1 | 2.13 | −0.12 −1.26 −1.71 | 0.32 |
| O18 | 2.14 | 0.53 −1.19 1.70 | 0.34 |
| O5 | 2.28 | −0.51 1.64 −1.49 | 1.01 |
| O15 | 2.37 | −2.18 0.26 0.88 | 0.63 |
| O10 | 2.46 | 0.46 1.92 1.47 | 0.70 |
| O8 | 2.47 | 2.34 0.47 −0.65 | 0.41 |
| Hg43 | 3.20 | 0.65 3.10 −0.43 | 0.94 |
| Sr31 | 3.28 | −0.95 0.60 3.08 | 0.15 |
| Pb53 | 3.28 | −3.04 0.46 −1.14 | 0.30 |
| Sr30 | 3.30 | 1.31 0.51 −2.98 | 0.12 |
| Ba38 | 3.47 | 2.72 0.49 2.10 | 0.16 |
| Sr33 | 4.06 | −0.83 −2.99 2.62 | 0.50 |
| Pb50 | 4.29 | 3.97 −1.33 −0.90 | 0.11 |

These pairs are much closer than any of their kind in the perfect crystal: Hg–Hg at 3.22 Å, Pb–Sr at 3.28 Å and Pb–Sr at 3.30 Å.

VASP's levels round the last filled one were these, in eV.

```
 k-point     1 :       0.2300   -0.2300    0.4580
  band No.  band energies     occupation
    240       1.6579      2.00000
    241       1.8207      2.00000
    242       1.8837      2.00000
    243       1.9686      2.00000
    244       2.0366      2.00000
    245       2.1938      2.00000
    246       3.9324      0.00000
    247       4.2533      0.00000
    248       4.8456      0.00000
    249       5.0912      0.00000
    250       5.2293      0.00000
    251       5.3326      0.00000
```

The mean potential at the atoms differs from the perfect cell's so that −0.118 eV is added to each, and the perfect cell's highest filled level, 1.916 eV, is taken away. The shares are from VASP's projections on the atoms.

| Band | Level (eV) | Filling | Atoms spanned | Largest shares |
|---|---|---|---|---|
| 245 | 0.16 | 1.00 | 7.7 | O16 25%, Pb53 18%, O28 15% |
| 246 | 1.90 | 0.00 | 12.5 | Hg43 18%, Pb49 12%, O5 10% |
| 247 | 2.22 | 0.00 | 10.5 | Pb49 21%, O5 11%, Hg43 10% |

VASP's potentials at the atoms were these, in eV.

```
       1 -74.5775       2 -75.2445       3 -74.4504       4 -74.7039       5 -75.4212
       6 -75.3695       7 -74.5898       8 -74.9871       9 -75.1834      10 -74.7766
      11 -74.6045      12 -74.8579      13 -75.0658      14 -75.2316      15 -74.9031
      16 -74.5299      17 -75.1536      18 -74.9159      19 -74.7391      20 -75.8093
      21 -74.9895      22 -75.2586      23 -74.5119      24 -74.6215      25 -75.1251
      26 -75.0443      27 -74.4934      28 -74.7913      29 -40.5558      30 -40.5321
      31 -40.4734      32 -40.3821      33 -40.9527      34 -40.6437      35 -40.4979
      36 -40.4245      37 -40.7035      38 -39.9917      39 -40.4508      40 -40.3440
      41 -40.5727      42 -40.4015      43 -45.5574      44 -45.9072      45 -45.8674
      46 -45.9313      47 -45.6650      48 -45.9657      49 -99.7665      50 -99.5245
      51 -99.8378      52 -99.4875      53 -99.4828      54 -99.8540      55 -99.3707
      56 -99.4250
```

The point-charge model gives +0.711 eV for the images. Beyond 4.93 Å the 29 far atoms' potentials differ from the model's by +0.030 V, with a scatter of 0.223 V. So E_corr = 0.711 − (+2)(0.030) = +0.650 eV.

E_defect − E_perfect = −1303.1179 − (−1291.8194) = −11.299 eV.

With the second sampling of k the same atoms gave this.

```
   1 F= -.13032676E+04 E0= -.13032676E+04  d E =-.542899E-22
```

There the difference is −1303.2676 − (−1292.0116) = −11.256 eV. The error bar is √(0.042² + 0.445² + 0.002²), which is rounded to 0.45 eV.

Against the pure elements, with E_F = 0, E_f = −11.299 + (0.650) + (−49.056) − (−55.900) + (+2)(1.495) = −0.81 ± 0.45 eV. It becomes −0.81 + (0.06) − (−1.51) = 0.75 eV when O-rich and −0.81 + (0.06) − (−1.01) = 0.25 eV when O-poor.

##### Charge 0

VASP printed this energy after each step of the relaxation, in eV, and then these last iterations.

```
   1 F= -.12987406E+04 E0= -.12987406E+04  d E =-.110097E-19
   1 F= -.12987374E+04 E0= -.12987374E+04  d E =-.129874E+04
   2 F= -.12987907E+04 E0= -.12987907E+04  d E =-.129879E+04
   3 F= -.12987732E+04 E0= -.12987732E+04  d E =-.129877E+04
   4 F= -.12988014E+04 E0= -.12988014E+04  d E =-.129880E+04
   5 F= -.12987979E+04 E0= -.12987979E+04  d E =-.129880E+04
   6 F= -.12988040E+04 E0= -.12988040E+04  d E =-.129880E+04
   7 F= -.12988016E+04 E0= -.12988016E+04  d E =-.129880E+04
   8 F= -.12988048E+04 E0= -.12988048E+04  d E =-.129880E+04
   1 F= -.12988046E+04 E0= -.12988046E+04  d E =-.249322E-39

       N       E                     dE             d eps       ncg     rms          rms(c)
...
DAV:   3    -0.129880370040E+04    0.35847E-01   -0.15641E-01   664   0.143E+00    0.436E-01
DAV:   4    -0.129880513816E+04   -0.14378E-02   -0.45368E-02   704   0.634E-01    0.321E-01
DAV:   5    -0.129880472568E+04    0.41248E-03   -0.17730E-02   688   0.351E-01    0.177E-01
DAV:   6    -0.129880462913E+04    0.96548E-04   -0.24533E-03   608   0.160E-01    0.111E-01
DAV:   7    -0.129880454849E+04    0.80640E-04   -0.13007E-03   432   0.131E-01    0.478E-02
DAV:   8    -0.129880456588E+04   -0.17382E-04   -0.36225E-04   360   0.585E-02
   1 F= -.12988046E+04 E0= -.12988046E+04  d E =-.249322E-39

  free  energy   TOTEN  =     -1298.80456588 eV
  energy  without entropy=    -1298.80456588  energy(sigma->0) =    -1298.80456588
```

At this charge every ion could keep its nominal one. It started from PET-MAD's structure, slightly shaken. In 10 steps F fell by 0.06 eV, E0 ended at −1298.8046 eV, and the largest force ended at 0.050 eV/Å. Its electrons are even in number, and this run had no unpaired spins. The relaxation and the second sampling of k took 15 min of wall time on 16 CPU cores.

Its atoms are O 1 to 28, Sr 29 to 35, Ba 36 to 42, Hg 43 to 48 and Pb 49 to 56. These are the relaxed atoms nearest to the defect, and any others that moved far.

| Atom | From the defect (Å) | Offset x, y, z (Å) | Moved (Å) |
|---|---|---|---|
| Pb49 (the defect's) | 0.00 | 0.00 0.00 0.00 | 0.87 |
| O1 | 2.16 | −0.12 −0.94 −1.94 | 0.11 |
| O18 | 2.24 | 0.51 −0.97 1.96 | 0.16 |
| O8 | 2.48 | 2.26 0.86 −0.56 | 0.44 |
| Hg43 | 3.13 | 0.10 3.13 0.05 | 0.18 |
| O15 | 3.27 | −2.81 1.03 1.30 | 0.06 |
| Sr30 | 3.32 | 1.20 1.05 −2.91 | 0.12 |
| Pb53 | 3.35 | −3.07 1.06 −0.83 | 0.13 |
| Sr31 | 3.42 | −1.09 1.08 3.06 | 0.04 |
| Ba38 | 3.51 | 2.54 1.02 2.19 | 0.16 |
| O5 | 3.58 | −0.14 3.00 −1.95 | 0.08 |
| O10 | 3.69 | 0.43 3.03 2.06 | 0.09 |
| O4 | 3.99 | 2.75 −2.79 −0.77 | 0.13 |
| Pb50 | 4.05 | 3.89 −0.82 −0.79 | 0.10 |

VASP's levels round the last filled one were these, in eV.

```
 k-point     1 :       0.2300   -0.2300    0.4580
  band No.  band energies     occupation
    241       1.8497      2.00000
    242       1.9086      2.00000
    243       1.9411      2.00000
    244       1.9672      2.00000
    245       2.0181      2.00000
    246       2.4841      2.00000
    247       4.7820      0.00000
    248       4.8993      0.00000
    249       5.1130      0.00000
    250       5.1554      0.00000
    251       5.2728      0.00000
    252       5.3963      0.00000
```

The mean potential at the atoms differs from the perfect cell's so that −0.161 eV is added to each, and the perfect cell's highest filled level, 1.916 eV, is taken away. The shares are from VASP's projections on the atoms.

| Band | Level (eV) | Filling | Atoms spanned | Largest shares |
|---|---|---|---|---|
| 246 | 0.41 | 1.00 | 6.5 | O18 26%, O1 20%, Pb49 19% |
| 247 | 2.71 | 0.00 | 27.2 | Pb51 8%, Hg47 6%, Hg44 6% |

E_defect − E_perfect = −1298.8046 − (−1291.8194) = −6.985 eV.

With the second sampling of k the same atoms gave this.

```
   1 F= -.12989636E+04 E0= -.12989636E+04  d E =-.373443E-22
```

There the difference is −1298.9636 − (−1292.0116) = −6.952 eV. The error bar is √(0.033² + 0.001²), which is rounded to 0.04 eV.

Against the pure elements, with E_F = 0, E_f = −6.985 + (−49.056) − (−55.900) = −0.14 ± 0.04 eV. It becomes −0.14 + (0.06) − (−1.51) = 1.43 eV when O-rich and −0.14 + (0.06) − (−1.01) = 0.92 eV when O-poor.

##### Charge −1

VASP printed this energy after each step of the relaxation, in eV, and then these last iterations.

```
   1 F= -.12935802E+04 E0= -.12935802E+04  d E =-.205897E-15  mag=     1.0000
   1 F= -.12942386E+04 E0= -.12942386E+04  d E =-.129424E+04  mag=     1.0000
   2 F= -.12942305E+04 E0= -.12942305E+04  d E =-.129423E+04  mag=     1.0000
   3 F= -.12943504E+04 E0= -.12943504E+04  d E =-.129435E+04  mag=     1.0000
   4 F= -.12943591E+04 E0= -.12943591E+04  d E =-.129436E+04  mag=     1.0000
   5 F= -.12944094E+04 E0= -.12944094E+04  d E =-.129441E+04  mag=     1.0000
   6 F= -.12944180E+04 E0= -.12944180E+04  d E =-.129442E+04  mag=     1.0000
   7 F= -.12944478E+04 E0= -.12944478E+04  d E =-.129445E+04  mag=     1.0000
   8 F= -.12944603E+04 E0= -.12944603E+04  d E =-.129446E+04  mag=     1.0000
   9 F= -.12944725E+04 E0= -.12944725E+04  d E =-.129447E+04  mag=     1.0000
  10 F= -.12944720E+04 E0= -.12944720E+04  d E =-.129447E+04  mag=     1.0000
  11 F= -.12944773E+04 E0= -.12944773E+04  d E =-.129448E+04  mag=     1.0000
  12 F= -.12944764E+04 E0= -.12944764E+04  d E =-.129448E+04  mag=     1.0000
  13 F= -.12944788E+04 E0= -.12944788E+04  d E =-.129448E+04  mag=     1.0000
  14 F= -.12944780E+04 E0= -.12944780E+04  d E =-.129448E+04  mag=     1.0000
  15 F= -.12944793E+04 E0= -.12944793E+04  d E =-.129448E+04  mag=     1.0000
   1 F= -.12944785E+04 E0= -.12944785E+04  d E =-.706549E-36  mag=     1.0000

       N       E                     dE             d eps       ncg     rms          rms(c)
...
DAV:   3    -0.129447945609E+04    0.40041E-01   -0.13126E-01  1344   0.151E+00    0.514E-01
DAV:   4    -0.129447982423E+04   -0.36815E-03   -0.69312E-02  1448   0.843E-01    0.387E-01
DAV:   5    -0.129447879317E+04    0.10311E-02   -0.17901E-02  1416   0.382E-01    0.205E-01
DAV:   6    -0.129447863451E+04    0.15866E-03   -0.29465E-03  1152   0.163E-01    0.121E-01
DAV:   7    -0.129447850909E+04    0.12542E-03   -0.81289E-04  1000   0.113E-01    0.605E-02
DAV:   8    -0.129447851248E+04   -0.33842E-05   -0.62933E-04   896   0.812E-02
   1 F= -.12944785E+04 E0= -.12944785E+04  d E =-.706549E-36  mag=     1.0000

  free  energy   TOTEN  =     -1294.47851248 eV
  energy  without entropy=    -1294.47851248  energy(sigma->0) =    -1294.47851248
```

It has 1 electron more than the nominal charges would give. It started from the perfect crystal's positions, with the bonds round one or two ions bent to hold the extra charge, slightly shaken. In 17 steps F fell by 0.90 eV, E0 ended at −1294.4785 eV, and the largest force ended at 0.080 eV/Å. The cell's moment is 1.00 μB. The relaxation and the second sampling of k took 29 min of wall time on 16 CPU cores.

Its atoms are O 1 to 28, Sr 29 to 35, Ba 36 to 42, Hg 43 to 48 and Pb 49 to 56. These are the relaxed atoms nearest to the defect, and any others that moved far or hold much spin, with the moments that VASP found in their spheres.

| Atom | From the defect (Å) | Offset x, y, z (Å) | Moved (Å) | Moment (μB) |
|---|---|---|---|---|
| Pb49 (the defect's) | 0.00 | 0.00 0.00 0.00 | 0.68 | 0.19 |
| O1 | 2.21 | 0.51 −0.36 −2.12 | 0.22 | 0.04 |
| O18 | 2.31 | 1.08 −0.40 2.00 | 0.16 | 0.03 |
| O15 | 3.09 | −2.35 1.58 1.24 | 0.13 | 0.01 |
| Pb53 | 3.20 | −2.61 1.60 −0.89 | 0.21 | 0.00 |
| Sr31 | 3.41 | −0.55 1.59 2.97 | 0.03 | 0.00 |
| Hg43 | 3.42 | 0.58 3.37 −0.03 | 0.10 | 0.04 |
| Pb55 | 3.43 | −2.47 −2.21 −0.88 | 0.08 | 0.02 |
| O23 | 3.49 | −2.33 −2.27 1.24 | 0.12 | 0.04 |
| Sr30 | 3.72 | 1.75 1.56 −2.88 | 0.04 | 0.00 |
| Sr33 | 3.73 | −0.54 −2.23 2.94 | 0.02 | 0.00 |
| O8 | 3.82 | 3.34 1.60 −0.92 | 0.22 | 0.01 |
| Ba38 | 3.90 | 3.07 1.55 1.84 | 0.10 | 0.00 |
| O16 | 3.97 | −3.88 −0.33 −0.77 | 0.15 | 0.01 |

These pairs are much closer than any of their kind in the perfect crystal: Pb–Pb at 3.20 Å.

VASP's levels round the last filled one were these, in eV.

```
 spin component 1
 k-point     1 :       0.2300   -0.2300    0.4580
  band No.  band energies     occupation
    242       1.9213      1.00000
    243       1.9380      1.00000
    244       1.9693      1.00000
    245       2.0118      1.00000
    246       2.4397      1.00000
    247       3.8456      1.00000
    248       4.7489      0.00000
    249       4.9567      0.00000
    250       5.1201      0.00000
    251       5.2116      0.00000
    252       5.3001      0.00000
    253       5.3947      0.00000
 spin component 2
 k-point     1 :       0.2300   -0.2300    0.4580
  band No.  band energies     occupation
    241       1.8503      1.00000
    242       1.9295      1.00000
    243       1.9540      1.00000
    244       1.9796      1.00000
    245       2.0248      1.00000
    246       2.5338      1.00000
    247       4.5787      0.00000
    248       4.7808      0.00000
    249       4.9879      0.00000
    250       5.1370      0.00000
    251       5.2540      0.00000
    252       5.3244      0.00000
```

The mean potential at the atoms differs from the perfect cell's so that −0.171 eV is added to each, and the perfect cell's highest filled level, 1.916 eV, is taken away. The shares are from VASP's projections on the atoms.

| Spin | Band | Level (eV) | Filling | Atoms spanned | Largest shares |
|---|---|---|---|---|---|
| up | 246 | 0.35 | 1.00 | 6.3 | O18 29%, O1 22%, Pb49 14% |
| up | 247 | 1.76 | 1.00 | 6.9 | Pb49 33%, Hg43 10%, O1 8% |
| up | 248 | 2.66 | 0.00 | 30.2 | Hg44 7%, O9 5%, Pb53 5% |
| down | 246 | 0.45 | 1.00 | 5.9 | O18 29%, O1 23%, Pb49 16% |
| down | 247 | 2.49 | 0.00 | 9.9 | Pb49 26%, Hg43 11%, O5 7% |
| down | 248 | 2.69 | 0.00 | 29.1 | Hg44 7%, O9 5%, Hg47 5% |

VASP's potentials at the atoms were these, in eV.

```
       1 -74.0545       2 -75.2048       3 -74.5996       4 -74.7363       5 -74.9265
       6 -75.2665       7 -74.5242       8 -74.6996       9 -75.1953      10 -75.1237
      11 -74.4658      12 -74.7343      13 -75.0939      14 -75.3455      15 -74.5102
      16 -74.8011      17 -75.1659      18 -74.2100      19 -74.3576      20 -74.6937
      21 -75.1166      22 -75.3274      23 -74.4858      24 -74.7001      25 -75.1467
      26 -75.2723      27 -74.5243      28 -74.8726      29 -40.3106      30 -40.2946
      31 -40.6856      32 -40.5400      33 -40.4645      34 -40.5394      35 -40.5723
      36 -40.3207      37 -40.3517      38 -40.3835      39 -40.3632      40 -40.3137
      41 -40.3625      42 -40.2919      43 -45.7519      44 -46.0607      45 -45.9224
      46 -46.0265      47 -45.9884      48 -45.9854      49 -99.3679      50 -99.6137
      51 -99.5504      52 -99.5410      53 -99.7116      54 -99.4846      55 -99.6296
      56 -99.6013
```

The point-charge model gives +0.178 eV for the images. Beyond 4.93 Å the 29 far atoms' potentials differ from the model's by −0.185 V, with a scatter of 0.057 V. So E_corr = 0.178 − (−1)(−0.185) = −0.008 eV.

E_defect − E_perfect = −1294.4785 − (−1291.8194) = −2.659 eV.

With the second sampling of k the same atoms gave this.

```
   1 F= -.12946401E+04 E0= -.12946401E+04  d E =-.134983E-18  mag=     1.0000
```

There the difference is −1294.6401 − (−1292.0116) = −2.629 eV. The error bar is √(0.031² + 0.057² + 0.002²), which is rounded to 0.07 eV.

Against the pure elements, with E_F = 0, E_f = −2.659 + (−0.008) + (−49.056) − (−55.900) + (−1)(1.495) = 2.68 ± 0.07 eV. It becomes 2.68 + (0.06) − (−1.51) = 4.25 eV when O-rich and 2.68 + (0.06) − (−1.01) = 3.75 eV when O-poor.

##### Charge −2

VASP printed this energy after each step of the relaxation, in eV, and then these last iterations.

```
   1 F= -.12877879E+04 E0= -.12877792E+04  d E =-.174003E-01
   1 F= -.12897182E+04 E0= -.12897182E+04  d E =-.128972E+04
   2 F= -.12897459E+04 E0= -.12897459E+04  d E =-.128975E+04
   3 F= -.12900880E+04 E0= -.12900880E+04  d E =-.129009E+04
   4 F= -.12900882E+04 E0= -.12900882E+04  d E =-.129009E+04
   5 F= -.12901821E+04 E0= -.12901821E+04  d E =-.129018E+04
   6 F= -.12902195E+04 E0= -.12902195E+04  d E =-.129022E+04
   7 F= -.12903390E+04 E0= -.12903390E+04  d E =-.129034E+04
   8 F= -.12902900E+04 E0= -.12902900E+04  d E =-.129029E+04
   9 F= -.12904856E+04 E0= -.12904856E+04  d E =-.129049E+04
  10 F= -.12905177E+04 E0= -.12905177E+04  d E =-.129052E+04
  11 F= -.12906183E+04 E0= -.12906183E+04  d E =-.129062E+04
  12 F= -.12906137E+04 E0= -.12906137E+04  d E =-.129061E+04
  13 F= -.12906596E+04 E0= -.12906596E+04  d E =-.129066E+04
  14 F= -.12906590E+04 E0= -.12906590E+04  d E =-.129066E+04
  15 F= -.12906826E+04 E0= -.12906826E+04  d E =-.129068E+04
  16 F= -.12906807E+04 E0= -.12906807E+04  d E =-.129068E+04
  17 F= -.12906971E+04 E0= -.12906971E+04  d E =-.129070E+04
  18 F= -.12906969E+04 E0= -.12906969E+04  d E =-.129070E+04
  19 F= -.12907053E+04 E0= -.12907053E+04  d E =-.129071E+04
  20 F= -.12907045E+04 E0= -.12907045E+04  d E =-.129070E+04
  21 F= -.12907091E+04 E0= -.12907091E+04  d E =-.129071E+04
  22 F= -.12907087E+04 E0= -.12907087E+04  d E =-.129071E+04
  23 F= -.12907117E+04 E0= -.12907117E+04  d E =-.129071E+04
   1 F= -.12907117E+04 E0= -.12907117E+04  d E =-.854230E-28

       N       E                     dE             d eps       ncg     rms          rms(c)
...
DAV:   3    -0.129070514460E+04    0.90446E-01   -0.36628E-01   608   0.203E+00    0.676E-01
DAV:   4    -0.129071296800E+04   -0.78234E-02   -0.11617E-01   680   0.906E-01    0.516E-01
DAV:   5    -0.129071172501E+04    0.12430E-02   -0.30857E-02   696   0.518E-01    0.263E-01
DAV:   6    -0.129071191965E+04   -0.19465E-03   -0.53107E-03   608   0.204E-01    0.180E-01
DAV:   7    -0.129071169224E+04    0.22742E-03   -0.16213E-03   536   0.120E-01    0.704E-02
DAV:   8    -0.129071173244E+04   -0.40207E-04   -0.91697E-04   512   0.804E-02
   1 F= -.12907117E+04 E0= -.12907117E+04  d E =-.854230E-28

  free  energy   TOTEN  =     -1290.71173244 eV
  energy  without entropy=    -1290.71173244  energy(sigma->0) =    -1290.71173244
```

It has 2 electrons more than the nominal charges would give. It started from the perfect crystal's positions, slightly shaken. In 25 steps F fell by 2.92 eV, E0 ended at −1290.7117 eV, and the largest force ended at 0.058 eV/Å. Its electrons are even in number, and this run had no unpaired spins. The relaxation and the second sampling of k took 33 min of wall time on 16 CPU cores.

Its atoms are O 1 to 28, Sr 29 to 35, Ba 36 to 42, Hg 43 to 48 and Pb 49 to 56. These are the relaxed atoms nearest to the defect, and any others that moved far.

| Atom | From the defect (Å) | Offset x, y, z (Å) | Moved (Å) |
|---|---|---|---|
| Pb49 (the defect's) | 0.00 | 0.00 0.00 0.00 | 0.70 |
| O1 | 2.22 | 0.63 −0.11 −2.12 | 0.21 |
| O18 | 2.26 | 1.24 −0.15 1.88 | 0.21 |
| Hg43 | 2.92 | 0.47 2.88 −0.12 | 0.87 |
| O15 | 3.19 | −2.36 1.78 1.20 | 0.24 |
| O23 | 3.21 | −2.22 −2.03 1.13 | 0.09 |
| Pb53 | 3.27 | −2.56 1.80 −0.93 | 0.25 |
| Pb55 | 3.37 | −2.49 −2.05 −0.99 | 0.18 |
| Sr31 | 3.47 | −0.43 1.91 2.86 | 0.10 |
| Sr33 | 3.57 | −0.46 −2.00 2.92 | 0.05 |
| Sr30 | 3.91 | 1.80 1.85 −2.93 | 0.05 |
| Hg48 | 3.92 | 0.64 −3.87 −0.15 | 0.06 |
| O16 | 3.95 | −3.87 −0.15 −0.81 | 0.24 |
| Sr29 | 4.01 | 1.83 −1.98 −2.96 | 0.03 |
| O8 | 4.11 | 3.51 1.85 −1.06 | 0.32 |
| O10 | 4.56 | 1.18 3.82 2.19 | 0.37 |

These pairs are much closer than any of their kind in the perfect crystal: Pb–Hg at 2.92 Å.

VASP's levels round the last filled one were these, in eV.

```
 k-point     1 :       0.2300   -0.2300    0.4580
  band No.  band energies     occupation
    242       1.9260      2.00000
    243       1.9738      2.00000
    244       2.0316      2.00000
    245       2.2149      2.00000
    246       2.4118      2.00000
    247       3.2650      2.00000
    248       4.7387      0.00000
    249       4.8883      0.00000
    250       5.0957      0.00000
    251       5.1221      0.00000
    252       5.2858      0.00000
    253       5.3084      0.00000
```

The mean potential at the atoms differs from the perfect cell's so that −0.202 eV is added to each, and the perfect cell's highest filled level, 1.916 eV, is taken away. The shares are from VASP's projections on the atoms.

| Band | Level (eV) | Filling | Atoms spanned | Largest shares |
|---|---|---|---|---|
| 246 | 0.29 | 1.00 | 8.3 | O18 23%, O1 20%, Pb49 13% |
| 247 | 1.15 | 1.00 | 7.5 | Hg43 21%, O5 19%, O10 19% |
| 248 | 2.62 | 0.00 | 28.7 | Hg44 8%, O9 6%, Pb50 5% |

VASP's potentials at the atoms were these, in eV.

```
       1 -74.0893       2 -75.2540       3 -74.6537       4 -74.7362       5 -73.7708
       6 -75.3399       7 -74.6153       8 -74.7256       9 -75.2239      10 -73.7148
      11 -74.2416      12 -74.7505      13 -75.1409      14 -75.3892      15 -74.5536
      16 -74.8609      17 -75.2033      18 -74.3193      19 -74.3769      20 -74.7193
      21 -75.1227      22 -75.4004      23 -74.4600      24 -74.8028      25 -75.2185
      26 -75.2993      27 -74.6005      28 -74.9690      29 -40.3800      30 -40.3123
      31 -40.6660      32 -40.6361      33 -40.3111      34 -40.4168      35 -40.6723
      36 -40.3771      37 -40.4131      38 -40.3634      39 -40.4275      40 -40.3655
      41 -40.3262      42 -40.1420      43 -44.8042      44 -46.1112      45 -46.0104
      46 -46.1361      47 -46.0001      48 -46.1050      49 -99.5258      50 -99.6808
      51 -99.6564      52 -99.4924      53 -99.8277      54 -99.5250      55 -99.7134
      56 -99.6778
```

O10, 4.6 Å away, lies 1.5 V from the far atoms' median. So the alignment leaves out Pb52, Sr34 and Ba41.

The point-charge model gives +0.711 eV for the images. Beyond 4.93 Å the 27 remaining far atoms' potentials differ from the model's by −0.205 V, with a scatter of 0.102 V. So E_corr = 0.711 − (−2)(−0.205) = +0.300 eV.

E_defect − E_perfect = −1290.7117 − (−1291.8194) = 1.108 eV.

With the second sampling of k the same atoms gave this.

```
   1 F= -.12908550E+04 E0= -.12908550E+04  d E =-.131956E-47
```

There the difference is −1290.8550 − (−1292.0116) = 1.157 eV. The error bar is √(0.049² + 0.203² + 0.002²), which is rounded to 0.21 eV.

Against the pure elements, with E_F = 0, E_f = 1.108 + (0.300) + (−49.056) − (−55.900) + (−2)(1.495) = 5.26 ± 0.21 eV. It becomes 5.26 + (0.06) − (−1.51) = 6.83 eV when O-rich and 5.26 + (0.06) − (−1.01) = 6.33 eV when O-poor.

##### Its transition levels

Its lowest states cross where E_F = (−0.14 − (−0.81))/2 = 0.34 eV, from +2 to 0 and E_F = (5.26 − (−0.14))/2 = 2.70 eV, from 0 to −2.

#### The O vacancy, on site O1

##### Charge +2

VASP printed this energy after each step of the relaxation, in eV, and then these last iterations.

```
   1 F= -.12874828E+04 E0= -.12874828E+04  d E =-.546695E-07
   1 F= -.12879427E+04 E0= -.12879427E+04  d E =-.128794E+04
   2 F= -.12880400E+04 E0= -.12880400E+04  d E =-.128804E+04
   3 F= -.12881456E+04 E0= -.12881456E+04  d E =-.128815E+04
   4 F= -.12881774E+04 E0= -.12881774E+04  d E =-.128818E+04
   5 F= -.12882401E+04 E0= -.12882401E+04  d E =-.128824E+04
   6 F= -.12882506E+04 E0= -.12882506E+04  d E =-.128825E+04
   7 F= -.12882797E+04 E0= -.12882797E+04  d E =-.128828E+04
   8 F= -.12882936E+04 E0= -.12882936E+04  d E =-.128829E+04
   9 F= -.12883167E+04 E0= -.12883167E+04  d E =-.128832E+04
  10 F= -.12883147E+04 E0= -.12883147E+04  d E =-.128831E+04
  11 F= -.12883188E+04 E0= -.12883188E+04  d E =-.128832E+04
  12 F= -.12883140E+04 E0= -.12883140E+04  d E =-.128831E+04
  13 F= -.12883272E+04 E0= -.12883272E+04  d E =-.128833E+04
  14 F= -.12883247E+04 E0= -.12883247E+04  d E =-.128832E+04
  15 F= -.12883310E+04 E0= -.12883310E+04  d E =-.128833E+04
  16 F= -.12883298E+04 E0= -.12883298E+04  d E =-.128833E+04
  17 F= -.12883316E+04 E0= -.12883316E+04  d E =-.128833E+04
  18 F= -.12883307E+04 E0= -.12883307E+04  d E =-.128833E+04
   1 F= -.12883317E+04 E0= -.12883317E+04  d E =-.547574E-34

       N       E                     dE             d eps       ncg     rms          rms(c)
...
DAV:   2    -0.128835600038E+04    0.62693E-01   -0.24491E-01   544   0.155E+00    0.886E-01
DAV:   3    -0.128833308294E+04    0.22917E-01   -0.86391E-02   624   0.100E+00    0.396E-01
DAV:   4    -0.128833247934E+04    0.60360E-03   -0.32102E-02   680   0.547E-01    0.273E-01
DAV:   5    -0.128833197131E+04    0.50803E-03   -0.73944E-03   704   0.236E-01    0.140E-01
DAV:   6    -0.128833180065E+04    0.17066E-03   -0.16147E-03   616   0.129E-01    0.922E-02
DAV:   7    -0.128833169831E+04    0.10234E-03   -0.31518E-04   352   0.801E-02
   1 F= -.12883317E+04 E0= -.12883317E+04  d E =-.547574E-34

  free  energy   TOTEN  =     -1288.33169831 eV
  energy  without entropy=    -1288.33169831  energy(sigma->0) =    -1288.33169831
```

At this charge every ion could keep its nominal one. It started from the perfect crystal's positions, slightly shaken. In 20 steps F fell by 0.85 eV, E0 ended at −1288.3317 eV, and the largest force ended at 0.024 eV/Å. Its electrons are even in number, and this run had no unpaired spins. The relaxation and the second sampling of k took 22 min of wall time on 16 CPU cores.

Its atoms are O 1 to 27, Sr 28 to 34, Ba 35 to 41, Hg 42 to 48 and Pb 49 to 55. These are the relaxed atoms nearest to the defect, and any others that moved far.

| Atom | From the defect (Å) | Offset x, y, z (Å) | Moved (Å) |
|---|---|---|---|
| Hg42 | 2.11 | −0.30 −0.37 2.06 | 0.69 |
| Sr29 | 2.65 | 1.46 2.02 −0.90 | 0.12 |
| Sr28 | 2.67 | 1.45 −2.05 −0.91 | 0.16 |
| Ba38 | 2.92 | −2.03 0.02 −2.11 | 0.26 |
| O18 | 3.17 | −0.31 −1.84 −2.56 | 0.12 |
| O10 | 3.23 | −0.29 1.88 −2.62 | 0.04 |
| O1 | 3.35 | 2.82 −0.01 −1.81 | 0.12 |
| Pb54 | 3.37 | −2.63 −1.75 1.18 | 0.21 |
| Pb52 | 3.42 | −2.63 1.91 1.07 | 0.10 |
| O7 | 3.58 | 2.79 1.90 1.18 | 0.06 |
| O3 | 3.60 | 2.81 −1.92 1.17 | 0.05 |
| O4 | 3.79 | −0.04 3.79 0.02 | 0.07 |
| O24 | 3.82 | 0.00 −3.82 0.02 | 0.04 |
| O17 | 3.95 | 0.61 −0.04 3.90 | 0.08 |
| O23 | 5.20 | −3.66 −3.58 0.91 | 0.53 |

These pairs are much closer than any of their kind in the perfect crystal: Hg–Pb at 2.85 Å.

VASP's levels round the last filled one were these, in eV.

```
 k-point     1 :       0.2300   -0.2300    0.4580
  band No.  band energies     occupation
    236       1.5601      2.00000
    237       1.6333      2.00000
    238       1.7406      2.00000
    239       1.8129      2.00000
    240       1.8796      2.00000
    241       1.9434      2.00000
    242       2.6782      0.00000
    243       4.6816      0.00000
    244       4.7947      0.00000
    245       4.9502      0.00000
    246       4.9886      0.00000
    247       5.0849      0.00000
```

The mean potential at the atoms differs from the perfect cell's so that +0.059 eV is added to each, and the perfect cell's highest filled level, 1.916 eV, is taken away. The shares are from VASP's projections on the atoms.

| Band | Level (eV) | Filling | Atoms spanned | Largest shares |
|---|---|---|---|---|
| 241 | 0.09 | 1.00 | 11.1 | O7 21%, O19 11%, O3 11% |
| 242 | 0.82 | 0.00 | 7.8 | Hg42 22%, Pb54 17%, O17 15% |

VASP's potentials at the atoms were these, in eV.

```
       1 -75.4870       2 -74.4943       3 -74.7960       4 -75.2669       5 -75.5019
       6 -74.4709       7 -74.7526       8 -75.2660       9 -75.2624      10 -74.8326
      11 -74.9372      12 -75.3239      13 -75.4164      14 -74.7493      15 -75.4286
      16 -75.2361      17 -75.4531      18 -74.6935      19 -74.7864      20 -75.2301
      21 -75.3456      22 -74.9843      23 -75.6220      24 -75.2823      25 -75.5154
      26 -74.6346      27 -75.0172      28 -40.9444      29 -41.0049      30 -40.5852
      31 -40.5734      32 -40.6457      33 -40.5914      34 -40.5493      35 -40.5923
      36 -40.5381      37 -40.3110      38 -40.7113      39 -40.3421      40 -40.3004
      41 -40.7188      42 -46.2517      43 -45.9642      44 -46.1708      45 -46.1689
      46 -46.0401      47 -46.1607      48 -46.1581      49 -99.4763      50 -99.4927
      51 -99.8786      52 -99.7975      53 -99.6428      54-100.3068      55 -99.6340
```

The point-charge model gives +0.711 eV for the images. Beyond 4.93 Å the 30 far atoms' potentials differ from the model's by +0.133 V, with a scatter of 0.165 V. So E_corr = 0.711 − (+2)(0.133) = +0.445 eV.

E_defect − E_perfect = −1288.3317 − (−1291.8194) = 3.488 eV.

With the second sampling of k the same atoms gave this.

```
   1 F= -.12884070E+04 E0= -.12884070E+04  d E =-.541116E-45
```

There the difference is −1288.4070 − (−1292.0116) = 3.605 eV. The error bar is √(0.117² + 0.330² + 0.001²), which is rounded to 0.35 eV.

Against the pure elements, with E_F = 0, E_f = 3.488 + (0.445) + (−5.676) + (+2)(1.495) = 1.25 ± 0.35 eV. It becomes 1.25 + (−1.19) = 0.06 eV when O-rich and 1.25 + (−1.57) = −0.32 eV when O-poor.

##### Charge +1

VASP printed this energy after each step of the relaxation, in eV, and then these last iterations.

```
   1 F= -.12856164E+04 E0= -.12856164E+04  d E =-.152934E-37  mag=     1.0000
   1 F= -.12859406E+04 E0= -.12859406E+04  d E =-.128594E+04  mag=     1.0000
   2 F= -.12860163E+04 E0= -.12860163E+04  d E =-.128602E+04  mag=     1.0000
   3 F= -.12860694E+04 E0= -.12860694E+04  d E =-.128607E+04  mag=     1.0000
   4 F= -.12860802E+04 E0= -.12860802E+04  d E =-.128608E+04  mag=     1.0000
   5 F= -.12861088E+04 E0= -.12861088E+04  d E =-.128611E+04  mag=     1.0000
   6 F= -.12861077E+04 E0= -.12861077E+04  d E =-.128611E+04  mag=     1.0000
   7 F= -.12861154E+04 E0= -.12861154E+04  d E =-.128612E+04  mag=     1.0000
   8 F= -.12861144E+04 E0= -.12861144E+04  d E =-.128611E+04  mag=     1.0000
   9 F= -.12861170E+04 E0= -.12861170E+04  d E =-.128612E+04  mag=     1.0000
  10 F= -.12861165E+04 E0= -.12861165E+04  d E =-.128612E+04  mag=     1.0000
  11 F= -.12861175E+04 E0= -.12861175E+04  d E =-.128612E+04  mag=     1.0000
   1 F= -.12861166E+04 E0= -.12861166E+04  d E =-.248813E-32  mag=     1.0000

       N       E                     dE             d eps       ncg     rms          rms(c)
...
DAV:   4    -0.128611862416E+04   -0.93594E-03   -0.73365E-02  1392   0.838E-01    0.436E-01
DAV:   5    -0.128611699663E+04    0.16275E-02   -0.20000E-02  1400   0.387E-01    0.241E-01
DAV:   6    -0.128611685169E+04    0.14494E-03   -0.41565E-03  1296   0.194E-01    0.170E-01
DAV:   7    -0.128611656131E+04    0.29038E-03   -0.12592E-03  1128   0.145E-01    0.763E-02
DAV:   8    -0.128611659471E+04   -0.33400E-04   -0.12461E-03  1104   0.105E-01    0.636E-02
DAV:   9    -0.128611657566E+04    0.19051E-04   -0.21237E-04   640   0.509E-02
   1 F= -.12861166E+04 E0= -.12861166E+04  d E =-.248813E-32  mag=     1.0000

  free  energy   TOTEN  =     -1286.11657566 eV
  energy  without entropy=    -1286.11657566  energy(sigma->0) =    -1286.11657566
```

It has 1 electron more than the nominal charges would give. It started from the perfect crystal's positions, slightly shaken. In 13 steps F fell by 0.50 eV, E0 ended at −1286.1166 eV, and the largest force ended at 0.067 eV/Å. The cell's moment is 1.00 μB. The relaxation and the second sampling of k took 22 min of wall time on 16 CPU cores.

Its atoms are O 1 to 27, Sr 28 to 34, Ba 35 to 41, Hg 42 to 48 and Pb 49 to 55. These are the relaxed atoms nearest to the defect, and any others that moved far or hold much spin, with the moments that VASP found in their spheres.

| Atom | From the defect (Å) | Offset x, y, z (Å) | Moved (Å) | Moment (μB) |
|---|---|---|---|---|
| Hg42 | 1.87 | 0.09 −0.03 1.87 | 0.22 | 0.14 |
| Sr29 | 2.64 | 1.45 2.02 −0.90 | 0.13 | 0.00 |
| Sr28 | 2.66 | 1.46 −2.02 −0.91 | 0.14 | 0.00 |
| Ba38 | 2.85 | −2.02 −0.01 −2.01 | 0.18 | 0.00 |
| O10 | 3.17 | −0.31 1.84 −2.56 | 0.10 | 0.00 |
| O18 | 3.18 | −0.31 −1.85 −2.57 | 0.10 | 0.02 |
| O1 | 3.36 | 2.81 0.00 −1.84 | 0.09 | 0.00 |
| Pb52 | 3.42 | −2.66 1.85 1.10 | 0.09 | 0.02 |
| Pb54 | 3.45 | −2.67 −1.87 1.12 | 0.09 | 0.03 |
| O7 | 3.59 | 2.81 1.90 1.18 | 0.03 | 0.02 |
| O3 | 3.63 | 2.85 −1.93 1.16 | 0.05 | 0.02 |
| O4 | 3.83 | 0.01 3.83 0.01 | 0.02 | 0.00 |
| O24 | 3.83 | 0.04 −3.83 0.00 | 0.04 | 0.00 |
| O17 | 4.03 | 0.65 −0.01 3.98 | 0.03 | 0.26 |

VASP's levels round the last filled one were these, in eV.

```
 spin component 1
 k-point     1 :       0.2300   -0.2300    0.4580
  band No.  band energies     occupation
    237       1.6381      1.00000
    238       1.6702      1.00000
    239       1.7570      1.00000
    240       1.8096      1.00000
    241       1.8600      1.00000
    242       1.9889      1.00000
    243       4.6422      0.00000
    244       4.7406      0.00000
    245       4.9027      0.00000
    246       4.9893      0.00000
    247       5.0738      0.00000
    248       5.1665      0.00000
 spin component 2
 k-point     1 :       0.2300   -0.2300    0.4580
  band No.  band energies     occupation
    236       1.6518      1.00000
    237       1.6890      1.00000
    238       1.7170      1.00000
    239       1.7907      1.00000
    240       1.8407      1.00000
    241       1.8983      1.00000
    242       2.5326      0.00000
    243       4.6527      0.00000
    244       4.7638      0.00000
    245       4.9440      0.00000
    246       5.0058      0.00000
    247       5.0905      0.00000
```

The mean potential at the atoms differs from the perfect cell's so that +0.036 eV is added to each, and the perfect cell's highest filled level, 1.916 eV, is taken away. The shares are from VASP's projections on the atoms.

| Spin | Band | Level (eV) | Filling | Atoms spanned | Largest shares |
|---|---|---|---|---|---|
| up | 242 | 0.11 | 1.00 | 17.4 | Hg42 11%, O15 10%, O7 8% |
| up | 243 | 2.76 | 0.00 | 30.5 | Hg47 7%, O20 5%, Pb50 5% |
| down | 241 | 0.02 | 1.00 | 15.2 | O7 15%, O19 11%, O3 10% |
| down | 242 | 0.65 | 0.00 | 7 | O17 26%, Hg42 24%, O23 6% |

VASP's potentials at the atoms were these, in eV.

```
       1 -75.4937       2 -74.5802       3 -74.8720       4 -75.2473       5 -75.5630
       6 -74.5991       7 -74.8557       8 -75.2608       9 -75.3425      10 -74.7359
      11 -74.9295      12 -75.2906      13 -75.4300      14 -74.6989      15 -75.0484
      16 -75.2489      17 -75.1333      18 -74.7227      19 -74.8623      20 -75.2916
      21 -75.3919      22 -74.7069      23 -75.0343      24 -75.3457      25 -75.5388
      26 -74.6595      27 -74.9969      28 -41.0185      29 -41.0139      30 -40.5990
      31 -40.6344      32 -40.6098      33 -40.6092      34 -40.6210      35 -40.5503
      36 -40.5541      37 -40.4152      38 -40.7318      39 -40.4375      40 -40.4706
      41 -40.5550      42 -45.6620      43 -46.0325      44 -46.1311      45 -46.1623
      46 -46.0787      47 -46.1775      48 -46.2246      49 -99.5945      50 -99.6349
      51 -99.7623      52 -99.7494      53 -99.7188      54 -99.7685      55 -99.6904
```

The point-charge model gives +0.178 eV for the images. Beyond 4.93 Å the 30 far atoms' potentials differ from the model's by +0.085 V, with a scatter of 0.063 V. So E_corr = 0.178 − (+1)(0.085) = +0.092 eV.

E_defect − E_perfect = −1286.1166 − (−1291.8194) = 5.703 eV.

With the second sampling of k the same atoms gave this.

```
   1 F= -.12862417E+04 E0= -.12862417E+04  d E =-.987470E-12  mag=     1.0000
```

There the difference is −1286.2417 − (−1292.0116) = 5.770 eV. The error bar is √(0.067² + 0.063² + 0.002²), which is rounded to 0.09 eV.

Against the pure elements, with E_F = 0, E_f = 5.703 + (0.092) + (−5.676) + (+1)(1.495) = 1.61 ± 0.09 eV. It becomes 1.61 + (−1.19) = 0.42 eV when O-rich and 1.61 + (−1.57) = 0.05 eV when O-poor.

##### Charge 0

VASP printed this energy after each step of the relaxation, in eV, and then these last iterations.

```
   1 F= -.12836685E+04 E0= -.12836685E+04  d E =-.808231E-19
   1 F= -.12836708E+04 E0= -.12836708E+04  d E =-.128367E+04
   2 F= -.12837212E+04 E0= -.12837212E+04  d E =-.128372E+04
   3 F= -.12837151E+04 E0= -.12837151E+04  d E =-.128372E+04
   4 F= -.12837293E+04 E0= -.12837293E+04  d E =-.128373E+04
   5 F= -.12837276E+04 E0= -.12837276E+04  d E =-.128373E+04
   6 F= -.12837317E+04 E0= -.12837317E+04  d E =-.128373E+04
   7 F= -.12837304E+04 E0= -.12837304E+04  d E =-.128373E+04
   8 F= -.12837322E+04 E0= -.12837322E+04  d E =-.128373E+04
   1 F= -.12837315E+04 E0= -.12837315E+04  d E =-.304532E-15

       N       E                     dE             d eps       ncg     rms          rms(c)
...
DAV:   3    -0.128373134454E+04    0.33051E-01   -0.12186E-01   632   0.139E+00    0.418E-01
DAV:   4    -0.128373228916E+04   -0.94462E-03   -0.47172E-02   720   0.757E-01    0.313E-01
DAV:   5    -0.128373168236E+04    0.60680E-03   -0.11885E-02   704   0.309E-01    0.151E-01
DAV:   6    -0.128373164985E+04    0.32514E-04   -0.21390E-03   584   0.139E-01    0.973E-02
DAV:   7    -0.128373153973E+04    0.11012E-03   -0.49684E-04   432   0.915E-02    0.432E-02
DAV:   8    -0.128373154749E+04   -0.77671E-05   -0.55018E-04   432   0.785E-02
   1 F= -.12837315E+04 E0= -.12837315E+04  d E =-.304532E-15

  free  energy   TOTEN  =     -1283.73154749 eV
  energy  without entropy=    -1283.73154749  energy(sigma->0) =    -1283.73154749
```

It has 2 electrons more than the nominal charges would give. It started from PET-MAD's structure, slightly shaken. In 10 steps F fell by 0.06 eV, E0 ended at −1283.7315 eV, and the largest force ended at 0.042 eV/Å. Its electrons are even in number, and this run had no unpaired spins. The relaxation and the second sampling of k took 9 min of wall time on 16 CPU cores.

Its atoms are O 1 to 27, Sr 28 to 34, Ba 35 to 41, Hg 42 to 48 and Pb 49 to 55. These are the relaxed atoms nearest to the defect, and any others that moved far.

| Atom | From the defect (Å) | Offset x, y, z (Å) | Moved (Å) |
|---|---|---|---|
| Hg42 | 1.74 | 0.17 −0.03 1.73 | 0.27 |
| Sr29 | 2.61 | 1.44 1.99 −0.87 | 0.11 |
| Sr28 | 2.62 | 1.45 −2.00 −0.89 | 0.12 |
| Ba38 | 2.78 | −2.00 −0.02 −1.93 | 0.12 |
| O10 | 3.15 | −0.32 1.83 −2.54 | 0.12 |
| O18 | 3.15 | −0.32 −1.85 −2.54 | 0.13 |
| O1 | 3.37 | 2.81 −0.01 −1.86 | 0.07 |
| Pb52 | 3.48 | −2.71 1.88 1.11 | 0.05 |
| Pb54 | 3.51 | −2.72 −1.91 1.11 | 0.03 |
| O7 | 3.67 | 2.91 1.94 1.14 | 0.11 |
| O3 | 3.68 | 2.92 −1.94 1.14 | 0.12 |
| O24 | 3.83 | 0.03 −3.83 −0.01 | 0.04 |
| O4 | 3.84 | 0.05 3.84 −0.01 | 0.06 |
| O17 | 4.08 | 0.68 0.01 4.02 | 0.09 |

VASP's levels round the last filled one were these, in eV.

```
 k-point     1 :       0.2300   -0.2300    0.4580
  band No.  band energies     occupation
    237       1.6891      2.00000
    238       1.7026      2.00000
    239       1.7754      2.00000
    240       1.8102      2.00000
    241       1.8672      2.00000
    242       2.2704      2.00000
    243       4.5922      0.00000
    244       4.7112      0.00000
    245       4.8873      0.00000
    246       4.9628      0.00000
    247       5.0492      0.00000
    248       5.1403      0.00000
```

The mean potential at the atoms differs from the perfect cell's so that +0.022 eV is added to each, and the perfect cell's highest filled level, 1.916 eV, is taken away. The shares are from VASP's projections on the atoms.

| Band | Level (eV) | Filling | Atoms spanned | Largest shares |
|---|---|---|---|---|
| 242 | 0.38 | 1.00 | 7.1 | O17 30%, Hg42 19%, O27 5% |
| 243 | 2.70 | 0.00 | 30.2 | Hg47 7%, Pb49 6%, O20 5% |

E_defect − E_perfect = −1283.7315 − (−1291.8194) = 8.088 eV.

With the second sampling of k the same atoms gave this.

```
   1 F= -.12838524E+04 E0= -.12838524E+04  d E =-.587911E-47
```

There the difference is −1283.8524 − (−1292.0116) = 8.159 eV. The error bar is √(0.071² + 0.002²), which is rounded to 0.07 eV.

Against the pure elements, with E_F = 0, E_f = 8.088 + (−5.676) = 2.41 ± 0.07 eV. It becomes 2.41 + (−1.19) = 1.22 eV when O-rich and 2.41 + (−1.57) = 0.85 eV when O-poor.

##### Its transition levels

Its lowest states cross where E_F = (1.61 − (1.25))/1 = 0.37 eV, from +2 to +1 and E_F = (2.41 − (1.61))/1 = 0.80 eV, from +1 to 0.

#### The O interstitial, from void 2

##### Charge 0, started with one Pb oxidised by two

VASP printed this energy after each step of the relaxation, in eV, and then these last iterations.

```
   1 F= -.12938311E+04 E0= -.12938311E+04  d E =-.221235E-18
   1 F= -.12956170E+04 E0= -.12956170E+04  d E =-.129562E+04
   2 F= -.12963637E+04 E0= -.12963637E+04  d E =-.129636E+04
   3 F= -.12964865E+04 E0= -.12964865E+04  d E =-.129649E+04
   4 F= -.12968981E+04 E0= -.12968981E+04  d E =-.129690E+04
   5 F= -.12970540E+04 E0= -.12970540E+04  d E =-.129705E+04
   6 F= -.12973262E+04 E0= -.12973262E+04  d E =-.129733E+04
   7 F= -.12973441E+04 E0= -.12973441E+04  d E =-.129734E+04
   8 F= -.12975100E+04 E0= -.12975100E+04  d E =-.129751E+04
   9 F= -.12975212E+04 E0= -.12975212E+04  d E =-.129752E+04
  10 F= -.12975486E+04 E0= -.12975486E+04  d E =-.129755E+04
  11 F= -.12975476E+04 E0= -.12975476E+04  d E =-.129755E+04
  12 F= -.12975581E+04 E0= -.12975581E+04  d E =-.129756E+04
  13 F= -.12975568E+04 E0= -.12975568E+04  d E =-.129756E+04
  14 F= -.12975599E+04 E0= -.12975599E+04  d E =-.129756E+04
  15 F= -.12975598E+04 E0= -.12975598E+04  d E =-.129756E+04
  16 F= -.12975605E+04 E0= -.12975605E+04  d E =-.129756E+04
   1 F= -.12975603E+04 E0= -.12975603E+04  d E =-.204252E-13

       N       E                     dE             d eps       ncg     rms          rms(c)
...
DAV:   2    -0.129758724212E+04    0.45540E-01   -0.24441E-01   584   0.149E+00    0.833E-01
DAV:   3    -0.129756217207E+04    0.25070E-01   -0.70520E-02   656   0.121E+00    0.347E-01
DAV:   4    -0.129756133765E+04    0.83443E-03   -0.44125E-02   712   0.788E-01    0.296E-01
DAV:   5    -0.129756066764E+04    0.67000E-03   -0.10087E-02   776   0.282E-01    0.152E-01
DAV:   6    -0.129756041203E+04    0.25562E-03   -0.25787E-03   528   0.154E-01    0.911E-02
DAV:   7    -0.129756032552E+04    0.86505E-04   -0.61805E-04   448   0.101E-01
   1 F= -.12975603E+04 E0= -.12975603E+04  d E =-.204252E-13

  free  energy   TOTEN  =     -1297.56032552 eV
  energy  without entropy=    -1297.56032552  energy(sigma->0) =    -1297.56032552
```

It has 2 holes more than the nominal charges would give. It started from the atoms of charge −1, with that cation's neighbours drawn in. In 18 steps F fell by 3.73 eV, E0 ended at −1297.5603 eV, and the largest force ended at 0.039 eV/Å. Its electrons are even in number, and this run had no unpaired spins. The relaxation and the second sampling of k took 21 min of wall time on 16 CPU cores.

Its atoms are O 1 to 29, Sr 30 to 36, Ba 37 to 43, Hg 44 to 50 and Pb 51 to 57. These are the relaxed atoms nearest to the defect, and any others that moved far.

| Atom | From the defect (Å) | Offset x, y, z (Å) | Moved (Å) |
|---|---|---|---|
| O29 (the defect's) | 0.00 | 0.00 0.00 0.00 |  |
| Pb51 | 1.99 | −1.54 0.00 1.27 | 0.43 |
| Ba38 | 2.65 | −0.22 1.85 −1.89 | 0.11 |
| Ba37 | 2.66 | −0.22 −1.86 −1.88 | 0.09 |
| O17 | 2.75 | 1.77 −2.11 −0.05 | 0.30 |
| O9 | 2.77 | 1.76 2.14 −0.06 | 0.28 |
| Sr32 | 2.96 | 2.85 0.02 −0.81 | 0.14 |
| O15 | 3.11 | 1.42 0.00 −2.76 | 0.17 |
| O2 | 3.12 | −2.48 0.00 −1.89 | 0.06 |
| Hg48 | 3.29 | 1.88 −1.91 1.92 | 0.06 |
| Hg46 | 3.34 | 1.88 1.99 1.91 | 0.09 |
| O4 | 3.42 | −2.61 −1.85 1.20 | 0.13 |
| O8 | 3.43 | −2.62 1.85 1.21 | 0.14 |
| O3 | 3.46 | −1.09 0.00 3.28 | 0.14 |

VASP's levels round the last filled one were these, in eV.

```
 k-point     1 :       0.2300   -0.2300    0.4580
  band No.  band energies     occupation
    243       1.6699      2.00000
    244       1.7273      2.00000
    245       1.8157      2.00000
    246       1.8411      2.00000
    247       1.9109      2.00000
    248       1.9758      2.00000
    249       3.9420      0.00000
    250       4.7829      0.00000
    251       4.8723      0.00000
    252       5.0657      0.00000
    253       5.2026      0.00000
    254       5.2299      0.00000
```

The mean potential at the atoms differs from the perfect cell's so that −0.009 eV is added to each, and the perfect cell's highest filled level, 1.916 eV, is taken away. The shares are from VASP's projections on the atoms.

| Band | Level (eV) | Filling | Atoms spanned | Largest shares |
|---|---|---|---|---|
| 248 | 0.05 | 1.00 | 11.4 | O16 20%, O24 13%, Pb56 8% |
| 249 | 2.02 | 0.00 | 7.8 | Pb51 24%, O29 17%, O8 12% |

E_defect − E_perfect = −1297.5603 − (−1291.8194) = −5.741 eV.

With the second sampling of k the same atoms gave this.

```
   1 F= -.12977281E+04 E0= -.12977281E+04  d E =-.738502E-43
```

There the difference is −1297.7281 − (−1292.0116) = −5.716 eV. The error bar is √(0.024² + 0.001²), which is rounded to 0.03 eV.

Against the pure elements, with E_F = 0, E_f = −5.741 − (−5.676) = −0.06 ± 0.03 eV. It becomes −0.06 − (−1.19) = 1.12 eV when O-rich and −0.06 − (−1.57) = 1.50 eV when O-poor.

Another start ended at nearly the same energy, in 25 min of wall time on 16 CPU cores.

```
1 F= -.12975602E+04 E0= -.12975602E+04  d E =-.663438E-24  mag=     0.0000
```

##### Charge −1

VASP printed this energy after each step of the relaxation, in eV, and then these last iterations.

```
   1 F= -.12931512E+04 E0= -.12931512E+04  d E =-.584824E-33  mag=     1.0000
   1 F= -.12939301E+04 E0= -.12939301E+04  d E =-.129393E+04  mag=     1.0000
   2 F= -.12940409E+04 E0= -.12940409E+04  d E =-.129404E+04  mag=     1.0000
   3 F= -.12941657E+04 E0= -.12941657E+04  d E =-.129417E+04  mag=     1.0000
   4 F= -.12941681E+04 E0= -.12941681E+04  d E =-.129417E+04  mag=     1.0000
   5 F= -.12942187E+04 E0= -.12942187E+04  d E =-.129422E+04  mag=     1.0000
   6 F= -.12942167E+04 E0= -.12942167E+04  d E =-.129422E+04  mag=     1.0000
   7 F= -.12942307E+04 E0= -.12942307E+04  d E =-.129423E+04  mag=     1.0000
   8 F= -.12942283E+04 E0= -.12942283E+04  d E =-.129423E+04  mag=     1.0000
   9 F= -.12942342E+04 E0= -.12942342E+04  d E =-.129423E+04  mag=     1.0000
  10 F= -.12942336E+04 E0= -.12942336E+04  d E =-.129423E+04  mag=     1.0000
  11 F= -.12942353E+04 E0= -.12942353E+04  d E =-.129424E+04  mag=     1.0000
   1 F= -.12942348E+04 E0= -.12942348E+04  d E =-.118300E-20  mag=     1.0000

       N       E                     dE             d eps       ncg     rms          rms(c)
...
DAV:   2    -0.129428247066E+04    0.10369E+00   -0.48853E-01  1192   0.217E+00    0.128E+00
DAV:   3    -0.129423479387E+04    0.47677E-01   -0.16656E-01  1344   0.160E+00    0.546E-01
DAV:   4    -0.129423539365E+04   -0.59978E-03   -0.62744E-02  1440   0.821E-01    0.377E-01
DAV:   5    -0.129423489547E+04    0.49818E-03   -0.17553E-02  1424   0.369E-01    0.193E-01
DAV:   6    -0.129423484396E+04    0.51516E-04   -0.26957E-03  1232   0.166E-01    0.124E-01
DAV:   7    -0.129423476264E+04    0.81322E-04   -0.74110E-04   896   0.914E-02
   1 F= -.12942348E+04 E0= -.12942348E+04  d E =-.118300E-20  mag=     1.0000

  free  energy   TOTEN  =     -1294.23476264 eV
  energy  without entropy=    -1294.23476264  energy(sigma->0) =    -1294.23476264
```

It has 1 hole more than the nominal charges would give. It started from PET-MAD's structure, with the bonds round one or two ions bent to hold the extra charge, slightly shaken. In 13 steps F fell by 1.08 eV, E0 ended at −1294.2348 eV, and the largest force ended at 0.056 eV/Å. The cell's moment is 1.00 μB. The relaxation and the second sampling of k took 22 min of wall time on 16 CPU cores.

Its atoms are O 1 to 29, Sr 30 to 36, Ba 37 to 43, Hg 44 to 50 and Pb 51 to 57. These are the relaxed atoms nearest to the defect, and any others that moved far or hold much spin, with the moments that VASP found in their spheres.

| Atom | From the defect (Å) | Offset x, y, z (Å) | Moved (Å) | Moment (μB) |
|---|---|---|---|---|
| O29 (the defect's) | 0.00 | 0.00 0.00 0.00 |  | 0.20 |
| Pb51 | 2.06 | −1.77 0.01 1.06 | 0.63 | 0.16 |
| Ba38 | 2.67 | −0.22 1.84 −1.93 | 0.19 | 0.00 |
| Ba37 | 2.67 | −0.22 −1.83 −1.93 | 0.15 | 0.00 |
| O17 | 2.76 | 1.81 −2.08 −0.21 | 0.32 | 0.01 |
| O9 | 2.81 | 1.82 2.13 −0.20 | 0.29 | 0.01 |
| Sr32 | 3.05 | 2.89 0.03 −0.96 | 0.11 | 0.00 |
| Hg48 | 3.16 | 1.85 −1.85 1.76 | 0.07 | 0.00 |
| O15 | 3.20 | 1.41 −0.01 −2.87 | 0.14 | 0.00 |
| O2 | 3.21 | −2.48 0.00 −2.04 | 0.07 | 0.00 |
| Hg46 | 3.26 | 1.87 1.99 1.78 | 0.06 | 0.00 |
| O3 | 3.29 | −1.12 0.02 3.09 | 0.16 | 0.08 |
| O8 | 3.64 | −2.68 2.20 1.11 | 0.33 | 0.14 |
| O4 | 3.64 | −2.70 −2.17 1.12 | 0.39 | 0.15 |

VASP's levels round the last filled one were these, in eV.

```
 spin component 1
 k-point     1 :       0.2300   -0.2300    0.4580
  band No.  band energies     occupation
    244       1.7472      1.00000
    245       1.7790      1.00000
    246       1.8251      1.00000
    247       1.8688      1.00000
    248       1.9342      1.00000
    249       2.7114      1.00000
    250       4.7378      0.00000
    251       4.9131      0.00000
    252       5.0301      0.00000
    253       5.1588      0.00000
    254       5.2062      0.00000
    255       5.3187      0.00000
 spin component 2
 k-point     1 :       0.2300   -0.2300    0.4580
  band No.  band energies     occupation
    243       1.7493      1.00000
    244       1.7952      1.00000
    245       1.8355      1.00000
    246       1.8631      1.00000
    247       1.9100      1.00000
    248       1.9521      1.00000
    249       3.4696      0.00000
    250       4.7495      0.00000
    251       4.9277      0.00000
    252       5.0384      0.00000
    253       5.1737      0.00000
    254       5.2176      0.00000
```

The mean potential at the atoms differs from the perfect cell's so that −0.029 eV is added to each, and the perfect cell's highest filled level, 1.916 eV, is taken away. The shares are from VASP's projections on the atoms.

| Spin | Band | Level (eV) | Filling | Atoms spanned | Largest shares |
|---|---|---|---|---|---|
| up | 249 | 0.77 | 1.00 | 7.2 | Pb51 24%, O29 17%, O4 15% |
| up | 250 | 2.79 | 0.00 | 27.3 | Hg50 7%, Hg44 7%, Pb53 6% |
| down | 248 | 0.01 | 1.00 | 11.5 | O16 18%, O28 15%, Pb54 11% |
| down | 249 | 1.53 | 0.00 | 7.2 | Pb51 24%, O29 19%, O8 13% |

VASP's potentials at the atoms were these, in eV.

```
       1 -75.2677       2 -75.3876       3 -74.6926       4 -75.0240       5 -75.1738
       6 -75.3782       7 -74.6282       8 -75.0403       9 -74.9060      10 -75.3104
      11 -74.7386      12 -74.8567      13 -75.2614      14 -75.3715      15 -74.5438
      16 -74.8063      17 -74.9256      18 -75.3398      19 -74.7328      20 -74.8875
      21 -75.2599      22 -75.3707      23 -74.5833      24 -74.8757      25 -75.2302
      26 -75.4445      27 -74.5191      28 -74.8562      29 -74.5009      30 -40.7288
      31 -40.6960      32 -40.5861      33 -40.6612      34 -40.4582      35 -40.3996
      36 -40.6633      37 -40.2666      38 -40.1978      39 -40.5118      40 -40.5671
      41 -40.5317      42 -40.6408      43 -40.5896      44 -46.1215      45 -45.9711
      46 -45.9713      47 -46.1002      48 -45.9558      49 -46.1414      50 -46.0107
      51 -99.5318      52 -99.6390      53 -99.7758      54 -99.6053      55 -99.7551
      56 -99.6633      57 -99.5900
```

The point-charge model gives +0.178 eV for the images. Beyond 4.93 Å the 30 far atoms' potentials differ from the model's by −0.062 V, with a scatter of 0.074 V. So E_corr = 0.178 − (−1)(−0.062) = +0.115 eV.

E_defect − E_perfect = −1294.2348 − (−1291.8194) = −2.415 eV.

With the second sampling of k the same atoms gave this.

```
   1 F= -.12944227E+04 E0= -.12944227E+04  d E =-.143514E-15  mag=     1.0000
```

There the difference is −1294.4227 − (−1292.0116) = −2.411 eV. The error bar is √(0.004² + 0.074² + 0.002²), which is rounded to 0.08 eV.

Against the pure elements, with E_F = 0, E_f = −2.415 + (0.115) − (−5.676) + (−1)(1.495) = 1.88 ± 0.08 eV. It becomes 1.88 − (−1.19) = 3.07 eV when O-rich and 1.88 − (−1.57) = 3.45 eV when O-poor.

##### Charge −2

VASP printed this energy after each step of the relaxation, in eV, and then these last iterations.

```
   1 F= -.12887315E+04 E0= -.12887315E+04  d E =-.139902E-10
   1 F= -.12902558E+04 E0= -.12902558E+04  d E =-.129026E+04
   2 F= -.12907881E+04 E0= -.12907881E+04  d E =-.129079E+04
   3 F= -.12910040E+04 E0= -.12910040E+04  d E =-.129100E+04
   4 F= -.12910293E+04 E0= -.12910293E+04  d E =-.129103E+04
   5 F= -.12911367E+04 E0= -.12911367E+04  d E =-.129114E+04
   6 F= -.12911362E+04 E0= -.12911362E+04  d E =-.129114E+04
   7 F= -.12911625E+04 E0= -.12911625E+04  d E =-.129116E+04
   8 F= -.12911584E+04 E0= -.12911584E+04  d E =-.129116E+04
   9 F= -.12911691E+04 E0= -.12911691E+04  d E =-.129117E+04
  10 F= -.12911676E+04 E0= -.12911676E+04  d E =-.129117E+04
  11 F= -.12911718E+04 E0= -.12911718E+04  d E =-.129117E+04
  12 F= -.12911709E+04 E0= -.12911709E+04  d E =-.129117E+04
  13 F= -.12911727E+04 E0= -.12911727E+04  d E =-.129117E+04
   1 F= -.12911725E+04 E0= -.12911725E+04  d E =-.647168E-13

       N       E                     dE             d eps       ncg     rms          rms(c)
...
DAV:   3    -0.129117005728E+04    0.31620E-01   -0.14156E-01   632   0.125E+00    0.375E-01
DAV:   4    -0.129117281536E+04   -0.27581E-02   -0.36547E-02   688   0.505E-01    0.308E-01
DAV:   5    -0.129117268194E+04    0.13342E-03   -0.15043E-02   704   0.317E-01    0.188E-01
DAV:   6    -0.129117262066E+04    0.61272E-04   -0.23581E-03   600   0.145E-01    0.139E-01
DAV:   7    -0.129117242763E+04    0.19304E-03   -0.11266E-03   392   0.987E-02    0.494E-02
DAV:   8    -0.129117245996E+04   -0.32331E-04   -0.56804E-04   464   0.601E-02
   1 F= -.12911725E+04 E0= -.12911725E+04  d E =-.647168E-13

  free  energy   TOTEN  =     -1291.17245996 eV
  energy  without entropy=    -1291.17245996  energy(sigma->0) =    -1291.17245996
```

At this charge every ion could keep its nominal one. It started from PET-MAD's structure, slightly shaken. In 15 steps F fell by 2.44 eV, E0 ended at −1291.1725 eV, and the largest force ended at 0.037 eV/Å. Its electrons are even in number, and this run had no unpaired spins. The relaxation and the second sampling of k took 17 min of wall time on 16 CPU cores.

Its atoms are O 1 to 29, Sr 30 to 36, Ba 37 to 43, Hg 44 to 50 and Pb 51 to 57. These are the relaxed atoms nearest to the defect, and any others that moved far.

| Atom | From the defect (Å) | Offset x, y, z (Å) | Moved (Å) |
|---|---|---|---|
| O29 (the defect's) | 0.00 | 0.00 0.00 0.00 |  |
| Pb51 | 2.10 | −1.88 0.01 0.94 | 0.70 |
| Ba38 | 2.67 | −0.25 1.82 −1.93 | 0.25 |
| Ba37 | 2.68 | −0.25 −1.84 −1.93 | 0.21 |
| O17 | 2.78 | 1.79 −2.11 −0.28 | 0.35 |
| O9 | 2.83 | 1.81 2.16 −0.25 | 0.32 |
| Sr32 | 3.00 | 2.83 0.03 −1.00 | 0.15 |
| Hg48 | 3.07 | 1.78 −1.84 1.68 | 0.09 |
| Hg46 | 3.21 | 1.82 2.00 1.73 | 0.05 |
| O3 | 3.22 | −1.15 0.03 3.00 | 0.15 |
| O15 | 3.22 | 1.36 −0.03 −2.92 | 0.13 |
| O2 | 3.28 | −2.51 −0.01 −2.12 | 0.08 |
| O8 | 3.84 | −2.77 2.44 1.06 | 0.56 |
| O4 | 3.88 | −2.81 −2.43 1.08 | 0.66 |

VASP's levels round the last filled one were these, in eV.

```
 k-point     1 :       0.2300   -0.2300    0.4580
  band No.  band energies     occupation
    244       1.8002      2.00000
    245       1.8896      2.00000
    246       1.9243      2.00000
    247       1.9822      2.00000
    248       2.0492      2.00000
    249       2.7268      2.00000
    250       4.7188      0.00000
    251       4.9237      0.00000
    252       5.0092      0.00000
    253       5.1409      0.00000
    254       5.1791      0.00000
    255       5.3031      0.00000
```

The mean potential at the atoms differs from the perfect cell's so that −0.048 eV is added to each, and the perfect cell's highest filled level, 1.916 eV, is taken away. The shares are from VASP's projections on the atoms.

| Band | Level (eV) | Filling | Atoms spanned | Largest shares |
|---|---|---|---|---|
| 249 | 0.76 | 1.00 | 7 | O29 24%, Pb51 21%, O4 12% |
| 250 | 2.75 | 0.00 | 26.7 | Hg44 8%, Hg50 7%, Pb53 6% |

VASP's potentials at the atoms were these, in eV.

```
       1 -75.2751       2 -75.3849       3 -74.3588       4 -74.5631       5 -75.0908
       6 -75.3098       7 -74.5601       8 -74.5757       9 -74.9067      10 -75.2691
      11 -74.7819      12 -74.9120      13 -75.2503      14 -75.4350      15 -74.5540
      16 -74.8585      17 -74.9048      18 -75.3657      19 -74.7331      20 -74.9155
      21 -75.2591      22 -75.4087      23 -74.6493      24 -74.9417      25 -75.1787
      26 -75.4980      27 -74.4411      28 -74.8800      29 -73.9357      30 -40.8157
      31 -40.7488      32 -40.6568      33 -40.6668      34 -40.5033      35 -40.4196
      36 -40.7176      37 -40.3187      38 -40.2120      39 -40.5049      40 -40.6557
      41 -40.5156      42 -40.6992      43 -40.6711      44 -46.1683      45 -45.8804
      46 -46.0122      47 -46.0848      48 -45.9499      49 -46.1934      50 -45.8848
      51 -99.1347      52 -99.4918      53 -99.8562      54 -99.6388      55 -99.7818
      56 -99.7416      57 -99.4589
```

The point-charge model gives +0.711 eV for the images. Beyond 4.93 Å the 32 far atoms' potentials differ from the model's by −0.105 V, with a scatter of 0.103 V. So E_corr = 0.711 − (−2)(−0.105) = +0.502 eV.

E_defect − E_perfect = −1291.1725 − (−1291.8194) = 0.647 eV.

With the second sampling of k the same atoms gave this.

```
   1 F= -.12913650E+04 E0= -.12913650E+04  d E =-.642384E-14
```

There the difference is −1291.3650 − (−1292.0116) = 0.647 eV. The error bar is √(0.000² + 0.206² + 0.001²), which is rounded to 0.21 eV.

Against the pure elements, with E_F = 0, E_f = 0.647 + (0.502) − (−5.676) + (−2)(1.495) = 3.83 ± 0.21 eV. It becomes 3.83 − (−1.19) = 5.02 eV when O-rich and 3.83 − (−1.57) = 5.40 eV when O-poor.

##### Its transition levels

Its lowest states cross where E_F = (1.88 − (−0.06))/1 = 1.95 eV, from 0 to −1 and E_F = (3.83 − (1.88))/1 = 1.95 eV, from −1 to −2.

### Self-trapping

A carrier can trap itself in the perfect crystal, if the ions' relaxation pays for its confinement. To test that, it's added to the perfect supercell and started on one ion of the kind that makes up its band's edge, which needn't be the best site.

#### An added hole

VASP printed this energy after each step of the relaxation, in eV, and then these last iterations.

```
   1 F= -.12934668E+04 E0= -.12934662E+04  d E =-.112062E-02  mag=     1.0003
   1 F= -.12935382E+04 E0= -.12935378E+04  d E =-.129354E+04  mag=     0.9986
   2 F= -.12937138E+04 E0= -.12937137E+04  d E =-.129371E+04  mag=     1.0052
   3 F= -.12937287E+04 E0= -.12937283E+04  d E =-.129373E+04  mag=     0.9985
   4 F= -.12937475E+04 E0= -.12937472E+04  d E =-.129375E+04  mag=     0.9982
   5 F= -.12937544E+04 E0= -.12937542E+04  d E =-.129375E+04  mag=     0.9999
   6 F= -.12937587E+04 E0= -.12937586E+04  d E =-.129376E+04  mag=     0.9997
   7 F= -.12937608E+04 E0= -.12937606E+04  d E =-.129376E+04  mag=     0.9993
   8 F= -.12937637E+04 E0= -.12937635E+04  d E =-.129376E+04  mag=     0.9997
   9 F= -.12937650E+04 E0= -.12937649E+04  d E =-.129376E+04  mag=     1.0000
  10 F= -.12937667E+04 E0= -.12937666E+04  d E =-.129377E+04  mag=     1.0002
  11 F= -.12937673E+04 E0= -.12937672E+04  d E =-.129377E+04  mag=     0.9999
  12 F= -.12937692E+04 E0= -.12937691E+04  d E =-.129377E+04  mag=     1.0007
  13 F= -.12937759E+04 E0= -.12937758E+04  d E =-.129378E+04  mag=     1.0005
  14 F= -.12929595E+04 E0= -.12929595E+04  d E =-.129296E+04  mag=     1.0000
  15 F= -.12937818E+04 E0= -.12937818E+04  d E =-.129378E+04  mag=     0.9844
  16 F= -.12937937E+04 E0= -.12937937E+04  d E =-.129379E+04  mag=     0.9738
  17 F= -.12937987E+04 E0= -.12937987E+04  d E =-.129380E+04  mag=     1.0002
  18 F= -.12938070E+04 E0= -.12938070E+04  d E =-.129381E+04  mag=     1.0003
  19 F= -.12938086E+04 E0= -.12938086E+04  d E =-.129381E+04  mag=     1.0002
  20 F= -.12938106E+04 E0= -.12938106E+04  d E =-.129381E+04  mag=     0.9991
   1 F= -.12938109E+04 E0= -.12938109E+04  d E =-.563789E-19  mag=     1.0000

       N       E                     dE             d eps       ncg     rms          rms(c)
...
DAV:   3    -0.129381011279E+04    0.59248E-01   -0.25073E-01  1360   0.197E+00    0.503E-01
DAV:   4    -0.129381290957E+04   -0.27968E-02   -0.78710E-02  1400   0.835E-01    0.421E-01
DAV:   5    -0.129381131727E+04    0.15923E-02   -0.25131E-02  1488   0.438E-01    0.203E-01
DAV:   6    -0.129381114571E+04    0.17157E-03   -0.34814E-03  1320   0.188E-01    0.128E-01
DAV:   7    -0.129381089261E+04    0.25310E-03   -0.14321E-03  1080   0.169E-01    0.525E-02
DAV:   8    -0.129381093993E+04   -0.47317E-04   -0.79397E-04  1040   0.824E-02
   1 F= -.12938109E+04 E0= -.12938109E+04  d E =-.563789E-19  mag=     1.0000

  free  energy   TOTEN  =     -1293.81093993 eV
  energy  without entropy=    -1293.81093993  energy(sigma->0) =    -1293.81093993
```

It started from the perfect crystal's positions, with the bonds round one or two ions bent to hold the extra charge, slightly shaken. In 22 steps F fell by 0.34 eV, E0 ended at −1293.8109 eV, and the largest force ended at 0.041 eV/Å. The cell's moment is 1.00 μB. The relaxation and the second sampling of k took 36 min of wall time on 16 CPU cores.

Its atoms are O 1 to 28, Sr 29 to 35, Ba 36 to 42, Hg 43 to 49 and Pb 50 to 56. These are the relaxed atoms nearest to the carrier, which is placed at the centre of the change in the moments, and any others that moved far or hold much spin, with the moments that VASP found in their spheres.

| Atom | From the carrier (Å) | Offset x, y, z (Å) | Moved (Å) | Moment (μB) |
|---|---|---|---|---|
| Pb53 | 0.69 | 0.66 −0.04 −0.21 | 0.03 | 0.15 |
| O28 | 1.88 | −0.56 1.78 −0.21 | 0.15 | 0.20 |
| O16 | 1.96 | −0.53 −1.87 −0.22 | 0.19 | 0.19 |
| O15 | 2.08 | 0.92 −0.05 1.86 | 0.08 | 0.12 |
| O14 | 3.26 | −0.59 −0.04 −3.21 | 0.03 | 0.01 |
| Hg46 | 3.31 | −3.24 −0.05 0.65 | 0.02 | 0.00 |
| Ba37 | 3.31 | −0.72 1.85 2.65 | 0.03 | 0.00 |
| Ba36 | 3.35 | −0.72 −1.96 2.62 | 0.01 | 0.00 |
| Sr35 | 3.60 | −2.11 1.87 −2.23 | 0.04 | 0.00 |
| Sr32 | 3.64 | −2.11 −1.95 −2.24 | 0.04 | 0.00 |
| O13 | 3.72 | −3.48 −0.04 −1.33 | 0.01 | 0.00 |
| O2 | 3.89 | −2.87 −0.05 2.63 | 0.01 | 0.00 |
| Pb56 | 3.90 | 0.75 3.82 −0.22 | 0.10 | 0.00 |
| O5 | 3.99 | 3.32 1.82 −1.28 | 0.11 | 0.05 |

VASP's levels round the last filled one were these, in eV.

```
 spin component 1
 k-point     1 :       0.2300   -0.2300    0.4580
  band No.  band energies     occupation
    240       1.6488      1.00000
    241       1.6716      1.00000
    242       1.8084      1.00000
    243       1.8304      1.00000
    244       1.8613      1.00000
    245       1.9329      1.00000
    246       4.7208      0.00000
    247       4.7677      0.00000
    248       5.0229      0.00000
    249       5.0305      0.00000
    250       5.0992      0.00000
    251       5.2149      0.00000
 spin component 2
 k-point     1 :       0.2300   -0.2300    0.4580
  band No.  band energies     occupation
    239       1.6829      1.00000
    240       1.7024      1.00000
    241       1.8164      1.00000
    242       1.8423      1.00000
    243       1.8705      1.00000
    244       1.9402      1.00000
    245       2.2115      0.00000
    246       4.7406      0.00000
    247       4.7801      0.00000
    248       5.0317      0.00000
    249       5.0556      0.00000
    250       5.1188      0.00000
```

The mean potential at the atoms differs from the perfect cell's so that +0.031 eV is added to each, and the perfect cell's highest filled level, 1.916 eV, is taken away. The shares are from VASP's projections on the atoms.

| Spin | Band | Level (eV) | Filling | Atoms spanned | Largest shares |
|---|---|---|---|---|---|
| up | 245 | 0.05 | 1.00 | 15.3 | O8 13%, O20 13%, O12 10% |
| up | 246 | 2.84 | 0.00 | 32.5 | Hg47 7%, O17 5%, Hg44 5% |
| down | 244 | 0.05 | 1.00 | 15.5 | O20 13%, O8 12%, O12 11% |
| down | 245 | 0.33 | 0.00 | 6.4 | Pb53 25%, O28 19%, O16 19% |

VASP's potentials at the atoms were these, in eV.

```
       1 -75.3591       2 -75.4004       3 -74.5874       4 -74.8294       5 -75.3575
       6 -75.4299       7 -74.5783       8 -74.7807       9 -75.2525      10 -75.3395
      11 -74.5668      12 -74.8116      13 -75.2088      14 -75.4035      15 -75.1519
      16 -75.5127      17 -75.2679      18 -75.3626      19 -74.5583      20 -74.7874
      21 -75.2366      22 -75.3467      23 -74.7213      24 -74.8325      25 -75.2923
      26 -75.4136      27 -74.6857      28 -75.5389      29 -40.6506      30 -40.6037
      31 -40.6132      32 -40.6091      33 -40.6882      34 -40.5894      35 -40.6390
      36 -40.6868      37 -40.6655      38 -40.4104      39 -40.3957      40 -40.4404
      41 -40.4048      42 -40.4540      43 -46.0708      44 -46.0513      45 -46.0720
      46 -46.1036      47 -46.0610      48 -46.1236      49 -46.1520      50 -99.5852
      51 -99.5642      52 -99.5690      53-100.1836      54 -99.5667      55 -99.7576
      56 -99.7563
```

The point-charge model gives +0.178 eV for the images. Beyond 4.93 Å the 33 far atoms' potentials differ from the model's by +0.023 V, with a scatter of 0.034 V. So E_corr = 0.178 − (+1)(0.023) = +0.155 eV.

E_defect − E_perfect = −1293.8109 − (−1291.8194) = −1.992 eV.

With the second sampling of k the same atoms gave this.

```
   1 F= -.12939799E+04 E0= -.12939799E+04  d E =-.145532E-11  mag=     1.0000
```

There the difference is −1293.9799 − (−1292.0116) = −1.968 eV. The error bar is √(0.023² + 0.034² + 0.001²), which is rounded to 0.04 eV.

Against a free hole at the band's edge its energy is −1.992 + 0.155 + (+1)(1.495) = −0.34 ± 0.04 eV, or +0.12 eV with the edge of r²SCAN+rVV10. A negative value means that it traps itself.

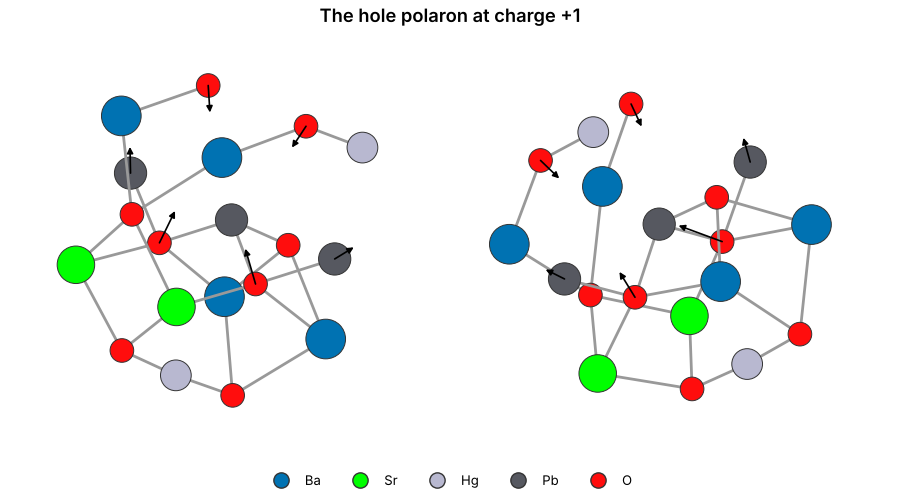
The relaxed atoms within 4.2 Å of the hole polaron at charge +1, in two views. An arrow starts at an atom's new place and shows the move that brought it there, 6 times enlarged, where that is over 0.1 Å.

#### An added electron

VASP printed this energy after each step of the relaxation, in eV, and then these last iterations.

```
   1 F= -.12868609E+04 E0= -.12868582E+04  d E =-.536736E-02  mag=     1.0000
   1 F= -.12869983E+04 E0= -.12869966E+04  d E =-.128700E+04  mag=     0.9997
   2 F= -.12871325E+04 E0= -.12871319E+04  d E =-.128713E+04  mag=     1.0025
   3 F= -.12871314E+04 E0= -.12871311E+04  d E =-.128713E+04  mag=     1.0013
   4 F= -.12871883E+04 E0= -.12871881E+04  d E =-.128719E+04  mag=     1.0009
   5 F= -.12872082E+04 E0= -.12872082E+04  d E =-.128721E+04  mag=     0.9995
   6 F= -.12872375E+04 E0= -.12872375E+04  d E =-.128724E+04  mag=     1.0004
   7 F= -.12871386E+04 E0= -.12871386E+04  d E =-.128714E+04  mag=     1.0000
   8 F= -.12872971E+04 E0= -.12872971E+04  d E =-.128730E+04  mag=     1.0012
   9 F= -.12873501E+04 E0= -.12873501E+04  d E =-.128735E+04  mag=     0.9996
  10 F= -.12873813E+04 E0= -.12873813E+04  d E =-.128738E+04  mag=     0.9997
  11 F= -.12874140E+04 E0= -.12874140E+04  d E =-.128741E+04  mag=     1.0002
  12 F= -.12874199E+04 E0= -.12874199E+04  d E =-.128742E+04  mag=     1.0006
  13 F= -.12874310E+04 E0= -.12874310E+04  d E =-.128743E+04  mag=     0.9993
  14 F= -.12874313E+04 E0= -.12874313E+04  d E =-.128743E+04  mag=     0.9999
  15 F= -.12874369E+04 E0= -.12874369E+04  d E =-.128744E+04  mag=     1.0001
  16 F= -.12874341E+04 E0= -.12874341E+04  d E =-.128743E+04  mag=     1.0000
  17 F= -.12874379E+04 E0= -.12874379E+04  d E =-.128744E+04  mag=     1.0001
   1 F= -.12874372E+04 E0= -.12874372E+04  d E =-.185872E-11  mag=     1.0000

       N       E                     dE             d eps       ncg     rms          rms(c)
...
DAV:   3    -0.128744067059E+04    0.60882E-01   -0.21166E-01  1384   0.189E+00    0.793E-01
DAV:   4    -0.128743931828E+04    0.13523E-02   -0.10680E-01  1448   0.117E+00    0.519E-01
DAV:   5    -0.128743783496E+04    0.14833E-02   -0.26058E-02  1536   0.483E-01    0.247E-01
DAV:   6    -0.128743734267E+04    0.49229E-03   -0.45583E-03  1240   0.231E-01    0.132E-01
DAV:   7    -0.128743715833E+04    0.18434E-03   -0.18024E-03  1448   0.160E-01    0.657E-02
DAV:   8    -0.128743720329E+04   -0.44956E-04   -0.93212E-04  1032   0.949E-02
   1 F= -.12874372E+04 E0= -.12874372E+04  d E =-.185872E-11  mag=     1.0000

  free  energy   TOTEN  =     -1287.43720329 eV
  energy  without entropy=    -1287.43720329  energy(sigma->0) =    -1287.43720329
```

It started from the perfect crystal's positions, with the bonds round one or two ions bent to hold the extra charge, slightly shaken. In 19 steps F fell by 0.58 eV, E0 ended at −1287.4372 eV, and the largest force ended at 0.057 eV/Å. The cell's moment is 1.00 μB. The relaxation and the second sampling of k took 33 min of wall time on 16 CPU cores.

Its atoms are O 1 to 28, Sr 29 to 35, Ba 36 to 42, Hg 43 to 49 and Pb 50 to 56. These are the relaxed atoms nearest to the carrier, which is placed at the centre of the change in the moments, and any others that moved far or hold much spin, with the moments that VASP found in their spheres.

| Atom | From the carrier (Å) | Offset x, y, z (Å) | Moved (Å) | Moment (μB) |
|---|---|---|---|---|
| Hg43 | 0.36 | −0.20 −0.28 0.12 | 0.44 | 0.18 |
| O1 | 2.05 | −0.22 0.16 −2.04 | 0.13 | 0.21 |
| O18 | 2.31 | 0.47 0.13 2.26 | 0.25 | 0.20 |
| O4 | 3.34 | 2.69 −1.82 −0.78 | 0.13 | 0.00 |
| O8 | 3.44 | 2.66 2.05 −0.75 | 0.10 | 0.00 |
| Sr29 | 3.48 | 1.11 −1.77 −2.78 | 0.05 | 0.00 |
| Pb55 | 3.60 | −3.01 −1.82 −0.78 | 0.06 | 0.01 |
| Sr30 | 3.60 | 1.14 2.00 −2.77 | 0.03 | 0.00 |
| Pb53 | 3.63 | −2.95 1.96 −0.80 | 0.07 | 0.00 |
| Hg49 | 3.65 | 0.01 −3.65 0.07 | 0.07 | 0.02 |
| Ba40 | 3.67 | 2.52 −1.79 1.98 | 0.06 | 0.00 |
| Sr33 | 3.69 | −1.13 −1.78 3.03 | 0.03 | 0.00 |
| O15 | 3.70 | −2.83 1.98 1.32 | 0.05 | 0.00 |
| O23 | 3.71 | −2.93 −1.84 1.35 | 0.14 | 0.03 |

VASP's levels round the last filled one were these, in eV.

```
 spin component 1
 k-point     1 :       0.2300   -0.2300    0.4580
  band No.  band energies     occupation
    241       1.7358      1.00000
    242       1.7645      1.00000
    243       1.8276      1.00000
    244       1.8505      1.00000
    245       1.9025      1.00000
    246       3.5530      1.00000
    247       4.6814      0.00000
    248       4.8136      0.00000
    249       4.9678      0.00000
    250       4.9964      0.00000
    251       5.1199      0.00000
    252       5.1956      0.00000
 spin component 2
 k-point     1 :       0.2300   -0.2300    0.4580
  band No.  band energies     occupation
    240       1.7385      1.00000
    241       1.7665      1.00000
    242       1.7935      1.00000
    243       1.8517      1.00000
    244       1.8713      1.00000
    245       1.9658      1.00000
    246       4.2838      0.00000
    247       4.6932      0.00000
    248       4.8598      0.00000
    249       4.9784      0.00000
    250       5.0449      0.00000
    251       5.1450      0.00000
```

The mean potential at the atoms differs from the perfect cell's so that −0.022 eV is added to each, and the perfect cell's highest filled level, 1.916 eV, is taken away. The shares are from VASP's projections on the atoms.

| Spin | Band | Level (eV) | Filling | Atoms spanned | Largest shares |
|---|---|---|---|---|---|
| up | 246 | 1.61 | 1.00 | 5.4 | Hg43 31%, O1 20%, O18 20% |
| up | 247 | 2.74 | 0.00 | 28.2 | Hg45 7%, Pb50 6%, Hg48 6% |
| down | 245 | 0.03 | 1.00 | 13.6 | O19 13%, O12 13%, Pb54 12% |
| down | 246 | 2.35 | 0.00 | 7.4 | Hg43 25%, O1 20%, O18 16% |

VASP's potentials at the atoms were these, in eV.

```
       1 -74.3667       2 -75.4479       3 -74.7321       4 -74.8861       5 -75.2738
       6 -75.3819       7 -74.6256       8 -74.8627       9 -75.2905      10 -75.4723
      11 -74.6093      12 -74.8652      13 -75.3037      14 -75.4511      15 -74.6861
      16 -74.9242      17 -75.3087      18 -74.5444      19 -74.5069      20 -74.8528
      21 -75.3037      22 -75.4788      23 -74.6455      24 -74.8278      25 -75.2538
      26 -75.4469      27 -74.7038      28 -74.8581      29 -40.5979      30 -40.4785
      31 -40.5987      32 -40.7325      33 -40.6509      34 -40.7203      35 -40.6959
      36 -40.5263      37 -40.5776      38 -40.5077      39 -40.4085      40 -40.5616
      41 -40.5168      42 -40.4944      43 -45.1095      44 -46.1966      45 -46.1628
      46 -46.1853      47 -46.1937      48 -46.1740      49 -46.1012      50 -99.7803
      51 -99.7000      52 -99.6823      53 -99.7268      54 -99.6414      55 -99.7432
      56 -99.7303
```

The point-charge model gives +0.178 eV for the images. Beyond 4.93 Å the 28 far atoms' potentials differ from the model's by −0.031 V, with a scatter of 0.040 V. So E_corr = 0.178 − (−1)(−0.031) = +0.147 eV.

E_defect − E_perfect = −1287.4372 − (−1291.8194) = 4.382 eV.

With the second sampling of k the same atoms gave this.

```
   1 F= -.12875923E+04 E0= -.12875923E+04  d E =-.231182E-42  mag=     1.0000
```

There the difference is −1287.5923 − (−1292.0116) = 4.419 eV. The error bar is √(0.037² + 0.040² + 0.002²), which is rounded to 0.06 eV.

Against a free electron at the band's edge its energy is 4.382 + 0.147 + (−1)(4.786) = −0.26 ± 0.06 eV, or +0.04 eV with the edge of r²SCAN+rVV10. A negative value means that it traps itself.

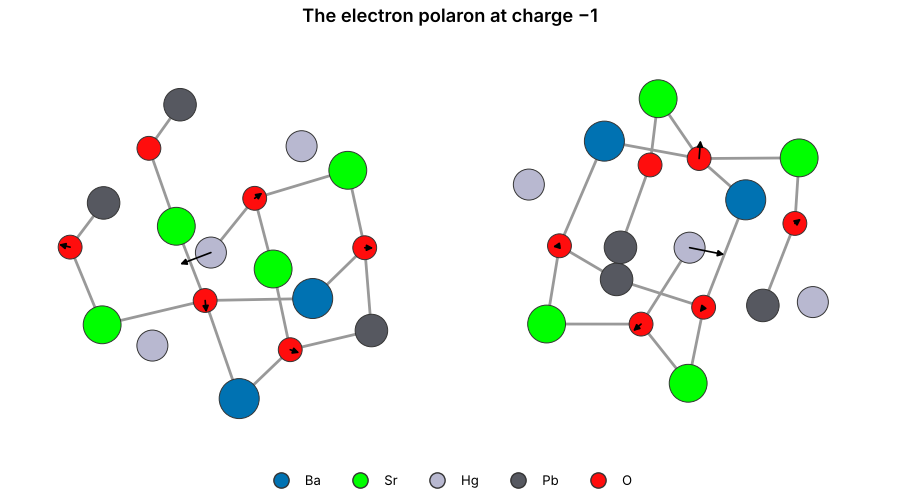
The relaxed atoms within 4.1 Å of the electron polaron at charge −1, in two views. An arrow starts at an atom's new place and shows the move that brought it there, 2 times enlarged, where that is over 0.1 Å.

### All the formation energies

| Defect | Charge | O-rich (eV) | O-poor (eV) | Error bar (eV) |
|---|---|---|---|---|
| Ba vacancy | 0 | 2.51 | 3.01 | 0.04 |
| Ba vacancy | −1 | 3.74 | 4.24 | 0.06 |
| Ba vacancy | −2 | 5.05 | 5.55 | 0.13 |
| Ba interstitial | +2 | 1.31 | 0.81 | 0.20 |
| Ba interstitial | +1 | 2.69 | 2.19 | 0.06 |
| Ba interstitial | 0 | 3.97 | 3.47 | 0.04 |
| Ba-on-Sr antisite | +2 | −0.64 | −0.64 | 0.58 |
| Ba-on-Sr antisite | 0 | 0.30 | 0.30 | 0.01 |
| Ba-on-Hg antisite | 0 | 1.83 | 1.33 | 0.02 |
| Ba-on-Pb antisite | +2 | −0.42 | −0.42 | 0.51 |
| Ba-on-Pb antisite | 0 | 0.60 | 0.60 | 0.05 |
| Sr vacancy | 0 | 3.44 | 3.94 | 0.30 |
| Sr vacancy | −1 | 4.43 | 4.93 | 0.14 |
| Sr vacancy | −2 | 5.62 | 6.12 | 0.15 |
| Sr interstitial | +2 | 0.84 | 0.34 | 0.23 |
| Sr interstitial | +1 | 2.26 | 1.76 | 0.05 |
| Sr interstitial | 0 | 3.65 | 3.15 | 0.04 |
| Sr-on-Ba antisite | +2 | −0.56 | −0.56 | 0.45 |
| Sr-on-Ba antisite | 0 | −0.06 | −0.06 | 0.01 |
| Sr-on-Ba antisite | −1 | 2.92 | 2.92 | 0.18 |
| Sr-on-Ba antisite | −2 | 5.44 | 5.44 | 0.34 |
| Sr-on-Hg antisite | +2 | 1.45 | 0.95 | 0.65 |
| Sr-on-Hg antisite | 0 | 1.83 | 1.33 | 0.02 |
| Sr-on-Pb antisite | +2 | −0.42 | −0.42 | 0.53 |
| Sr-on-Pb antisite | 0 | 0.65 | 0.65 | 0.06 |
| Hg vacancy | 0 | 2.45 | 2.45 | 0.05 |
| Hg vacancy | −1 | 3.93 | 3.93 | 0.09 |
| Hg vacancy | −2 | 5.63 | 5.63 | 0.25 |
| Hg interstitial | +2 | 0.19 | 0.19 | 0.18 |
| Hg interstitial | +1 | 1.27 | 1.27 | 0.09 |
| Hg interstitial | 0 | 2.34 | 2.34 | 0.02 |
| Hg-on-Ba antisite | +2 | 0.15 | 0.65 | 0.55 |
| Hg-on-Ba antisite | 0 | 0.94 | 1.44 | 0.01 |
| Hg-on-Ba antisite | −1 | 3.00 | 3.50 | 0.05 |
| Hg-on-Ba antisite | −2 | 5.02 | 5.52 | 0.13 |
| Hg-on-Sr antisite | +2 | 0.07 | 0.57 | 0.52 |
| Hg-on-Sr antisite | 0 | 0.97 | 1.48 | 0.02 |
| Hg-on-Sr antisite | −1 | 3.63 | 4.13 | 0.06 |
| Hg-on-Sr antisite | −2 | 5.40 | 5.90 | 0.27 |
| Hg-on-Pb antisite | +2 | −0.26 | 0.24 | 0.48 |
| Hg-on-Pb antisite | 0 | 0.65 | 1.15 | 0.05 |
| Pb vacancy | 0 | 2.94 | 3.44 | 0.06 |
| Pb vacancy | −1 | 3.68 | 4.18 | 0.12 |
| Pb vacancy | −2 | 4.86 | 5.37 | 0.24 |
| Pb interstitial | +2 | 0.74 | 0.24 | 0.28 |
| Pb interstitial | +1 | 2.05 | 1.55 | 0.07 |
| Pb interstitial | 0 | 3.22 | 2.72 | 0.04 |
| Pb-on-Ba antisite | +2 | −0.57 | −0.57 | 0.18 |
| Pb-on-Ba antisite | 0 | 0.13 | 0.13 | 0.04 |
| Pb-on-Ba antisite | −1 | 2.85 | 2.85 | 0.16 |
| Pb-on-Ba antisite | −2 | 5.18 | 5.17 | 0.15 |
| Pb-on-Sr antisite | +2 | −1.44 | −1.44 | 0.15 |
| Pb-on-Sr antisite | 0 | 0.63 | 0.63 | 0.05 |
| Pb-on-Sr antisite | −1 | 3.46 | 3.46 | 0.16 |
| Pb-on-Sr antisite | −2 | 5.81 | 5.81 | 0.18 |
| Pb-on-Hg antisite | +2 | 0.75 | 0.25 | 0.45 |
| Pb-on-Hg antisite | 0 | 1.43 | 0.92 | 0.04 |
| Pb-on-Hg antisite | −1 | 4.25 | 3.75 | 0.07 |
| Pb-on-Hg antisite | −2 | 6.83 | 6.33 | 0.21 |
| O vacancy | +2 | 0.06 | −0.32 | 0.35 |
| O vacancy | +1 | 0.42 | 0.05 | 0.09 |
| O vacancy | 0 | 1.22 | 0.85 | 0.07 |
| O interstitial | 0 | 1.12 | 1.50 | 0.03 |
| O interstitial | −1 | 3.07 | 3.45 | 0.08 |
| O interstitial | −2 | 5.02 | 5.40 | 0.21 |

These are for a Fermi level at the valence band's top, and each grows by its charge times the Fermi level.

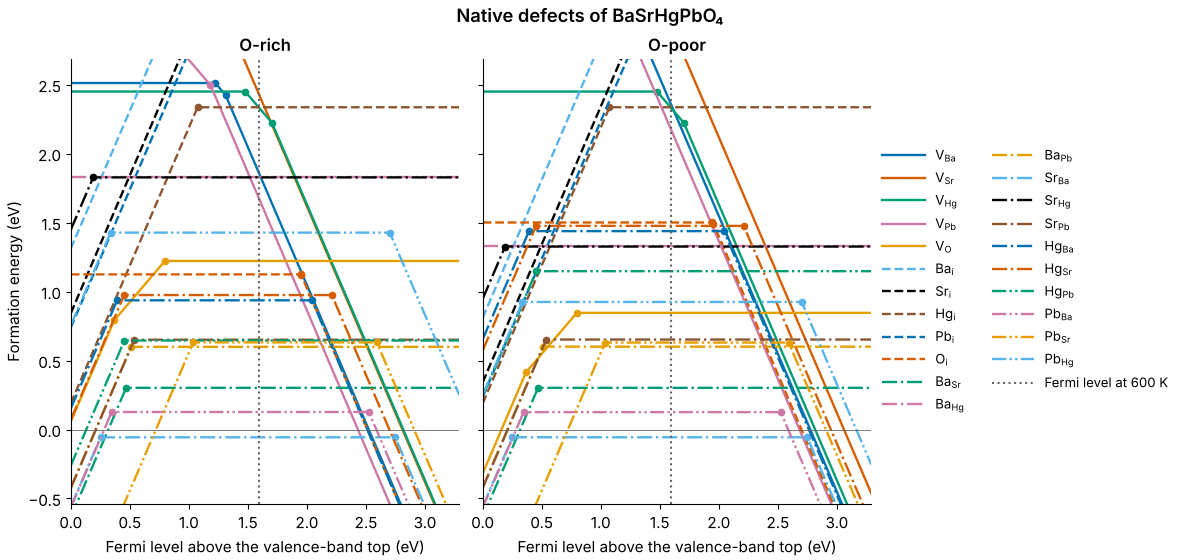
Each defect's formation energy against the Fermi level, in the lowest of the charge states that gave an energy, under O-rich and O-poor conditions. A line's slope is the charge, and a dot is a transition level. Vacancies (V) are solid, interstitials (i) dashed and antisites dash-dotted. The dotted line is the Fermi level at which the undoped crystal is neutral at 600 K. Lines above 2.7 eV or below −0.5 eV are cut off.

| Defect | Transition levels (eV above the valence band's top) |
|---|---|
| Ba vacancy | (0/−1) at 1.22 ± 0.05; (−1/−2) at 1.31 ± 0.14 |
| Ba interstitial | (+2/0) at 1.33 ± 0.10 |
| Ba-on-Sr antisite | (+2/0) at 0.47 ± 0.29 |
| Ba-on-Hg antisite | 0 throughout, of the charges tried |
| Ba-on-Pb antisite | (+2/0) at 0.51 ± 0.25 |
| Sr vacancy | (0/−1) at 0.99 ± 0.30; (−1/−2) at 1.19 ± 0.20 |
| Sr interstitial | (+2/0) at 1.40 ± 0.11 |
| Sr-on-Ba antisite | (+2/0) at 0.25 ± 0.22; (0/−2) at 2.75 ± 0.17 |
| Sr-on-Hg antisite | (+2/0) at 0.19 ± 0.33 |
| Sr-on-Pb antisite | (+2/0) at 0.54 ± 0.26 |
| Hg vacancy | (0/−1) at 1.48 ± 0.08; (−1/−2) at 1.70 ± 0.26 |
| Hg interstitial | (+2/0) at 1.07 ± 0.09 |
| Hg-on-Ba antisite | (+2/0) at 0.39 ± 0.27; (0/−2) at 2.04 ± 0.06 |
| Hg-on-Sr antisite | (+2/0) at 0.45 ± 0.26; (0/−2) at 2.21 ± 0.13 |
| Hg-on-Pb antisite | (+2/0) at 0.45 ± 0.23 |
| Pb vacancy | (0/−1) at 0.74 ± 0.10; (−1/−2) at 1.18 ± 0.25 |
| Pb interstitial | (+2/0) at 1.24 ± 0.14 |
| Pb-on-Ba antisite | (+2/0) at 0.35 ± 0.09; (0/−2) at 2.52 ± 0.06 |
| Pb-on-Sr antisite | (+2/0) at 1.04 ± 0.07; (0/−2) at 2.59 ± 0.08 |
| Pb-on-Hg antisite | (+2/0) at 0.34 ± 0.22; (0/−2) at 2.70 ± 0.10 |
| O vacancy | (+2/+1) at 0.37 ± 0.34; (+1/0) at 0.80 ± 0.06 |
| O interstitial | (0/−1) at 1.95 ± 0.08; (−1/−2) at 1.95 ± 0.22 |

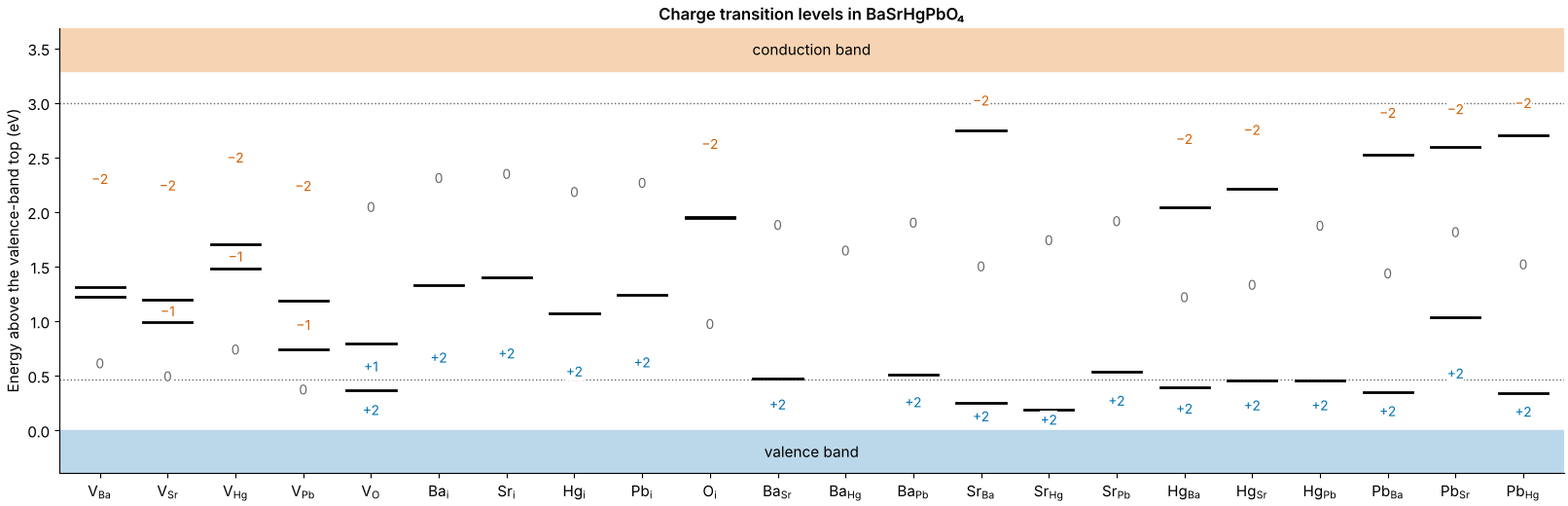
Each defect's transition levels in the gap, as black bars, with the charge that it takes for a Fermi level between them. Only some charges were tried, so a level can be missing, most of all for a dear defect. A defect without a bar keeps one of those charges across the gap, and a range too narrow for a label has none. The band edges are HSE06's, and the dotted lines are those of r²SCAN+rVV10.

### Disorder that keeps the composition

A set of defects that changes neither the composition nor the charge has an energy that depends on no chemical potential or band edge. Its members are far apart, and take the cheapest of their calculated charges that cancel, one for each kind. Where a charge gave no energy, that can force unlikely ones, and the sum is only an upper bound. In its error bar their changes with k add with their signs.

| Set | Defects | Their E_f against the pure elements (eV) | Sum (eV) | For each defect (eV) |
|---|---|---|---|---|
| Ba–Sr exchange | Ba-on-Sr antisite at 0, Sr-on-Ba antisite at 0 | (0.61) + (−0.37) | 0.25 ± 0.01 | 0.12 |
| Ba–Pb exchange | Ba-on-Pb antisite at 0, Pb-on-Ba antisite at 0 | (−2.56) + (3.29) | 0.73 ± 0.09 | 0.36 |
| Sr–Pb exchange | Sr-on-Pb antisite at 0, Pb-on-Sr antisite at 0 | (−2.82) + (4.10) | 1.28 ± 0.11 | 0.64 |
| Hg–Pb exchange | Hg-on-Pb antisite at 0, Pb-on-Hg antisite at 0 | (2.21) + (−0.14) | 2.07 ± 0.09 | 1.04 |
| O Frenkel pair | O vacancy at 0, O interstitial at 0 | (2.41) + (−0.06) | 2.35 ± 0.10 | 1.17 |
| Ba–Hg exchange | Ba-on-Hg antisite at 0, Hg-on-Ba antisite at 0 | (−2.90) + (5.67) | 2.77 ± 0.03 | 1.38 |
| Sr–Hg exchange | Sr-on-Hg antisite at 0, Hg-on-Sr antisite at 0 | (−3.21) + (6.02) | 2.80 ± 0.04 | 1.40 |
| Schottky set | Ba vacancy at 0, Hg vacancy at 0, 4 × O vacancy at 0, Pb vacancy at 0, Sr vacancy at 0 | (7.18) + (2.39) + 4 × (2.41) + (4.45) + (8.42), with 8 atoms returned to the crystal at −1.984 each | 16.23 ± 0.73 | 2.03 |
| Hg Frenkel pair | Hg vacancy at 0, Hg interstitial at 0 | (2.39) + (2.39) | 4.79 ± 0.07 | 2.39 |
| Pb Frenkel pair | Pb vacancy at −2, Pb interstitial at +2 | (6.38) + (−0.77) | 5.60 ± 0.38 | 2.80 |
| Ba Frenkel pair | Ba vacancy at −2, Ba interstitial at +2 | (9.72) + (−3.36) | 6.36 ± 0.24 | 3.18 |
| Sr Frenkel pair | Sr vacancy at −2, Sr interstitial at +2 | (10.60) + (−4.14) | 6.46 ± 0.27 | 3.23 |

### A larger supercell

The error bars leave out the supercell's size, so the leading defects were relaxed again in 96 atoms, a cell with edges of 12.54, 12.96 and 13.04 Å. Only the directions in which it grew are tested. Each started from the smaller cell's displacements, with the k-point (0.188, 0.270, 0.167).

The perfect supercell's runs took 6 min of wall time on 16 CPU cores. VASP's last iterations for it, and its energy in eV, were these.

```
       N       E                     dE             d eps       ncg     rms          rms(c)
...
DAV:   3    -0.221466217587E+04    0.24592E-02   -0.11095E+00  1096   0.168E+00    0.238E+00
DAV:   4    -0.221464169843E+04    0.20477E-01   -0.23285E-01  1128   0.108E+00    0.126E+00
DAV:   5    -0.221464548061E+04   -0.37822E-02   -0.77191E-02  1160   0.462E-01    0.524E-01
DAV:   6    -0.221464334008E+04    0.21405E-02   -0.16512E-02  1160   0.310E-01    0.170E-01
DAV:   7    -0.221464384883E+04   -0.50875E-03   -0.68336E-03   992   0.145E-01    0.137E-01
DAV:   8    -0.221464367546E+04    0.17337E-03   -0.91052E-04   672   0.775E-02
   1 F= -.22146437E+04 E0= -.22146437E+04  d E =-.497395E-42

  free  energy   TOTEN  =     -2214.64367546 eV
  energy  without entropy=    -2214.64367546  energy(sigma->0) =    -2214.64367546
```

It printed this electrostatic potential at each atom, as an electron's energy in eV. Its atoms are O 1 to 48, Sr 49 to 60, Ba 61 to 72, Hg 73 to 84 and Pb 85 to 96.

```
       1 -75.2508       2 -75.4116       3 -74.6356       4 -74.8470       5 -75.2503
       6 -75.4111       7 -74.6358       8 -74.8483       9 -75.2505      10 -75.4108
      11 -74.6359      12 -74.8475      13 -75.2507      14 -75.4113      15 -74.6353
      16 -74.8475      17 -75.2506      18 -75.4113      19 -74.6359      20 -74.8471
      21 -75.2510      22 -75.4113      23 -74.6360      24 -74.8477      25 -75.2506
      26 -75.4120      27 -74.6358      28 -74.8481      29 -75.2509      30 -75.4121
      31 -74.6358      32 -74.8471      33 -75.2502      34 -75.4120      35 -74.6350
      36 -74.8482      37 -75.2505      38 -75.4119      39 -74.6354      40 -74.8466
      41 -75.2504      42 -75.4109      43 -74.6362      44 -74.8473      45 -75.2510
      46 -75.4109      47 -74.6360      48 -74.8478      49 -40.6321      50 -40.6322
      51 -40.6323      52 -40.6323      53 -40.6321      54 -40.6323      55 -40.6324
      56 -40.6323      57 -40.6324      58 -40.6323      59 -40.6324      60 -40.6323
      61 -40.5105      62 -40.5105      63 -40.5107      64 -40.5106      65 -40.5106
      66 -40.5106      67 -40.5106      68 -40.5106      69 -40.5107      70 -40.5105
      71 -40.5108      72 -40.5107      73 -46.0901      74 -46.0900      75 -46.0900
      76 -46.0900      77 -46.0901      78 -46.0900      79 -46.0900      80 -46.0901
      81 -46.0899      82 -46.0900      83 -46.0901      84 -46.0901      85 -99.6782
      86 -99.6781      87 -99.6781      88 -99.6780      89 -99.6782      90 -99.6780
      91 -99.6781      92 -99.6782      93 -99.6780      94 -99.6780      95 -99.6781
      96 -99.6782
```

#### The Sr-on-Ba antisite at 0

VASP's energies, step by step, were these.

```
   1 F= -.22036227E+04 E0= -.22036227E+04  d E =-.551309E-29
   1 F= -.22036297E+04 E0= -.22036297E+04  d E =-.220363E+04
   2 F= -.22036469E+04 E0= -.22036469E+04  d E =-.220365E+04
   3 F= -.22036408E+04 E0= -.22036408E+04  d E =-.220364E+04
   4 F= -.22036512E+04 E0= -.22036512E+04  d E =-.220365E+04
   5 F= -.22036502E+04 E0= -.22036502E+04  d E =-.220365E+04
   6 F= -.22036538E+04 E0= -.22036538E+04  d E =-.220365E+04
   7 F= -.22036526E+04 E0= -.22036526E+04  d E =-.220365E+04
   8 F= -.22036544E+04 E0= -.22036544E+04  d E =-.220365E+04
   1 F= -.22036538E+04 E0= -.22036538E+04  d E =-.166876E-34

  free  energy   TOTEN  =     -2203.65384464 eV
  energy  without entropy=    -2203.65384464  energy(sigma->0) =    -2203.65384464
```

The difference from the perfect cell is −2203.6538 − (−2214.6437) = 10.990 eV. So the formation energy changes by (10.990) − (10.993) = 0.00 eV. The relaxation took 20 min of wall time on 16 CPU cores.

#### The Pb-on-Ba antisite at 0

VASP's energies, step by step, were these.

```
   1 F= -.22409260E+04 E0= -.22409260E+04  d E =-.119015E-32
   1 F= -.22409256E+04 E0= -.22409256E+04  d E =-.224093E+04
   2 F= -.22410007E+04 E0= -.22410007E+04  d E =-.224100E+04
   3 F= -.22409936E+04 E0= -.22409936E+04  d E =-.224099E+04
   4 F= -.22410305E+04 E0= -.22410305E+04  d E =-.224103E+04
   5 F= -.22410244E+04 E0= -.22410244E+04  d E =-.224102E+04
   6 F= -.22410370E+04 E0= -.22410370E+04  d E =-.224104E+04
   7 F= -.22410331E+04 E0= -.22410331E+04  d E =-.224103E+04
   8 F= -.22410399E+04 E0= -.22410399E+04  d E =-.224104E+04
   9 F= -.22410383E+04 E0= -.22410383E+04  d E =-.224104E+04
  10 F= -.22410404E+04 E0= -.22410404E+04  d E =-.224104E+04
   1 F= -.22410394E+04 E0= -.22410394E+04  d E =-.169342E-33
   1 F= -.22410406E+04 E0= -.22410406E+04  d E =-.360160E-32

  free  energy   TOTEN  =     -2241.04057908 eV
  energy  without entropy=    -2241.04057908  energy(sigma->0) =    -2241.04057908
```

The difference from the perfect cell is −2241.0406 − (−2214.6437) = −26.397 eV. So the formation energy changes by (−26.397) − (−26.420) = +0.02 eV. The relaxation took 28 min of wall time on 16 CPU cores.

The tables and diagrams keep the smaller cell's energies, so that all the defects are treated alike.

### Equilibrium

A charge state's concentration is its sites per cm³ times exp(−E_f/kT), held below the number of sites, which a defect's charges share, and the Fermi level is where all charges cancel. Different defects don't compete for a site. Only the chosen site and its equivalents are counted. The entropy of vibrations and of spins is left out, as are clusters of defects. Free carriers follow Boltzmann's statistics in one parabolic valley, whose mass comes from the curvatures along x, y and z at the band's very edge. Those are taken from the calculation that relaxed the crystal. In a band this undercounts the states, and so the carriers, if there are several valleys, other bands near the edge, or a heavy direction between the axes. For holes the inverse masses along x, y and z are 0.231, 0.388 and 0.294, so the mass is (1² × 4.33 × 2.58 × 3.40)^(1/3) = 3.36, where the first factor is the edge's degeneracy. For electrons the inverse masses along x, y and z are 0.399, 1.018 and 1.186, so the mass is (1² × 2.51 × 0.98 × 0.84)^(1/3) = 1.28, where the first factor is the edge's degeneracy. A band then offers 2(2πmkT/h²)^(3/2) states, which at 600 K is 4.4×10²⁰ cm⁻³ for holes and 1.0×10²⁰ cm⁻³ for electrons. Self-trapped carriers count towards the neutrality too, with one site on each ion of the kind that holds them. The temperatures are chosen to show the trend, and aren't a recipe for growth. The crystal may not survive the higher ones.

#### O-rich

|  | 450 K | 600 K | 750 K | 900 K | E_f at 600 K (eV) |
|---|---|---|---|---|---|
| Fermi level (eV) | 1.59 | 1.59 | 1.59 | 1.59 |  |
| Sr-on-Ba antisite at 0 (cm⁻³) | 5.3×10²¹ | 4.9×10²¹ | 4.6×10²¹ | 4.4×10²¹ | −0.06 |
| Pb-on-Ba antisite at 0 (cm⁻³) | 2.4×10²⁰ | 5.1×10²⁰ | 8.0×10²⁰ | 1.1×10²¹ | 0.13 |
| Ba-on-Sr antisite at 0 (cm⁻³) | 2.7×10¹⁸ | 1.9×10¹⁹ | 6.0×10¹⁹ | 1.3×10²⁰ | 0.30 |
| Ba-on-Pb antisite at 0 (cm⁻³) | 1.3×10¹⁵ | 6.0×10¹⁶ | 6.1×10¹⁷ | 2.9×10¹⁸ | 0.60 |
| Pb-on-Sr antisite at 0 (cm⁻³) | 5.5×10¹⁴ | 3.2×10¹⁶ | 3.7×10¹⁷ | 1.9×10¹⁸ | 0.63 |
| Hg-on-Pb antisite at 0 (cm⁻³) | 3.9×10¹⁴ | 2.5×10¹⁶ | 3.0×10¹⁷ | 1.6×10¹⁸ | 0.65 |
| Sr-on-Pb antisite at 0 (cm⁻³) | 3.3×10¹⁴ | 2.2×10¹⁶ | 2.7×10¹⁷ | 1.5×10¹⁸ | 0.65 |
| Hg-on-Ba antisite at 0 (cm⁻³) | 2.1×10¹¹ | 8.8×10¹³ | 3.3×10¹⁵ | 3.7×10¹⁶ | 0.94 |
| Hg-on-Sr antisite at 0 (cm⁻³) | 7.8×10¹⁰ | 4.2×10¹³ | 1.8×10¹⁵ | 2.3×10¹⁶ | 0.97 |
| O interstitial at 0 (cm⁻³) | 1.6×10⁹ | 2.3×10¹² | 1.8×10¹⁴ | 3.3×10¹⁵ | 1.12 |
| O vacancy at 0 (cm⁻³) | 1.3×10⁸ | 3.5×10¹¹ | 4.0×10¹³ | 9.3×10¹⁴ | 1.22 |
| Pb-on-Ba antisite at −1 (cm⁻³) | 5.7×10⁷ | 1.7×10¹¹ | 2.0×10¹³ | 4.6×10¹⁴ | 1.26 |
| Sr-on-Ba antisite at −1 (cm⁻³) | 2.0×10⁶ | 1.3×10¹⁰ | 2.4×10¹² | 7.6×10¹³ | 1.32 |
| Hg-on-Ba antisite at −1 (cm⁻³) | 1.2×10⁶ | 1.0×10¹⁰ | 2.2×10¹² | 8.0×10¹³ | 1.41 |
| Free holes (cm⁻³) | 3.9×10² | 1.8×10⁷ | 1.3×10¹⁰ | 1.1×10¹² |  |
| Free electrons (cm⁻³) | 6.6×10⁰ | 5.6×10⁵ | 5.3×10⁸ | 5.3×10¹⁰ |  |
| Fermi level after cooling to 300 K (eV) | 1.44 | 1.30 | 1.25 | 1.22 |  |
| Free holes after cooling (cm⁻³) | under 1 | under 1 | under 1 | under 1 |  |
| Free electrons after cooling (cm⁻³) | under 1 | under 1 | under 1 | under 1 |  |
| Self-trapped holes (cm⁻³) | 6.0×10⁷ | 2.0×10¹¹ | 2.7×10¹³ | 7.0×10¹⁴ |  |
| Self-trapped holes after cooling (cm⁻³) | 2.3×10³ | 5.5×10⁵ | 3.9×10⁶ | 1.4×10⁷ |  |
| Self-trapped electrons (cm⁻³) | 5.0×10⁵ | 5.1×10⁹ | 1.3×10¹² | 5.1×10¹³ |  |
| Self-trapped electrons after cooling (cm⁻³) | under 1 | under 1 | under 1 | under 1 |  |

The neutrality was solved again 300 times, with each formation and trapping energy drawn independently from its error bar. The middle 68% of those put the Fermi level at 600 K at 1.50 to 1.62 eV and the Sr-on-Ba antisite at 0 at 4.6×10²¹ to 5.1×10²¹ cm⁻³, and after cooling gave under 1 free holes and under 1 free electrons per cm³, with 4.7×10³ to 2.5×10⁷ self-trapped holes.

When O-rich, the Sr-on-Ba antisite at 0 fills 75% of the sites equivalent to its own at 600 K, which is beyond the dilute limit, so the figures only show that such disorder is easy.

#### O-poor

|  | 450 K | 600 K | 750 K | 900 K | E_f at 600 K (eV) |
|---|---|---|---|---|---|
| Fermi level (eV) | 1.59 | 1.59 | 1.59 | 1.59 |  |
| Sr-on-Ba antisite at 0 (cm⁻³) | 5.3×10²¹ | 4.9×10²¹ | 4.6×10²¹ | 4.4×10²¹ | −0.06 |
| Pb-on-Ba antisite at 0 (cm⁻³) | 2.4×10²⁰ | 5.2×10²⁰ | 8.1×10²⁰ | 1.1×10²¹ | 0.13 |
| Ba-on-Sr antisite at 0 (cm⁻³) | 2.7×10¹⁸ | 1.9×10¹⁹ | 6.0×10¹⁹ | 1.3×10²⁰ | 0.30 |
| Ba-on-Pb antisite at 0 (cm⁻³) | 1.2×10¹⁵ | 5.9×10¹⁶ | 6.0×10¹⁷ | 2.8×10¹⁸ | 0.60 |
| Pb-on-Sr antisite at 0 (cm⁻³) | 5.6×10¹⁴ | 3.3×10¹⁶ | 3.8×10¹⁷ | 1.9×10¹⁸ | 0.63 |
| Sr-on-Pb antisite at 0 (cm⁻³) | 3.2×10¹⁴ | 2.2×10¹⁶ | 2.7×10¹⁷ | 1.4×10¹⁸ | 0.65 |
| O vacancy at 0 (cm⁻³) | 2.2×10¹² | 5.1×10¹⁴ | 1.3×10¹⁶ | 1.2×10¹⁷ | 0.85 |
| Pb-on-Hg antisite at 0 (cm⁻³) | 2.8×10¹¹ | 1.1×10¹⁴ | 4.0×10¹⁵ | 4.3×10¹⁶ | 0.92 |
| Hg-on-Pb antisite at 0 (cm⁻³) | 9.0×10⁸ | 1.5×10¹² | 1.3×10¹⁴ | 2.4×10¹⁵ | 1.15 |
| Pb-on-Ba antisite at −1 (cm⁻³) | 5.8×10⁷ | 1.8×10¹¹ | 2.1×10¹³ | 5.1×10¹⁴ | 1.25 |
| Sr-on-Hg antisite at 0 (cm⁻³) | 9.0×10⁶ | 4.7×10¹⁰ | 7.9×10¹² | 2.4×10¹⁴ | 1.33 |
| Ba-on-Hg antisite at 0 (cm⁻³) | 8.1×10⁶ | 4.3×10¹⁰ | 7.4×10¹² | 2.3×10¹⁴ | 1.33 |
| Sr-on-Ba antisite at −1 (cm⁻³) | 2.0×10⁶ | 1.3×10¹⁰ | 2.5×10¹² | 8.3×10¹³ | 1.32 |
| Hg-on-Ba antisite at 0 (cm⁻³) | 5.0×10⁵ | 5.4×10⁹ | 1.4×10¹² | 5.7×10¹³ | 1.44 |
| Free holes (cm⁻³) | 3.9×10² | 1.8×10⁷ | 1.2×10¹⁰ | 9.7×10¹¹ |  |
| Free electrons (cm⁻³) | 6.6×10⁰ | 5.7×10⁵ | 5.6×10⁸ | 5.8×10¹⁰ |  |
| Fermi level after cooling to 300 K (eV) | 1.57 | 1.45 | 1.35 | 1.30 |  |
| Free holes after cooling (cm⁻³) | under 1 | under 1 | under 1 | under 1 |  |
| Free electrons after cooling (cm⁻³) | under 1 | under 1 | under 1 | under 1 |  |
| Self-trapped holes (cm⁻³) | 6.1×10⁷ | 2.0×10¹¹ | 2.5×10¹³ | 6.4×10¹⁴ |  |
| Self-trapped holes after cooling (cm⁻³) | 1.3×10¹ | 1.4×10³ | 7.7×10⁴ | 6.2×10⁵ |  |
| Self-trapped electrons (cm⁻³) | 5.0×10⁵ | 5.3×10⁹ | 1.4×10¹² | 5.5×10¹³ |  |
| Self-trapped electrons after cooling (cm⁻³) | under 1 | under 1 | under 1 | under 1 |  |

The neutrality was solved again 300 times, with each formation and trapping energy drawn independently from its error bar. The middle 68% of those put the Fermi level at 600 K at 1.50 to 1.64 eV and the Sr-on-Ba antisite at 0 at 4.6×10²¹ to 5.1×10²¹ cm⁻³, and after cooling gave under 1 free holes and under 1 free electrons per cm³, with 3.2×10¹ to 3.5×10⁴ self-trapped holes.

When O-poor, the Sr-on-Ba antisite at 0 fills 75% of the sites equivalent to its own at 600 K, which is beyond the dilute limit, so the figures only show that such disorder is easy.

In cooling, each kind of defect keeps the number that it had when hot, and only its charge changes.

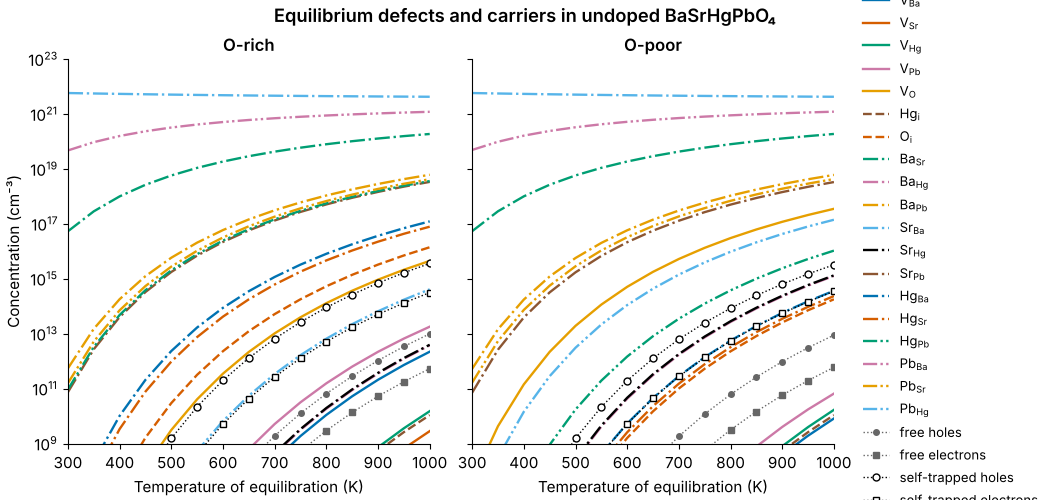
The concentrations of defects, summed over their charge states, and of carriers, if the crystal reaches equilibrium at each temperature. The formation energies and chemical potentials are those at 0 K. Two defects that compensate each other have nearly the same curve, so one can hide the other. What stays below the axis is left out.

#### With the masses of the whole bands

The calculation of the carriers' transport fitted the whole of its own r²SCAN bands, and gave density-of-states masses at 300 K of 6.08 for holes and 1.97 for electrons. Such masses change with the temperature, but held at those values they make 2(2πmkT/h²)^(3/2) at 600 K 1.1×10²¹ and 2.0×10²⁰ cm⁻³. Solving the neutrality again with them shows how much the masses matter.

| Condition | Fermi level at 600 K (eV) | Free holes (cm⁻³) | Free electrons (cm⁻³) | Holes after cooling (cm⁻³) | Electrons after cooling (cm⁻³) |
|---|---|---|---|---|---|
| O-rich | 1.59 | 4.4×10⁷ | 1.1×10⁶ | under 1 | under 1 |
| O-poor | 1.59 | 4.3×10⁷ | 1.1×10⁶ | under 1 | under 1 |

Everything else here keeps the masses at the edges.

#### Every corner

The two conditions needn't be the extremes for the carriers, so here is the equilibrium at 600 K at each corner of the chemical potentials, in the order of their table.

| Δμ (eV) | Fermi level (eV) | Commonest defect (cm⁻³) | Holes after cooling (cm⁻³) | Electrons after cooling (cm⁻³) |
|---|---|---|---|---|
| −4.67 −4.98 0.06 −1.51 −1.19 | 1.59 | Sr-on-Ba antisite at 0, 4.9×10²¹ | under 1 | under 1 |
| −4.17 −4.48 0.06 −1.01 −1.57 | 1.59 | Sr-on-Ba antisite at 0, 4.9×10²¹ | under 1 | under 1 |
| −4.42 −4.73 0.06 −1.51 −1.31 | 1.65 | Sr-on-Ba antisite at 0, 4.9×10²¹ | under 1 | under 1 |
| −4.50 −4.82 0.06 −1.18 −1.36 | 1.54 | Sr-on-Ba antisite at 0, 4.9×10²¹ | under 1 | under 1 |

### Limits on doping

Doping moves the Fermi level towards a band, which makes the defects of opposite sign cheaper, and it stops where one of them costs nothing. Each limit is taken at the point of the chemical potentials' region that favours it most, which a linear programme finds, and which can lie between corners. For p-type doping that is Δμ = −4.42 eV for Ba, −4.73 eV for Sr, 0.06 eV for Hg, −1.51 eV for Pb and −1.31 eV for O. For n-type doping that is Δμ = −4.23 eV for Ba, −4.55 eV for Sr, 0.06 eV for Hg, −1.14 eV for Pb and −1.50 eV for O. Even under the best conditions for p-type doping, the Pb-on-Sr antisite at +2 costs nothing once the Fermi level falls to 0.60 eV, which is 0.60 eV short of the valence band. Even under the best conditions for n-type doping, the Pb-on-Ba antisite at −2 (tied with the Pb vacancy at −2) costs nothing once the Fermi level rises to 2.62 eV, which is 0.67 eV short of the conduction band. This says nothing of whether a suitable dopant exists.

### Limits

The supercell has 56 atoms. In 96 atoms the energy changed by 0.00 eV for the Sr-on-Ba antisite at 0 and +0.02 eV for the Pb-on-Ba antisite at 0. Each kind was calculated on one site, from one start for each charge, except for the few that were started again, where the lowest corrected formation energy counts. Clusters and impurities are left out, so the commonest defect is only that among defects of single atoms. The error bars cover the k-points, the charge correction and the unfinished relaxation, and leave out the cell's size, the functional and any lower minimum that no start found. The two functionals put the valence and conduction edges 0.46 and 0.30 eV apart. A level's distance from an edge depends on the functional by at least that much, and by more for any that gives a wider gap than HSE06. A level outside the semilocal gap is in the gap only by that shift, and may really be shallow. Charges beyond those listed weren't tried. Semilocal DFT tends to bind holes too weakly.

For the Sr-on-Ba antisite at −2 the last electron's orbital lies largely on two host O, 5.1 and 5.5 Å away, so the host may be trapping it rather than the defect; a level that involves such a charge is doubtful, as the charge correction puts the carrier at the defect.

## Optical transitions of the defects in polymorph F1 of BaSrHgPbO₄

Light moves an electron faster than the atoms can follow. So a defect absorbs at its level's distance from a band plus the energy by which its new charge then relaxes, and emits at that distance less the relaxation of its old one. Each of those relaxation energies needs one charge calculated with the atoms where the other charge had left them.

The supercell of 56 atoms, the settings of VASP's r²SCAN+rVV10, the formation energy and the crystal's chemical potentials are those of the native point defects. There the perfect cell's energy was −1291.8194 eV, and HSE06's band edges gave E_v = 1.495 eV and a gap of 3.29 eV.

In such a cell the atoms screen the old charge q′, and only the electrons screen the new one, q. A unit charge's images cost 0.4500 eV with the electronic permittivity (as DFT gave it for the dielectric response, with principal values of 4.12, 4.54 and 4.74) and 0.1777 eV with the static one, so the relaxed atoms hold a charge p = −q′(1 − 0.1777/0.4500). After Gake, Kumagai, Freysoldt and Oba, the correction is then the old charge's own, less 0.4500(q′ + p)², plus 0.4500(q + p)², less (q + p)C + (q − q′)C′. C is the constant by which the sudden change of potential at the far atoms differs from a point charge's, and C′ is the old charge's such constant, from its table. That point charge is put on the atom with the largest share of the orbital, if that is over a quarter, and otherwise on the defect. A transition's error bar has those two constants' scatter and the two states' change with k. Levels in the gap were taken with common defects first. The list needn't be complete, and some of its defects may be rare.

### The Sr-on-Ba antisite (0/−1)

Among the native defects, the two relaxed states gave these values.

| State | E_defect − E_perfect (eV) | Far atoms' constant (V) | E_corr (eV) | E_f against the pure elements, at E_F = 0 (eV) |
|---|---|---|---|---|
| Sr-on-Ba antisite at 0 | 10.993 | 0.000 | 0.000 | −0.37 |
| Sr-on-Ba antisite at −1 | 15.311 | −0.030 | 0.148 | 2.60 |

At charge 0, with the atoms of charge −1, VASP ended with these iterations and levels, in eV.

```
       N       E                     dE             d eps       ncg     rms          rms(c)
...
DAV:   3    -0.127979595252E+04   -0.79943E-02   -0.54942E-01   616   0.175E+00    0.184E+00
DAV:   4    -0.127978599058E+04    0.99619E-02   -0.12345E-01   712   0.115E+00    0.100E+00
DAV:   5    -0.127978781340E+04   -0.18228E-02   -0.29137E-02   672   0.403E-01    0.290E-01
DAV:   6    -0.127978725655E+04    0.55685E-03   -0.42602E-03   776   0.231E-01    0.129E-01
DAV:   7    -0.127978741612E+04   -0.15957E-03   -0.49218E-03   560   0.179E-01    0.112E-01
DAV:   8    -0.127978734086E+04    0.75265E-04   -0.74440E-04   496   0.908E-02
   1 F= -.12797873E+04 E0= -.12797873E+04  d E =-.467260E-46

  free  energy   TOTEN  =     -1279.78734086 eV
  energy  without entropy=    -1279.78734086  energy(sigma->0) =    -1279.78734086

 k-point     1 :       0.2300   -0.2300    0.4580
  band No.  band energies     occupation
    240       1.6406      2.00000
    241       1.7283      2.00000
    242       1.8013      2.00000
    243       1.8301      2.00000
    244       1.8564      2.00000
    245       1.9191      2.00000
    246       3.0966      0.00000
    247       4.6803      0.00000
    248       4.7705      0.00000
    249       4.8625      0.00000
    250       5.0360      0.00000
    251       5.1288      0.00000
```

This single point took 2 min of wall time on 16 CPU cores. Its potentials at the atoms were these, and are compared with those of the old charge's relaxed cell. Its atoms are O 1 to 28, Sr 29 to 36, Ba 37 to 42, Hg 43 to 49 and Pb 50 to 56.

```
       1 -75.4585       2 -75.4008       3 -74.6048       4 -74.9253       5 -75.2690
       6 -75.5835       7 -74.5501       8 -74.7959       9 -75.1928      10 -75.4141
      11 -74.6354      12 -74.8577      13 -75.2039      14 -75.3639      15 -74.7394
      16 -75.0406      17 -75.2298      18 -75.7340      19 -74.6172      20 -74.8211
      21 -75.1779      22 -75.3750      23 -74.9330      24 -74.9606      25 -75.4008
      26 -75.3464      27 -74.5515      28 -74.8531      29 -40.6388      30 -41.0441
      31 -40.6899      32 -40.7156      33 -40.6268      34 -40.8766      35 -40.6008
      36 -40.6825      37 -40.4601      38 -40.5614      39 -40.5409      40 -40.6007
      41 -40.4841      42 -40.4516      43 -46.5612      44 -46.1246      45 -46.0300
      46 -46.0209      47 -46.0573      48 -45.9933      49 -46.3486      50 -99.6536
      51 -99.5923      52 -99.6568      53 -99.8031      54 -99.7389      55-100.0520
      56 -99.6273
```

Here p = 0.605, and C = 0.057 V with a scatter of 0.053 V, so the correction is 0.148 − 0.4500 × (−0.395)² + 0.4500 × (0.605)² − (0.605)(0.057) − (+1)(−0.030) = +0.238 eV. Charge 0 then relaxes by (−1279.7873 + (0.238)) − (−1280.8267 + (0.000)) = 1.28 eV.

At charge −1, with the atoms of charge 0, VASP ended with these iterations and levels, in eV.

```
       N       E                     dE             d eps       ncg     rms          rms(c)
...
DAV:  11    -0.127618851575E+04   -0.38298E-01   -0.60622E-01  1496   0.173E+00    0.149E+00
DAV:  12    -0.127619421917E+04   -0.57034E-02   -0.56121E-02  1584   0.786E-01    0.913E-01
DAV:  13    -0.127619917349E+04   -0.49543E-02   -0.14932E-02  1320   0.349E-01    0.352E-01
DAV:  14    -0.127619921921E+04   -0.45720E-04   -0.30322E-03  1552   0.198E-01    0.168E-01
DAV:  15    -0.127619903883E+04    0.18039E-03   -0.23683E-03  1160   0.127E-01    0.965E-02
DAV:  16    -0.127619910960E+04   -0.70774E-04   -0.43762E-04   856   0.574E-02
   1 F= -.12761991E+04 E0= -.12761954E+04  d E =-.740212E-02  mag=     1.0000

  free  energy   TOTEN  =     -1276.19910960 eV
  energy  without entropy=    -1276.19170748  energy(sigma->0) =    -1276.19540854

 spin component 1
 k-point     1 :       0.2300   -0.2300    0.4580
  band No.  band energies     occupation
    241       1.6940      1.00000
    242       1.7400      1.00000
    243       1.7901      1.00000
    244       1.8094      1.00000
    245       1.8570      1.00000
    246       4.6149      0.82076
    247       4.6409      0.17924
    248       4.9306      0.00000
    249       4.9732      0.00000
    250       5.0204      0.00000
    251       5.1393      0.00000
    252       5.2221      0.00000
 spin component 2
 k-point     1 :       0.2300   -0.2300    0.4580
  band No.  band energies     occupation
    240       1.7030      1.00000
    241       1.7118      1.00000
    242       1.7649      1.00000
    243       1.8111      1.00000
    244       1.8257      1.00000
    245       1.8767      1.00000
    246       4.7115      0.00000
    247       4.7472      0.00000
    248       5.0033      0.00000
    249       5.0347      0.00000
    250       5.0828      0.00000
    251       5.2243      0.00000
```

This single point took 8 min of wall time on 16 CPU cores. Its potentials at the atoms were these, and are compared with those of the old charge's relaxed cell. Its atoms are O 1 to 28, Sr 29 to 36, Ba 37 to 42, Hg 43 to 49 and Pb 50 to 56.

```
       1 -75.1331       2 -75.4452       3 -74.6751       4 -74.8810       5 -75.1903
       6 -75.4206       7 -74.7429       8 -74.8907       9 -75.2504      10 -75.3966
      11 -74.6818      12 -74.8998      13 -75.2241      14 -75.4522      15 -74.6363
      16 -74.8887      17 -75.1511      18 -75.3702      19 -74.7046      20 -74.9157
      21 -75.2231      22 -75.3837      23 -74.6311      24 -74.8871      25 -75.2126
      26 -75.4474      27 -74.6273      28 -74.8688      29 -40.6579      30 -41.1242
      31 -40.7806      32 -40.7426      33 -40.7611      34 -40.7405      35 -40.7361
      36 -40.8285      37 -40.5721      38 -40.6409      39 -40.6138      40 -40.6065
      41 -40.6383      42 -40.5501      43 -45.9798      44 -46.0283      45 -46.0978
      46 -46.0365      47 -46.0114      48 -46.0422      49 -46.0582      50 -99.7068
      51 -99.7657      52 -99.7061      53 -99.6478      54 -99.7321      55 -99.6477
      56 -99.6602
```

Here p = 0.000, and C = −0.153 V with a scatter of 0.054 V, so the correction is 0.000 − 0.4500 × (0.000)² + 0.4500 × (−1.000)² − (−1.000)(−0.153) − (−1)(0.000) = +0.297 eV. Charge −1 then relaxes by (−1276.1954 + (0.297)) − (−1276.5081 + (0.148)) = 0.46 eV. At these atoms the electron is spread widely enough to count as a band's, so the defect's own relaxation energy may be larger than this.

The level is the difference of the two formation energies, 2.60 − (−0.37) = 2.97 eV above the valence band. Charge −1 is never the lowest, so it is metastable. A carrier spread out at the other charge's atoms, so the marked energies may be only bounds, with no band shape.

| The carrier comes from or goes to the | Zero-phonon line (eV) | Absorption (eV) | Emission (eV) | Width at 300 K (eV) |
|---|---|---|---|---|
| conduction band | 3.29 − 2.97 = 0.32 | 0.32 + 1.28 = 1.60 ± 0.19 | 0.32 − 0.46 = −0.14 ± 0.07 or less (so no light) |  |
| valence band | 2.97 | 2.97 + 0.46 = 3.43 ± 0.07 or more | 2.97 − 1.28 = 1.69 ± 0.19 |  |

### The Sr-on-Ba antisite (−1/−2)

Among the native defects, the two relaxed states gave these values.

| State | E_defect − E_perfect (eV) | Far atoms' constant (V) | E_corr (eV) | E_f against the pure elements, at E_F = 0 (eV) |
|---|---|---|---|---|
| Sr-on-Ba antisite at −1 | 15.311 | −0.030 | 0.148 | 2.60 |
| Sr-on-Ba antisite at −2 | 18.879 | −0.055 | 0.600 | 5.13 |

At charge −1, with the atoms of charge −2, VASP ended with these iterations and levels, in eV.

```
       N       E                     dE             d eps       ncg     rms          rms(c)
...
DAV:  11    -0.127591435130E+04   -0.49886E-01   -0.73949E-01  1424   0.188E+00    0.143E+00
DAV:  12    -0.127591945750E+04   -0.51062E-02   -0.94372E-02  1528   0.944E-01    0.934E-01
DAV:  13    -0.127592378097E+04   -0.43235E-02   -0.29646E-02  1536   0.454E-01    0.425E-01
DAV:  14    -0.127592452749E+04   -0.74653E-03   -0.70833E-03  1280   0.238E-01    0.144E-01
DAV:  15    -0.127592462548E+04   -0.97991E-04   -0.46042E-03  1352   0.148E-01    0.888E-02
DAV:  16    -0.127592468882E+04   -0.63334E-04   -0.53705E-04   912   0.640E-02
   1 F= -.12759247E+04 E0= -.12759247E+04  d E =-.999895E-13  mag=     1.0000

  free  energy   TOTEN  =     -1275.92468882 eV
  energy  without entropy=    -1275.92468882  energy(sigma->0) =    -1275.92468882

 spin component 1
 k-point     1 :       0.2300   -0.2300    0.4580
  band No.  band energies     occupation
    241       1.6857      1.00000
    242       1.7664      1.00000
    243       1.8113      1.00000
    244       1.8309      1.00000
    245       1.8971      1.00000
    246       2.1673      1.00000
    247       4.6397      0.00000
    248       4.7077      0.00000
    249       4.8291      0.00000
    250       4.9639      0.00000
    251       5.0377      0.00000
    252       5.1718      0.00000
 spin component 2
 k-point     1 :       0.2300   -0.2300    0.4580
  band No.  band energies     occupation
    240       1.6945      1.00000
    241       1.7307      1.00000
    242       1.8000      1.00000
    243       1.8456      1.00000
    244       1.8978      1.00000
    245       2.0426      1.00000
    246       2.8785      0.00000
    247       4.6556      0.00000
    248       4.7519      0.00000
    249       4.8729      0.00000
    250       4.9756      0.00000
    251       5.0712      0.00000
```

This single point took 4 min of wall time on 16 CPU cores. Its potentials at the atoms were these, and are compared with those of the old charge's relaxed cell. Its atoms are O 1 to 28, Sr 29 to 36, Ba 37 to 42, Hg 43 to 49 and Pb 50 to 56.

```
       1 -74.5592       2 -75.4809       3 -74.6979       4 -74.9406       5 -75.2707
       6 -75.5365       7 -74.5444       8 -74.8209       9 -75.2288      10 -75.4631
      11 -74.6327      12 -74.8799      13 -75.3237      14 -75.3987      15 -74.7090
      16 -75.0589      17 -75.2982      18 -74.8108      19 -74.5428      20 -74.8316
      21 -75.2654      22 -75.4519      23 -74.7893      24 -74.9552      25 -75.3871
      26 -75.4001      27 -74.6427      28 -74.8805      29 -40.6317      30 -41.0790
      31 -40.5240      32 -40.6766      33 -40.7476      34 -40.9029      35 -40.6897
      36 -40.7184      37 -40.5189      38 -40.6042      39 -40.3678      40 -40.6929
      41 -40.4593      42 -40.4683      43 -45.6282      44 -46.1737      45 -46.0826
      46 -46.1534      47 -46.1867      48 -46.0960      49 -46.3256      50 -99.7442
      51 -99.6120      52 -99.6847      53 -99.8162      54 -99.8675      55-100.0058
      56 -99.7170
```

Here p = 1.210, and C = 0.211 V with a scatter of 0.284 V, so the correction is 0.600 − 0.4500 × (−0.790)² + 0.4500 × (0.210)² − (0.210)(0.211) − (+1)(−0.055) = +0.350 eV. Charge −1 then relaxes by (−1275.9247 + (0.350)) − (−1276.5081 + (0.148)) = 0.79 eV.

At charge −2, with the atoms of charge −1, VASP ended with these iterations and levels, in eV.

```
       N       E                     dE             d eps       ncg     rms          rms(c)
...
DAV:   3    -0.127226493994E+04    0.32533E-02   -0.54537E-01   648   0.170E+00    0.176E+00
DAV:   4    -0.127225535594E+04    0.95840E-02   -0.10800E-01   672   0.105E+00    0.939E-01
DAV:   5    -0.127225791777E+04   -0.25618E-02   -0.50379E-02   688   0.495E-01    0.443E-01
DAV:   6    -0.127225627267E+04    0.16451E-02   -0.97993E-03   720   0.338E-01    0.110E-01
DAV:   7    -0.127225663111E+04   -0.35844E-03   -0.37482E-03   616   0.145E-01    0.101E-01
DAV:   8    -0.127225662232E+04    0.87905E-05   -0.30797E-04   352   0.613E-02
   1 F= -.12722566E+04 E0= -.12722566E+04  d E =-.231467E-23

  free  energy   TOTEN  =     -1272.25662232 eV
  energy  without entropy=    -1272.25662232  energy(sigma->0) =    -1272.25662232

 k-point     1 :       0.2300   -0.2300    0.4580
  band No.  band energies     occupation
    241       1.7432      2.00000
    242       1.7794      2.00000
    243       1.8802      2.00000
    244       1.9353      2.00000
    245       2.0368      2.00000
    246       4.2634      2.00000
    247       4.5558      0.00000
    248       4.8075      0.00000
    249       4.8483      0.00000
    250       4.9491      0.00000
    251       5.0633      0.00000
    252       5.1747      0.00000
```

This single point took 2 min of wall time on 16 CPU cores. Its potentials at the atoms were these, and are compared with those of the old charge's relaxed cell. Its atoms are O 1 to 28, Sr 29 to 36, Ba 37 to 42, Hg 43 to 49 and Pb 50 to 56.

```
       1 -73.6717       2 -75.5110       3 -74.8670       4 -74.9625       5 -75.3686
       6 -75.2641       7 -74.7868       8 -74.9568       9 -75.4704      10 -75.6082
      11 -74.6370      12 -74.9123      13 -75.3392      14 -75.6442      15 -74.7198
      16 -74.9549      17 -75.3704      18 -74.0605      19 -74.4719      20 -74.9297
      21 -75.3858      22 -75.5920      23 -74.4567      24 -74.8433      25 -75.1065
      26 -75.5665      27 -74.7934      28 -74.9343      29 -40.4868      30 -41.1872
      31 -40.4926      32 -40.7168      33 -40.9518      34 -40.6482      35 -40.9282
      36 -40.9361      37 -40.6998      38 -40.6431      39 -40.4264      40 -40.6421
      41 -40.6493      42 -40.5871      43 -44.3247      44 -46.3248      45 -46.3634
      46 -46.1691      47 -46.3109      48 -46.2450      49 -45.8513      50 -99.9461
      51 -99.8641      52 -99.7391      53 -99.7567      54 -99.6138      55 -99.5414
      56 -99.8582
```

Here p = 0.605, and C = −0.148 V with a scatter of 0.169 V, so the correction is 0.148 − 0.4500 × (−0.395)² + 0.4500 × (−1.395)² − (−1.395)(−0.148) − (−1)(−0.030) = +0.717 eV. Charge −2 then relaxes by (−1272.2566 + (0.717)) − (−1272.9403 + (0.600)) = 0.80 eV.

The level is the difference of the two formation energies, 5.13 − (2.60) = 2.53 eV above the valence band. Between the two relaxed structures the atoms move by ΔQ = √(Σ m Δr²) = 5.84 amu^½ Å, and the furthest by 0.50 Å. Charge −1 is never the lowest, so it is metastable. ΔQ counts only the supercell's atoms, so the frequency takes the relaxation energies E′ before any correction, 0.583 eV at charge −1 and 0.684 eV at −2. Taking that one coordinate as harmonic, ħω = ħ√(2E′)/ΔQ is then 11.9 and 12.9 meV. The Huang–Rhys factors, the corrected energies over those, are 65.8 and 61.9. An emission band's width is √(8 ln 2) S_g ħω_g √(coth(ħω_e/2kT)/S_e), where g is the state that it ends in and e the one that it starts from.

| The carrier comes from or goes to the | Zero-phonon line (eV) | Absorption (eV) | Emission (eV) | Width at 300 K (eV) |
|---|---|---|---|---|
| conduction band | 3.29 − 2.53 = 0.77 | 0.77 + 0.79 = 1.55 ± 0.19 | 0.77 − 0.80 = −0.03 ± 0.30 (so no light) |  |
| valence band | 2.53 | 2.53 + 0.80 = 3.33 ± 0.30 | 2.53 − 0.79 = 1.74 ± 0.19 | 0.48 |

### The Pb-on-Ba antisite (0/−1)

Among the native defects, the two relaxed states gave these values.

| State | E_defect − E_perfect (eV) | Far atoms' constant (V) | E_corr (eV) | E_f against the pure elements, at E_F = 0 (eV) |
|---|---|---|---|---|
| Pb-on-Ba antisite at 0 | −26.420 | 0.000 | 0.000 | 3.29 |
| Pb-on-Ba antisite at −1 | −22.235 | −0.146 | 0.032 | 6.01 |

At charge 0, with the atoms of charge −1, VASP ended with these iterations and levels, in eV.

```
       N       E                     dE             d eps       ncg     rms          rms(c)
...
DAV:   3    -0.131719420417E+04   -0.10450E-01   -0.56596E-01   616   0.181E+00    0.183E+00
DAV:   4    -0.131718476735E+04    0.94368E-02   -0.12845E-01   752   0.119E+00    0.101E+00
DAV:   5    -0.131718675353E+04   -0.19862E-02   -0.31014E-02   672   0.421E-01    0.290E-01
DAV:   6    -0.131718635370E+04    0.39984E-03   -0.45776E-03   744   0.235E-01    0.139E-01
DAV:   7    -0.131718648505E+04   -0.13135E-03   -0.58567E-03   576   0.193E-01    0.121E-01
DAV:   8    -0.131718638049E+04    0.10456E-03   -0.92249E-04   544   0.938E-02
   1 F= -.13171864E+04 E0= -.13171864E+04  d E =-.117790E-18

  free  energy   TOTEN  =     -1317.18638049 eV
  energy  without entropy=    -1317.18638049  energy(sigma->0) =    -1317.18638049

 k-point     1 :       0.2300   -0.2300    0.4580
  band No.  band energies     occupation
    242       1.7349      2.00000
    243       1.7991      2.00000
    244       1.8808      2.00000
    245       1.9494      2.00000
    246       1.9729      2.00000
    247       2.1087      2.00000
    248       2.9711      0.00000
    249       4.7734      0.00000
    250       4.8817      0.00000
    251       4.9318      0.00000
    252       5.1840      0.00000
    253       5.2709      0.00000
```

This single point took 6 min of wall time on 16 CPU cores. Its potentials at the atoms were these, and are compared with those of the old charge's relaxed cell. Its atoms are O 1 to 28, Sr 29 to 35, Ba 36 to 41, Hg 42 to 48 and Pb 49 to 56.

```
       1 -75.0370       2 -75.0469       3 -74.6734       4 -74.8826       5 -75.2576
       6 -75.2185       7 -74.4583       8 -74.7257       9 -75.1737      10 -75.4482
      11 -74.4393      12 -74.7362      13 -75.0152      14 -75.3046      15 -75.0648
      16 -74.8613      17 -75.6611      18 -75.2510      19 -74.5007      20 -74.7699
      21 -75.0886      22 -75.7163      23 -75.0756      24 -74.7784      25 -75.0249
      26 -75.0702      27 -74.7777      28 -74.8535      29 -40.4222      30 -40.3315
      31 -40.6451      32 -40.5131      33 -40.6377      34 -40.7026      35 -40.3446
      36 -40.4216      37 -40.3254      38 -40.4152      39 -40.3047      40 -40.4405
      41 -40.3558      42 -45.9022      43 -46.1985      44 -46.0334      45 -45.8148
      46 -46.5427      47 -45.8404      48 -45.9140      49 -99.6243      50 -99.7061
      51 -99.5137      52 -99.5259      53 -99.6201      54 -99.5499      55 -99.7575
      56 -99.8713
```

Here p = 0.605, and C = 0.072 V with a scatter of 0.060 V, so the correction is 0.032 − 0.4500 × (−0.395)² + 0.4500 × (0.605)² − (0.605)(0.072) − (+1)(−0.146) = +0.229 eV. Charge 0 then relaxes by (−1317.1864 + (0.229)) − (−1318.2389 + (0.000)) = 1.28 eV.

At charge −1, with the atoms of charge 0, VASP ended with these iterations and levels, in eV.

```
       N       E                     dE             d eps       ncg     rms          rms(c)
...
DAV:  11    -0.131362957880E+04   -0.43324E-01   -0.75780E-01  1536   0.188E+00    0.142E+00
DAV:  12    -0.131363261158E+04   -0.30328E-02   -0.71738E-02  1552   0.868E-01    0.853E-01
DAV:  13    -0.131363778324E+04   -0.51717E-02   -0.20694E-02  1424   0.391E-01    0.254E-01
DAV:  14    -0.131363717807E+04    0.60517E-03   -0.51319E-03  1528   0.255E-01    0.119E-01
DAV:  15    -0.131363726006E+04   -0.81990E-04   -0.20306E-03  1128   0.992E-02    0.583E-02
DAV:  16    -0.131363729395E+04   -0.33886E-04   -0.19476E-04   600   0.511E-02
   1 F= -.13136373E+04 E0= -.13136373E+04  d E =-.109059E-10  mag=     1.0000

  free  energy   TOTEN  =     -1313.63729395 eV
  energy  without entropy=    -1313.63729395  energy(sigma->0) =    -1313.63729395

 spin component 1
 k-point     1 :       0.2300   -0.2300    0.4580
  band No.  band energies     occupation
    243       1.7979      1.00000
    244       1.8157      1.00000
    245       1.8848      1.00000
    246       1.9402      1.00000
    247       2.1327      1.00000
    248       4.5986      1.00000
    249       4.7810      0.00000
    250       4.9531      0.00000
    251       5.0821      0.00000
    252       5.1447      0.00000
    253       5.2935      0.00000
    254       5.3879      0.00000
 spin component 2
 k-point     1 :       0.2300   -0.2300    0.4580
  band No.  band energies     occupation
    242       1.7808      1.00000
    243       1.8135      1.00000
    244       1.8289      1.00000
    245       1.9066      1.00000
    246       1.9605      1.00000
    247       2.1561      1.00000
    248       4.7370      0.00000
    249       4.8415      0.00000
    250       5.0340      0.00000
    251       5.1300      0.00000
    252       5.2027      0.00000
    253       5.3561      0.00000
```

This single point took 4 min of wall time on 16 CPU cores. Its potentials at the atoms were these, and are compared with those of the old charge's relaxed cell. Its atoms are O 1 to 28, Sr 29 to 35, Ba 36 to 41, Hg 42 to 48 and Pb 49 to 56.

```
       1 -75.0215       2 -75.1340       3 -74.4934       4 -74.7472       5 -75.0836
       6 -75.3283       7 -74.6450       8 -74.7620       9 -75.1592      10 -75.3256
      11 -74.6149      12 -74.8357      13 -75.1384      14 -75.3404      15 -74.9876
      16 -74.8887      17 -75.0348      18 -75.2753      19 -74.6401      20 -74.8226
      21 -75.1266      22 -75.1541      23 -74.9830      24 -74.8287      25 -75.0857
      26 -75.1358      27 -74.4588      28 -74.7798      29 -40.5666      30 -40.5145
      31 -40.6651      32 -40.5775      33 -40.6229      34 -40.6213      35 -40.5544
      36 -40.5196      37 -40.5025      38 -40.4728      39 -40.4423      40 -40.5132
      41 -40.4753      42 -45.8938      43 -45.9567      44 -46.0183      45 -45.9217
      46 -45.7312      47 -45.9155      48 -45.9793      49 -99.5285      50 -99.5402
      51 -99.7019      52 -99.6942      53 -99.5966      54 -99.7182      55 -99.6012
      56 -99.5065
```

Here p = 0.000, and C = −0.130 V with a scatter of 0.061 V, so the correction is 0.000 − 0.4500 × (0.000)² + 0.4500 × (−1.000)² − (−1.000)(−0.130) − (−1)(0.000) = +0.320 eV. Charge −1 then relaxes by (−1313.6373 + (0.320)) − (−1314.0542 + (0.032)) = 0.71 eV. At these atoms the electron is spread widely enough to count as a band's, so the defect's own relaxation energy may be larger than this.

The level is the difference of the two formation energies, 6.01 − (3.29) = 2.72 eV above the valence band. Charge −1 is never the lowest, so it is metastable. A carrier spread out at the other charge's atoms, so the marked energies may be only bounds, with no band shape.

| The carrier comes from or goes to the | Zero-phonon line (eV) | Absorption (eV) | Emission (eV) | Width at 300 K (eV) |
|---|---|---|---|---|
| conduction band | 3.29 − 2.72 = 0.57 | 0.57 + 1.28 = 1.85 ± 0.16 | 0.57 − 0.71 = −0.14 ± 0.08 or less (so no light) |  |
| valence band | 2.72 | 2.72 + 0.71 = 3.43 ± 0.08 or more | 2.72 − 1.28 = 1.44 ± 0.16 |  |

### The Pb-on-Ba antisite (−1/−2)

Among the native defects, the two relaxed states gave these values.

| State | E_defect − E_perfect (eV) | Far atoms' constant (V) | E_corr (eV) | E_f against the pure elements, at E_F = 0 (eV) |
|---|---|---|---|---|
| Pb-on-Ba antisite at −1 | −22.235 | −0.146 | 0.032 | 6.01 |
| Pb-on-Ba antisite at −2 | −18.830 | −0.131 | 0.448 | 8.34 |

At charge −1, with the atoms of charge −2, VASP ended with these iterations and levels, in eV.

```
       N       E                     dE             d eps       ncg     rms          rms(c)
...
DAV:  11    -0.131351576213E+04   -0.47488E-01   -0.81216E-01  1544   0.201E+00    0.146E+00
DAV:  12    -0.131351906045E+04   -0.32983E-02   -0.95618E-02  1496   0.984E-01    0.940E-01
DAV:  13    -0.131352345694E+04   -0.43965E-02   -0.27481E-02  1608   0.486E-01    0.399E-01
DAV:  14    -0.131352412785E+04   -0.67091E-03   -0.75894E-03  1312   0.258E-01    0.148E-01
DAV:  15    -0.131352424107E+04   -0.11322E-03   -0.41714E-03  1352   0.147E-01    0.857E-02
DAV:  16    -0.131352428735E+04   -0.46274E-04   -0.49147E-04   856   0.682E-02
   1 F= -.13135243E+04 E0= -.13135243E+04  d E =-.138020E-29  mag=     1.0000

  free  energy   TOTEN  =     -1313.52428735 eV
  energy  without entropy=    -1313.52428735  energy(sigma->0) =    -1313.52428735

 spin component 1
 k-point     1 :       0.2300   -0.2300    0.4580
  band No.  band energies     occupation
    243       1.8046      1.00000
    244       1.8337      1.00000
    245       1.8932      1.00000
    246       1.9420      1.00000
    247       2.0921      1.00000
    248       2.1941      1.00000
    249       4.7756      0.00000
    250       4.8201      0.00000
    251       4.9132      0.00000
    252       5.0998      0.00000
    253       5.1715      0.00000
    254       5.3426      0.00000
 spin component 2
 k-point     1 :       0.2300   -0.2300    0.4580
  band No.  band energies     occupation
    242       1.7760      1.00000
    243       1.8596      1.00000
    244       1.8952      1.00000
    245       1.9176      1.00000
    246       1.9574      1.00000
    247       2.1890      1.00000
    248       2.7745      0.00000
    249       4.8056      0.00000
    250       4.8480      0.00000
    251       4.9505      0.00000
    252       5.1217      0.00000
    253       5.2115      0.00000
```

This single point took 5 min of wall time on 16 CPU cores. Its potentials at the atoms were these, and are compared with those of the old charge's relaxed cell. Its atoms are O 1 to 28, Sr 29 to 35, Ba 36 to 41, Hg 42 to 48 and Pb 49 to 56.

```
       1 -75.1767       2 -75.0619       3 -74.5464       4 -74.8713       5 -75.2827
       6 -75.2657       7 -74.5302       8 -74.7220       9 -75.1544      10 -75.4577
      11 -74.4630      12 -74.7866      13 -75.0757      14 -75.3343      15 -74.9459
      16 -74.8669      17 -74.7490      18 -75.3157      19 -74.6033      20 -74.7935
      21 -75.1569      22 -74.9250      23 -75.0135      24 -74.8212      25 -75.1350
      26 -75.1444      27 -74.6126      28 -74.8231      29 -40.5639      30 -40.3741
      31 -40.4997      32 -40.5251      33 -40.6450      34 -40.7566      35 -40.4311
      36 -40.4227      37 -40.3834      38 -40.4737      39 -40.3091      40 -40.5395
      41 -40.3284      42 -46.0294      43 -46.2315      44 -46.0507      45 -45.8928
      46 -45.5336      47 -45.9613      48 -46.0258      49 -99.4073      50 -99.6694
      51 -99.5904      52 -99.5825      53 -99.6114      54 -99.6635      55 -99.9241
      56 -99.8085
```

Here p = 1.210, and C = 0.128 V with a scatter of 0.216 V, so the correction is 0.448 − 0.4500 × (−0.790)² + 0.4500 × (0.210)² − (0.210)(0.128) − (+1)(−0.131) = +0.292 eV. Charge −1 then relaxes by (−1313.5243 + (0.292)) − (−1314.0542 + (0.032)) = 0.79 eV.

At charge −2, with the atoms of charge −1, VASP ended with these iterations and levels, in eV.

```
       N       E                     dE             d eps       ncg     rms          rms(c)
...
DAV:   4    -0.130994108115E+04    0.13419E-01   -0.14515E-01   696   0.123E+00    0.110E+00
DAV:   5    -0.130994326525E+04   -0.21841E-02   -0.63400E-02   656   0.596E-01    0.406E-01
DAV:   6    -0.130994193087E+04    0.13344E-02   -0.95148E-03   728   0.328E-01    0.195E-01
DAV:   7    -0.130994174044E+04    0.19044E-03   -0.81389E-03   568   0.223E-01    0.110E-01
DAV:   8    -0.130994186215E+04   -0.12172E-03   -0.12577E-03   568   0.906E-02    0.820E-02
DAV:   9    -0.130994180131E+04    0.60843E-04   -0.37550E-04   392   0.506E-02
   1 F= -.13099418E+04 E0= -.13099418E+04  d E =-.796661E-16

  free  energy   TOTEN  =     -1309.94180131 eV
  energy  without entropy=    -1309.94180131  energy(sigma->0) =    -1309.94180131

 k-point     1 :       0.2300   -0.2300    0.4580
  band No.  band energies     occupation
    243       1.7958      2.00000
    244       1.8828      2.00000
    245       1.9135      2.00000
    246       1.9663      2.00000
    247       2.2492      2.00000
    248       4.1467      2.00000
    249       4.7239      0.00000
    250       4.8679      0.00000
    251       5.0200      0.00000
    252       5.0924      0.00000
    253       5.2172      0.00000
    254       5.2739      0.00000
```

This single point took 3 min of wall time on 16 CPU cores. Its potentials at the atoms were these, and are compared with those of the old charge's relaxed cell. Its atoms are O 1 to 28, Sr 29 to 35, Ba 36 to 41, Hg 42 to 48 and Pb 49 to 56.

```
       1 -75.1759       2 -75.2175       3 -74.5059       4 -74.8234       5 -75.1679
       6 -75.4320       7 -74.7087       8 -74.8050       9 -75.2517      10 -75.3765
      11 -74.6752      12 -74.9068      13 -75.2563      14 -75.4508      15 -74.9715
      16 -74.8280      17 -73.9175      18 -75.3701      19 -74.7713      20 -74.8738
      21 -75.2406      22 -73.9231      23 -74.8118      24 -74.8449      25 -75.2058
      26 -75.2325      27 -74.3605      28 -74.7496      29 -40.7165      30 -40.6111
      31 -40.5297      32 -40.4651      33 -40.5322      34 -40.5478      35 -40.6512
      36 -40.5293      37 -40.5670      38 -40.4797      39 -40.4731      40 -40.5047
      41 -40.5228      42 -46.0730      43 -46.0416      44 -46.1840      45 -46.0903
      46 -44.2504      47 -46.0901      48 -46.1460      49 -99.2651      50 -99.5782
      51 -99.7786      52 -99.8040      53 -99.6788      54 -99.8652      55 -99.5033
      56 -99.4832
```

Here p = 0.605, and C = −0.100 V with a scatter of 0.062 V, so the correction is 0.032 − 0.4500 × (−0.395)² + 0.4500 × (−1.395)² − (−1.395)(−0.100) − (−1)(−0.146) = +0.553 eV. Charge −2 then relaxes by (−1309.9418 + (0.553)) − (−1310.6490 + (0.448)) = 0.81 eV.

The level is the difference of the two formation energies, 8.34 − (6.01) = 2.33 eV above the valence band. Between the two relaxed structures the atoms move by ΔQ = √(Σ m Δr²) = 5.82 amu^½ Å, and the furthest by 0.54 Å. Charge −1 is never the lowest, so it is metastable. ΔQ counts only the supercell's atoms, so the frequency takes the relaxation energies E′ before any correction, 0.530 eV at charge −1 and 0.707 eV at −2. Taking that one coordinate as harmonic, ħω = ħ√(2E′)/ΔQ is then 11.4 and 13.2 meV. The Huang–Rhys factors, the corrected energies over those, are 69.1 and 61.5. An emission band's width is √(8 ln 2) S_g ħω_g √(coth(ħω_e/2kT)/S_e), where g is the state that it ends in and e the one that it starts from.

| The carrier comes from or goes to the | Zero-phonon line (eV) | Absorption (eV) | Emission (eV) | Width at 300 K (eV) |
|---|---|---|---|---|
| conduction band | 3.29 − 2.33 = 0.96 | 0.96 + 0.79 = 1.75 ± 0.08 | 0.96 − 0.81 = 0.15 ± 0.18 | 0.49 |
| valence band | 2.33 | 2.33 + 0.81 = 3.14 ± 0.18 | 2.33 − 0.79 = 1.54 ± 0.08 | 0.47 |

### The Pb-on-Sr antisite (0/−1)

Among the native defects, the two relaxed states gave these values.

| State | E_defect − E_perfect (eV) | Far atoms' constant (V) | E_corr (eV) | E_f against the pure elements, at E_F = 0 (eV) |
|---|---|---|---|---|
| Pb-on-Sr antisite at 0 | −36.964 | 0.000 | 0.000 | 4.10 |
| Pb-on-Sr antisite at −1 | −32.639 | −0.180 | −0.002 | 6.93 |

At charge 0, with the atoms of charge −1, VASP ended with these iterations and levels, in eV.

```
       N       E                     dE             d eps       ncg     rms          rms(c)
...
DAV:   3    -0.132775212448E+04   -0.63339E-02   -0.57088E-01   600   0.179E+00    0.177E+00
DAV:   4    -0.132774249993E+04    0.96245E-02   -0.12292E-01   704   0.117E+00    0.980E-01
DAV:   5    -0.132774431973E+04   -0.18198E-02   -0.32582E-02   640   0.448E-01    0.305E-01
DAV:   6    -0.132774381773E+04    0.50200E-03   -0.48648E-03   696   0.244E-01    0.142E-01
DAV:   7    -0.132774390838E+04   -0.90649E-04   -0.59099E-03   584   0.198E-01    0.115E-01
DAV:   8    -0.132774384535E+04    0.63033E-04   -0.85778E-04   504   0.916E-02
   1 F= -.13277438E+04 E0= -.13277438E+04  d E =-.246948E-29

  free  energy   TOTEN  =     -1327.74384535 eV
  energy  without entropy=    -1327.74384535  energy(sigma->0) =    -1327.74384535

 k-point     1 :       0.2300   -0.2300    0.4580
  band No.  band energies     occupation
    242       1.8309      2.00000
    243       1.8916      2.00000
    244       1.9420      2.00000
    245       1.9708      2.00000
    246       2.0378      2.00000
    247       2.2547      2.00000
    248       3.1511      0.00000
    249       4.8470      0.00000
    250       4.9018      0.00000
    251       5.0199      0.00000
    252       5.1757      0.00000
    253       5.2852      0.00000
```

This single point took 2 min of wall time on 16 CPU cores. Its potentials at the atoms were these, and are compared with those of the old charge's relaxed cell. Its atoms are O 1 to 28, Sr 29 to 34, Ba 35 to 41, Hg 42 to 48 and Pb 49 to 56.

```
       1 -75.6789       2 -75.1740       3 -74.4656       4 -74.8581       5 -75.1677
       6 -75.2841       7 -74.4225       8 -74.7568       9 -75.0761      10 -75.3545
      11 -74.4639      12 -74.7188      13 -75.0342      14 -75.1984      15 -74.7031
      16 -74.8188      17 -75.0748      18 -75.5800      19 -74.7008      20 -74.7231
      21 -75.0690      22 -75.2009      23 -74.5970      24 -74.7000      25 -75.4723
      26 -75.1862      27 -74.4046      28 -74.7597      29 -40.4967      30 -40.6319
      31 -40.3738      32 -40.5225      33 -40.4266      34 -40.4306      35 -40.3621
      36 -40.1729      37 -40.3812      38 -40.4033      39 -40.3454      40 -40.3202
      41 -40.1845      42 -46.3567      43 -46.0707      44 -45.9106      45 -45.8418
      46 -45.8822      47 -45.9016      48 -46.0110      49 -99.5257      50 -99.5329
      51 -99.4953      52 -99.5000      53 -99.7886      54 -99.6539      55 -99.6484
      56 -99.4829
```

Here p = 0.605, and C = 0.068 V with a scatter of 0.058 V, so the correction is −0.002 − 0.4500 × (−0.395)² + 0.4500 × (0.605)² − (0.605)(0.068) − (+1)(−0.180) = +0.231 eV. Charge 0 then relaxes by (−1327.7439 + (0.231)) − (−1328.7833 + (0.000)) = 1.27 eV.

At charge −1, with the atoms of charge 0, VASP ended with these iterations and levels, in eV.

```
       N       E                     dE             d eps       ncg     rms          rms(c)
...
DAV:  11    -0.132401532410E+04   -0.28672E-01   -0.72550E-01  1520   0.190E+00    0.145E+00
DAV:  12    -0.132402085553E+04   -0.55314E-02   -0.76670E-02  1488   0.905E-01    0.839E-01
DAV:  13    -0.132402463534E+04   -0.37798E-02   -0.17598E-02  1456   0.394E-01    0.309E-01
DAV:  14    -0.132402515804E+04   -0.52270E-03   -0.34649E-03  1600   0.195E-01    0.129E-01
DAV:  15    -0.132402502728E+04    0.13076E-03   -0.23908E-03  1160   0.127E-01    0.709E-02
DAV:  16    -0.132402510171E+04   -0.74431E-04   -0.24694E-04   696   0.489E-02
   1 F= -.13240251E+04 E0= -.13240244E+04  d E =-.140600E-02  mag=     1.0000

  free  energy   TOTEN  =     -1324.02510171 eV
  energy  without entropy=    -1324.02369571  energy(sigma->0) =    -1324.02439871

 spin component 1
 k-point     1 :       0.2300   -0.2300    0.4580
  band No.  band energies     occupation
    243       1.8770      1.00000
    244       1.9362      1.00000
    245       1.9565      1.00000
    246       2.0227      1.00000
    247       2.3390      1.00000
    248       4.7412      0.97937
    249       4.7989      0.02063
    250       5.0520      0.00000
    251       5.1260      0.00000
    252       5.1876      0.00000
    253       5.2424      0.00000
    254       5.3803      0.00000
 spin component 2
 k-point     1 :       0.2300   -0.2300    0.4580
  band No.  band energies     occupation
    242       1.8276      1.00000
    243       1.9011      1.00000
    244       1.9561      1.00000
    245       1.9779      1.00000
    246       2.0466      1.00000
    247       2.3627      1.00000
    248       4.8578      0.00000
    249       4.8886      0.00000
    250       5.1079      0.00000
    251       5.1876      0.00000
    252       5.2423      0.00000
    253       5.3139      0.00000
```

This single point took 5 min of wall time on 16 CPU cores. Its potentials at the atoms were these, and are compared with those of the old charge's relaxed cell. Its atoms are O 1 to 28, Sr 29 to 34, Ba 35 to 41, Hg 42 to 48 and Pb 49 to 56.

```
       1 -75.2666       2 -75.2175       3 -74.5447       4 -74.7912       5 -75.0233
       6 -75.2589       7 -74.6106       8 -74.7963       9 -75.1477      10 -75.2640
      11 -74.4976      12 -74.7772      13 -75.1042      14 -75.3178      15 -74.4195
      16 -74.6731      17 -75.0687      18 -75.2090      19 -74.7868      20 -74.8048
      21 -75.1488      22 -75.2966      23 -74.4146      24 -74.6954      25 -75.3607
      26 -75.2642      27 -74.4817      28 -74.7056      29 -40.5328      30 -40.5600
      31 -40.5577      32 -40.5339      33 -40.5709      34 -40.5883      35 -40.4175
      36 -40.3096      37 -40.4376      38 -40.4759      39 -40.3942      40 -40.5045
      41 -40.2783      42 -45.7766      43 -45.8743      44 -46.0073      45 -45.9253
      46 -45.9363      47 -45.9927      48 -45.8965      49 -99.3886      50 -99.5922
      51 -99.6514      52 -99.5052      53 -99.4116      54 -99.6383      55 -99.4032
      56 -99.4985
```

Here p = 0.000, and C = −0.156 V with a scatter of 0.070 V, so the correction is 0.000 − 0.4500 × (0.000)² + 0.4500 × (−1.000)² − (−1.000)(−0.156) − (−1)(0.000) = +0.294 eV. Charge −1 then relaxes by (−1324.0244 + (0.294)) − (−1324.4587 + (−0.002)) = 0.73 eV. At these atoms the electron is spread widely enough to count as a band's, so the defect's own relaxation energy may be larger than this.

The level is the difference of the two formation energies, 6.93 − (4.10) = 2.83 eV above the valence band. Charge −1 is never the lowest, so it is metastable. A carrier spread out at the other charge's atoms, so the marked energies may be only bounds, with no band shape.

| The carrier comes from or goes to the | Zero-phonon line (eV) | Absorption (eV) | Emission (eV) | Width at 300 K (eV) |
|---|---|---|---|---|
| conduction band | 3.29 − 2.83 = 0.46 | 0.46 + 1.27 = 1.73 ± 0.16 | 0.46 − 0.73 = −0.27 ± 0.08 or less (so no light) |  |
| valence band | 2.83 | 2.83 + 0.73 = 3.56 ± 0.08 or more | 2.83 − 1.27 = 1.56 ± 0.16 |  |

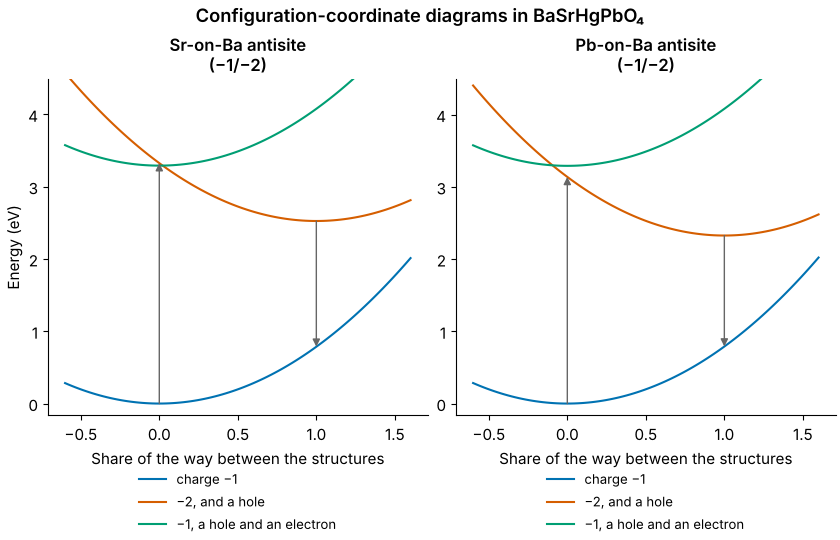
For two transitions that have a band shape, each charge state's energy along the straight line between the two relaxed structures, drawn as a parabola through its two calculated points. The arrow up is absorption of an electron from the valence band into the defect, and any arrow down is emission as a hole is caught. The green curve is the blue one raised by the gap.

### Limits

Only two points fix each parabola, so a large change of structure is described roughly. No transition's strength was calculated, nor the rate at which it would pass without light, so these are where bands would lie and not how bright they would be. An absorption above the gap would be hidden by the crystal's own. The error bars leave out the cell's size and the functional.

For the Sr-on-Ba antisite at −2 the last electron's orbital lies largely on two host O, 5.1 and 5.5 Å away, so the host may be trapping it rather than the defect, and a transition that involves such a charge is doubtful.
